# Simulated properties of Ba4Ti3Si3, polymorph S1

Ba4Ti3Si3 is treated as an alloy, with no charges. A structure search gave the polymorphs and their orderings their names. “The learned potential” is the interatomic potential of that search. PET-MAD and PET-OMat are open learned potentials, and are named wherever they're used. Our DFT code, like VASP, is a plane-wave DFT code. These logs supplement a report on the compound, whose other calculations supply the inputs that aren't derived here.

S1, an ordered state, as relaxed in r²SCAN+rVV10 with no U, in fractional coordinates:
P4/nmm (origin choice 1); a 4.287, b 4.287, c 37.516, α 90.0, β 90.0, γ 90.0
Ba 2c 0.500 0.000 0.955
Ba 2c 0.500 0.000 0.418
Ba 2c 0.500 0.000 0.694
Ba 2c 0.500 0.000 0.143
Ti 2b 0.500 0.500 0.500
Ti 4f 0.000 0.000 0.224
Si 2c 0.500 0.000 0.262
Si 2c 0.500 0.000 0.815
Si 2c 0.500 0.000 0.538
Ba has 12 or 16 neighbours at 3.42–4.75 Å (uncounted ones from 4.46); Ti has 12 neighbours at 2.58–3.76 Å; Si has 8 neighbours at 2.58–3.45 Å.

A calculation below may use another cell or other axes, or relax the structure again.

## Magnetism of Ba4Ti3Si3, polymorph S1

These runs are our DFT code's, and start from VASP's structure. Unless another functional is named they are based on r²SCAN, with a Hubbard U where the polymorph has one.

These runs look for the magnetic ground state. They fix a Hubbard U, try several fillings of the open shells, and go on to compare spin orders where there are any to compare.

Starting structure, polymorph S1, as r²SCAN+rVV10 relaxed it
atoms  volume (Å³ an atom)
20     34.471

The state that goes on, after relaxation of the cell and atoms in r²SCAN+D4, polymorph S1
state    atoms  volume (Å³ an atom)  space group  E (eV)        gap (eV)  moments (μB)
start 1  20     34.306               P4/nmm       -66585.74836  0.0       Ti +0.77,+0.77,+0.84,+0.84,+0.84,+0.84 Ba -0.12,+0.09,+0.09,+0.02,+0.09,-0.12,+0.02,+0.09

The primitive cell to which the supercells and wavevectors below refer, and its spins, polymorph S1
a =   4.2455   0.0000   0.0002  (Å; length 4.245)
b =   0.0000   4.2455  -0.0002  (Å; length 4.246)
c =   0.0021  -0.0021  38.0663  (Å; length 38.066)
element  fractional position   moment (μB)
Ti       0.5005 0.5004 0.4999  +0.77
Ti       0.0005 0.0004 0.4999  +0.77
Ti       0.0009 0.0000 0.2325  +0.84
Ti       0.0005 0.0009 0.7674  +0.84
Ti       0.5004 0.5010 0.7672  +0.84
Ti       0.5010 0.5000 0.2326  +0.84

Heisenberg fit, E = −Σ J s·s′ over pairs of unit spins within 13.5 Å, polymorph S1: 27 orders, rms energy 91.918 meV, rms miss of an order that is left out 45.419 meV
pair   distance (Å)  pairs a cell  J (meV)         error (meV)
Ti–Ti  3.00–3.00     12            not determined
Ti–Ti  4.25–4.25     12            not determined
Ti–Ti  6.00–6.00     12            not determined
Ti–Ti  6.71–6.71     24            not determined
Ti–Ti  8.49–8.49     12            not determined
Ti–Ti  9.01–9.01     12            not determined
Ti–Ti  9.49–9.49     24            not determined
Ti–Ti  10.17–10.18   4             not determined
Ti–Ti  10.61–10.61   16            not determined
Ti–Ti  10.82–10.82   24            not determined
Ti–Ti  11.02–11.03   16            not determined
Ti–Ti  11.81–11.82   16            not determined
Ti–Ti  12.01–12.01   12            not determined
Ti–Ti  12.19–12.19   32            not determined
Ti–Ti  12.38–12.38   24            not determined
Ti–Ti  12.74–12.74   12            not determined
Ti–Ti  13.25–13.26   16            not determined
Ti–Ti  13.43–13.43   24            not determined

No Monte Carlo for polymorph S1, as the fit doesn't determine the couplings: it misses an order that is left out by over two fifths of the rms energy
range of the orders' energies, a spin, over k_B (K): 251

The lowest order after its own relaxation in r²SCAN+D4, polymorph S1. A supercell has its own k-mesh, so this energy doesn't compare with the primitive cell's
state         atoms  volume (Å³ an atom)  space group  E (eV)         gap (eV)  moments (μB)
lowest order  40     34.304               P4mm         -133171.75474  0.0       Ti |m| 0.77 to 0.86



Our DFT code, the lowest of the runs with spin–orbit coupling, polymorph S1. Fully relativistic potentials give this energy a zero of its own
Magnetization: |M| = 6.3792 μB,  M = (-5.0184, +1.0474, +3.7965) μB
E sigma→0 (E₀):  -132942.808718 eV

On the structure relaxed in r2SCAN+D4, polymorph S1 (40 atoms, P4mm, 34.304 Å³ an atom). The gaps are between the points of a coarse k-mesh, and so are upper limits
method and order           E (eV)         gap (eV)  net moment (μB)  moments (μB)
r2SCAN+D4, lowest order    -133171.68906  0.0       -6.45            Ti |m| 0.78 to 0.87
r2SCAN+D4, parallel spins  -133171.36911  0.0       16.71            Ti |m| 0.78 to 0.87 Ba |m| 0.01 to 0.10
HSE06+D4, lowest order     -132916.19852  0.0       -8.19            Si |m| 0.08 to 0.10 Ti |m| 0.96 to 1.00 Ba |m| 0.01 to 0.15

### Limits

An order is the lowest only among the collinear ones that were tried, and on the one state of the open shells that they started from. Any temperature is for classical spins with fitted couplings. For an open f shell that isn't half filled, those leave out the shell's large anisotropy, and the temperature is no prediction.

## Charges and bonding of Ba4Ti3Si3 in polymorph S1

It is one ordered structure, in space group P4/nmm.

Bader's analysis divides space at the surfaces across which the electron density has no gradient, so that each nucleus has a basin. The basins were found in the density of all electrons, rebuilt from the projector-augmented waves, with the weights of Yu and Trinkle in critic2. The smooth valence density was then added up in them, since a grid can't resolve the cusps at the nuclei.

The cell has 20 atoms, and these vectors in Å, which fix the axes x, y and z and all fractional coordinates: a₁ = (4.2868, 0.0000, 0.0000); a₂ = (0.0000, 4.2868, 0.0000); a₃ = (0.0000, 0.0000, 37.5164). The density is that of r²SCAN+rVV10 in VASP at 600 eV, on an 8×8×1 mesh of k-points, and is tabulated on a grid of 64×64×540 points.

```
       N       E                     dE             d eps       ncg     rms          rms(c)
DAV:   1     0.335916850962E+04    0.33592E+04   -0.70152E+04  3396   0.176E+03
DAV:   2     0.561037088844E+03   -0.27981E+04   -0.27355E+04  5906   0.122E+03
DAV:   3    -0.333414173440E+03   -0.89445E+03   -0.86883E+03  6300   0.628E+02
DAV:   4    -0.448832708342E+03   -0.11542E+03   -0.11207E+03  6272   0.322E+02
DAV:   5    -0.460270511448E+03   -0.11438E+02   -0.10794E+02  6160   0.118E+02
DAV:   6    -0.462680079179E+03   -0.24096E+01   -0.22649E+01  6352   0.399E+01    0.259E+01
DAV:   7    -0.387113287567E+03    0.75567E+02   -0.25716E+01  4712   0.351E+01    0.244E+01
DAV:   8    -0.380923432775E+03    0.61899E+01   -0.11404E+01  5640   0.138E+01    0.213E+01
DAV:   9    -0.369555646823E+03    0.11368E+02   -0.29830E+01  5008   0.263E+01    0.143E+01
DAV:  10    -0.367870904403E+03    0.16847E+01   -0.31165E+01  5632   0.258E+01    0.108E+01
DAV:  11    -0.367785802953E+03    0.85101E-01   -0.24394E+00  5512   0.120E+01    0.104E+01
DAV:  12    -0.367606412676E+03    0.17939E+00   -0.10763E+00  5872   0.435E+00    0.934E+00
DAV:  13    -0.368402214641E+03   -0.79580E+00   -0.64214E+00  4768   0.604E+00    0.541E+00
DAV:  14    -0.368500604756E+03   -0.98390E-01   -0.56659E+00  5192   0.133E+01    0.555E+00
DAV:  15    -0.368064364589E+03    0.43624E+00   -0.19004E+00  5272   0.705E+00    0.383E+00
DAV:  16    -0.367960382860E+03    0.10398E+00   -0.13162E+00  5456   0.441E+00    0.355E+00
DAV:  17    -0.367841839156E+03    0.11854E+00   -0.17119E+00  5112   0.712E+00    0.136E+00
DAV:  18    -0.367804371592E+03    0.37468E-01   -0.24921E-01  5664   0.348E+00    0.115E+00
DAV:  19    -0.367782971034E+03    0.21401E-01   -0.79722E-02  5752   0.139E+00    0.113E+00
DAV:  20    -0.367766830680E+03    0.16140E-01   -0.11678E-01  5376   0.111E+00    0.764E-01
DAV:  21    -0.367770921553E+03   -0.40909E-02   -0.73063E-02  5512   0.120E+00    0.572E-01
DAV:  22    -0.367765936682E+03    0.49849E-02   -0.15289E-02  5552   0.630E-01    0.464E-01
DAV:  23    -0.367766345497E+03   -0.40881E-03   -0.30882E-03  5528   0.308E-01    0.371E-01
DAV:  24    -0.367766411484E+03   -0.65987E-04   -0.81707E-03  5104   0.367E-01    0.196E-01
DAV:  25    -0.367767510100E+03   -0.10986E-02   -0.24892E-03  5472   0.271E-01    0.111E-01
DAV:  26    -0.367767491813E+03    0.18287E-04   -0.77608E-04  5656   0.164E-01    0.989E-02
DAV:  27    -0.367767441925E+03    0.49889E-04   -0.45528E-04  5216   0.108E-01    0.973E-02
DAV:  28    -0.367767390822E+03    0.51102E-04   -0.12891E-04  4320   0.711E-02    0.809E-02
DAV:  29    -0.367767374651E+03    0.16172E-04   -0.81601E-05  3840   0.516E-02    0.698E-02
DAV:  30    -0.367767334230E+03    0.40421E-04   -0.44502E-04  5352   0.919E-02    0.199E-02
DAV:  31    -0.367767341200E+03   -0.69699E-05   -0.54860E-05  3744   0.591E-02    0.214E-02
DAV:  32    -0.367767347480E+03   -0.62803E-05   -0.12438E-05  2480   0.330E-02    0.234E-02
DAV:  33    -0.367767346059E+03    0.14209E-05   -0.32800E-05  3424   0.328E-02
   1 F= -.36776735E+03 E0= -.36768424E+03  d E =-.166207E+00
```

This is critic2's table, with the atoms in order of atomic number. Volumes are in bohr³, each of 0.14818 Å³. The last column has the valence electrons in each basin, and the columns cp, ncp and mult, which label the sites, aren't used. Nor are Pop and Lap, the sums of the whole density and its Laplacian, which the cusps spoil.

```
* Integrated atomic properties
# Integrable properties 1 to 4
# Id   cp   ncp   Name  Z   mult     Volume            Pop             Lap          electrons
  1    1    1      Si   14  --   2.54199690E+02  1.65690644E+01 -2.23883730E+01  6.05503422E+00
  2    2    2      Si   14  --   2.42447516E+02  1.82923161E+01 -1.50298785E+01  6.02493078E+00
  3    3    2      Si   14  --   2.42447516E+02  1.82923161E+01 -1.50298786E+01  6.02493078E+00
  4    4    1      Si   14  --   2.54199690E+02  1.65690644E+01 -2.23883728E+01  6.05503422E+00
  5    5    3      Si   14  --   2.54907049E+02  1.61748008E+01 -9.50287659E+00  6.05774254E+00
  6    6    3      Si   14  --   2.54907049E+02  1.61748008E+01 -9.50288728E+00  6.05774254E+00
  7    7    4      Ti   22  --   9.03076829E+01  3.68937915E+01  5.78153526E-01  1.08919470E+01
  8    8    4      Ti   22  --   9.03076829E+01  3.68937915E+01  5.78153526E-01  1.08919470E+01
  9    9    5      Ti   22  --   9.01841568E+01  2.22084176E+01 -3.07449900E-01  1.08986269E+01
  10   10   5      Ti   22  --   9.01841568E+01  2.22084176E+01 -3.07449899E-01  1.08986269E+01
  11   11   5      Ti   22  --   9.01841568E+01  2.22084176E+01 -3.07449898E-01  1.08986269E+01
  12   12   5      Ti   22  --   9.01841568E+01  2.22084176E+01 -3.07449899E-01  1.08986269E+01
  13   13   6      Ba   56  --   4.62222084E+02  5.48865165E+01 -8.99657578E-01  1.01025418E+01
  14   14   7      Ba   56  --   2.98325826E+02  5.40538123E+01  6.57851043E-01  9.05037535E+00
  15   15   8      Ba   56  --   2.98125288E+02  2.19789248E+02  3.30920307E+01  9.05215958E+00
  16   16   9      Ba   56  --   2.45327778E+02  1.29442696E+02  1.41076506E+01  8.96801422E+00
  17   17   7      Ba   56  --   2.98325826E+02  5.40538123E+01  6.57851044E-01  9.05037535E+00
  18   18   6      Ba   56  --   4.62222084E+02  5.48865165E+01 -8.99658591E-01  1.01025418E+01
  19   19   9      Ba   56  --   2.45327778E+02  1.29442696E+02  1.41076508E+01  8.96801422E+00
  20   20   8      Ba   56  --   2.98125288E+02  2.19789248E+02  3.30920413E+01  9.05215958E+00
------------------------------------------------------------------------------------------------
  Sum                            4.65246245E+03  1.18103816E+03  2.53095322E-11  1.75999998E+02
```

critic2 took 8.1 s, reading the grids included, with 16 threads (AMD EPYC).

The basins hold 176.000 of the cell's 176 valence electrons, and fill 689.42 of its 689.42 Å³. An atom's charge is the valence count that the calculation gives it, less the electrons N in its basin. Its radius is that of a sphere of the basin's volume.

| Site | Atoms | Fractional position | Valence | N | Charge (e) | Volume (Å³) | Radius (Å) |
| --- | --- | --- | --- | --- | --- | --- | --- |
| Ba1 | 2 | 0.500 0.000 0.955 | 10 | 10.102 | -0.102 | 68.49 | 2.54 |
| Ba2 | 2 | 0.500 0.000 0.418 | 10 | 9.050 | +0.950 | 44.21 | 2.19 |
| Ba3 | 2 | 0.500 0.000 0.694 | 10 | 9.052 | +0.948 | 44.18 | 2.19 |
| Ba4 | 2 | 0.500 0.000 0.143 | 10 | 8.968 | +1.032 | 36.35 | 2.06 |
| Ti1 | 2 | 0.500 0.500 0.500 | 12 | 10.892 | +1.108 | 13.38 | 1.47 |
| Ti2 | 4 | 0.000 0.000 0.224 | 12 | 10.899 | +1.101 | 13.36 | 1.47 |
| Si1 | 2 | 0.500 0.000 0.262 | 4 | 6.055 | -2.055 | 37.67 | 2.08 |
| Si2 | 2 | 0.500 0.000 0.815 | 4 | 6.025 | -2.025 | 35.93 | 2.05 |
| Si3 | 2 | 0.500 0.000 0.538 | 4 | 6.058 | -2.058 | 37.77 | 2.08 |

For an error bar the charges were found again in r²SCAN with lighter settings: 500 eV, a 6×6×1 mesh, a grid of 54×54×450 points and no rVV10.

```
* Integrated atomic properties
# Integrable properties 1 to 4
# Id   cp   ncp   Name  Z   mult     Volume            Pop             Lap          electrons
  1    1    1      Si   14  --   2.53256454E+02  1.67054000E+01 -7.07630162E+00  6.05394972E+00
  2    2    2      Si   14  --   2.42677620E+02  1.65809400E+01  1.05146156E+00  6.02886645E+00
  3    3    2      Si   14  --   2.42677620E+02  1.65809400E+01  1.05146173E+00  6.02886645E+00
  4    4    1      Si   14  --   2.53256454E+02  1.67054000E+01 -7.07628116E+00  6.05394972E+00
  5    5    3      Si   14  --   2.54315605E+02  1.76429798E+01  9.35315279E+01  6.05884876E+00
  6    6    3      Si   14  --   2.54315605E+02  1.76429798E+01  9.35315293E+01  6.05884876E+00
  7    7    4      Ti   22  --   9.04982715E+01  4.88014991E+01 -6.20457898E-01  1.08916002E+01
  8    8    4      Ti   22  --   9.04982715E+01  4.88014991E+01 -6.20457922E-01  1.08916002E+01
  9    9    5      Ti   22  --   9.05085023E+01  2.08371580E+01 -7.60697210E-02  1.09005791E+01
  10   10   5      Ti   22  --   9.05085023E+01  2.08371580E+01 -7.60697215E-02  1.09005791E+01
  11   11   5      Ti   22  --   9.05085023E+01  2.08371580E+01 -7.60697212E-02  1.09005791E+01
  12   12   5      Ti   22  --   9.05085023E+01  2.08371580E+01 -7.60697219E-02  1.09005791E+01
  13   13   6      Ba   56  --   4.60728460E+02  5.52842992E+01 -2.38672790E+00  1.00940557E+01
  14   14   7      Ba   56  --   2.99152085E+02  7.37456982E+02 -8.90129479E+01  9.05106819E+00
  15   15   8      Ba   56  --   2.98303197E+02  5.41069295E+01  3.87081990E+00  9.05007922E+00
  16   16   9      Ba   56  --   2.45151588E+02  5.97209760E+01  3.56014727E-01  8.96374066E+00
  17   17   7      Ba   56  --   2.99152085E+02  7.37456982E+02 -8.90129680E+01  9.05106819E+00
  18   18   6      Ba   56  --   4.60728460E+02  5.52842992E+01 -2.38672538E+00  1.00940557E+01
  19   19   9      Ba   56  --   2.45151588E+02  5.97209760E+01  3.56013873E-01  8.96374066E+00
  20   20   8      Ba   56  --   2.98303197E+02  5.41069295E+01  3.87081835E+00  9.05007922E+00
  21    --   --    ??   --  --   1.13094275E+00  6.62990861E-03  4.38748887E-01  6.63392485E-03
  22    --   --    ??   --  --   1.13094275E+00  6.62990860E-03  4.38750479E-01  6.63392485E-03
------------------------------------------------------------------------------------------------
  Sum                            4.65246245E+03  2.09596190E+03 -9.34169908E-10  1.76000002E+02
```

critic2 took 2.5 s, reading the grids included, with 16 threads (AMD EPYC).

The error bar is the size of the change in each element's mean. It covers the settings, but neither the functional nor the choice of how to divide space.

| Element | First run (e) | Lighter settings (e) | ± |
| --- | --- | --- | --- |
| Ba | +0.707 | +0.710 | 0.004 |
| Ti | +1.104 | +1.102 | 0.001 |
| Si | -2.046 | -2.047 | 0.001 |

Hirshfeld's rule divides space otherwise. It shares the density at each point among the atoms in proportion to their free, neutral densities, and usually gives smaller charges. Here it was applied to the smooth valence density of the first run.

```
* Integrated atomic properties
# Integrable properties 1 to 4
# Id   cp   ncp   Name  Z   mult     Volume            Pop             Lap          electrons
  1    1    1      Si   14  --   1.40212110E+02  1.47530888E+01 -4.18856642E-01  4.28404296E+00
  2    2    2      Si   14  --   1.38623770E+02  1.65026720E+01 -4.81692866E-01  4.28014375E+00
  3    3    2      Si   14  --   1.38623770E+02  1.65026720E+01 -4.81692866E-01  4.28014375E+00
  4    4    1      Si   14  --   1.40212110E+02  1.47530888E+01 -4.18856642E-01  4.28404296E+00
  5    5    3      Si   14  --   1.40481690E+02  1.43573250E+01 -3.62393600E-01  4.28502228E+00
  6    6    3      Si   14  --   1.40481690E+02  1.43573250E+01 -3.62393600E-01  4.28502228E+00
  7    7    4      Ti   22  --   1.36187125E+02  3.79436132E+01 -2.50468068E-01  1.19061186E+01
  8    8    4      Ti   22  --   1.36187125E+02  3.79436132E+01 -2.50468068E-01  1.19061186E+01
  9    9    5      Ti   22  --   1.35436905E+02  2.32519956E+01 -3.14009350E-02  1.19065024E+01
  10   10   5      Ti   22  --   1.35436905E+02  2.32519956E+01 -3.14009352E-02  1.19065024E+01
  11   11   5      Ti   22  --   1.35436905E+02  2.32519956E+01 -3.14009352E-02  1.19065024E+01
  12   12   5      Ti   22  --   1.35436905E+02  2.32519956E+01 -3.14009350E-02  1.19065024E+01
  13   13   6      Ba   56  --   4.35174144E+02  5.47569375E+01  2.80635986E-02  9.97280822E+00
  14   14   7      Ba   56  --   3.66757467E+02  5.48210841E+01  6.27693775E-01  9.80853922E+00
  15   15   8      Ba   56  --   3.66572200E+02  2.20555721E+02  4.26616620E-01  9.80958124E+00
  16   16   9      Ba   56  --   3.31348912E+02  1.30324647E+02  4.93839055E-01  9.84073813E+00
  17   17   7      Ba   56  --   3.66757467E+02  5.48210841E+01  6.27693775E-01  9.80853922E+00
  18   18   6      Ba   56  --   4.35174144E+02  5.47569375E+01  2.80635987E-02  9.97280822E+00
  19   19   9      Ba   56  --   3.31348912E+02  1.30324647E+02  4.93839056E-01  9.84073813E+00
  20   20   8      Ba   56  --   3.66572200E+02  2.20555721E+02  4.26616617E-01  9.80958124E+00
------------------------------------------------------------------------------------------------
  Sum                            4.65246245E+03  1.18103816E+03  5.28474964E-09  1.75999998E+02
```

critic2 took 18.7 s, reading the grids included, with 16 threads (AMD EPYC).

| Element | Valence | Mean N | Hirshfeld charge (e) | Bader charge (e) |
| --- | --- | --- | --- | --- |
| Ba | 10 | 9.858 | +0.142 | +0.707 |
| Ti | 12 | 11.906 | +0.094 | +1.104 |
| Si | 4 | 4.283 | -0.283 | -2.046 |

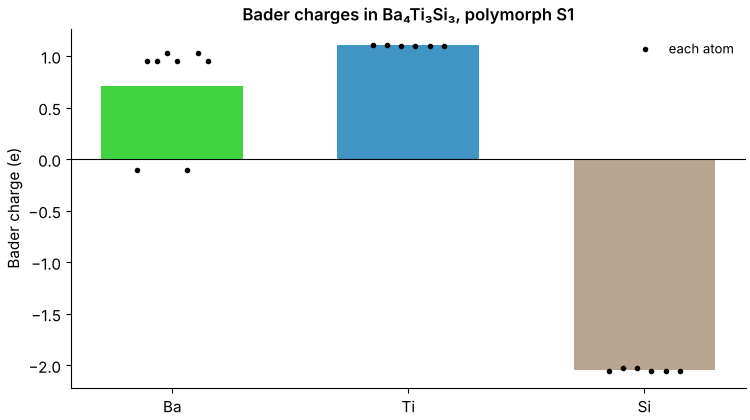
The Bader charge of each atom (dots) and each element's mean (bars).

Neighbours are pairs with no third atom in the sphere that they span, and within 1.2 times either atom's nearest distance, with each distance scaled by the two covalent radii. A contact with under a fifth of the density of the densest one between the same elements is left out, as is one whose line dips twice. Along each pair's straight line the density of all electrons was interpolated, and its least value found. That lies close to the bond critical point of an unbent bond. It is low where closed shells touch, and higher where electrons are shared. Its place divides the distance into two radii.

| Pair | Distance (Å) | In the cell | Least density (e/Å³) | First radius (Å) | Second radius (Å) |
| --- | --- | --- | --- | --- | --- |
| Ti2–Si1 | 2.575 | 8 | 0.326 | 1.21 | 1.36 |
| Ti1–Si3 | 2.578 | 8 | 0.326 | 1.21 | 1.37 |
| Ti2–Si2 | 2.583 | 8 | 0.324 | 1.21 | 1.37 |
| Ti1–Ti1 | 3.031 | 4 | 0.191 | 1.52 | 1.52 |
| Ti2–Ti2 | 3.031 | 8 | 0.192 | 1.52 | 1.52 |
| Ba4–Si2 | 3.422 | 8 | 0.124 | 1.68 | 1.75 |
| Ba2–Si3 | 3.452 | 8 | 0.119 | 1.69 | 1.76 |
| Ba3–Si1 | 3.452 | 8 | 0.119 | 1.69 | 1.76 |
| Ba4–Ti2 | 3.712 | 8 | 0.076 | 1.89 | 1.82 |
| Ba3–Ti2 | 3.752 | 8 | 0.074 | 1.88 | 1.88 |
| Ba2–Ti1 | 3.757 | 8 | 0.073 | 1.88 | 1.88 |
| Ba1–Ba1 | 4.287 | 4 | 0.034 | 2.14 | 2.14 |
| Ba2–Ba2 | 4.287 | 4 | 0.027 | 2.14 | 2.14 |
| Ba3–Ba3 | 4.287 | 4 | 0.027 | 2.14 | 2.14 |
| Ba4–Ba4 | 4.287 | 4 | 0.029 | 2.14 | 2.14 |
| Ba1–Ba1 | 4.561 | 4 | 0.040 | 2.28 | 2.28 |

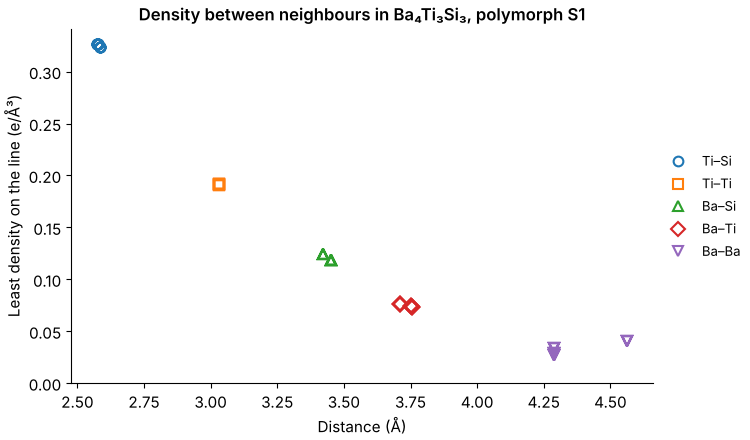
The least electron density on the straight line between each pair of neighbours, against their distance.

This is the density in e/Å³ along the densest contact of each pair of elements, against the share of the way from the first atom to the second.

| Share | Ti–Si, 2.58 Å | Ti–Ti, 3.03 Å | Ba–Si, 3.42 Å | Ba–Ti, 3.71 Å | Ba–Ba, 4.56 Å |
| --- | --- | --- | --- | --- | --- |
| 0.15 | 9.23 | 7.67 | 9.21 | 6.25 | 2.7 |
| 0.20 | 5.46 | 3.48 | 2.69 | 2.09 | 1.14 |
| 0.25 | 2.61 | 1.38 | 1.38 | 1.06 | 0.468 |
| 0.30 | 1.19 | 0.577 | 0.738 | 0.515 | 0.184 |
| 0.35 | 0.597 | 0.31 | 0.378 | 0.243 | 0.0833 |
| 0.40 | 0.386 | 0.226 | 0.205 | 0.128 | 0.0513 |
| 0.45 | 0.329 | 0.199 | 0.137 | 0.0865 | 0.0421 |
| 0.50 | 0.334 | 0.192 | 0.125 | 0.0766 | 0.0404 |
| 0.55 | 0.363 | 0.199 | 0.144 | 0.0792 | 0.0421 |
| 0.60 | 0.405 | 0.226 | 0.184 | 0.089 | 0.0513 |
| 0.65 | 0.453 | 0.31 | 0.244 | 0.112 | 0.0833 |
| 0.70 | 0.509 | 0.577 | 0.32 | 0.179 | 0.184 |
| 0.75 | 0.686 | 1.38 | 0.403 | 0.431 | 0.468 |
| 0.80 | 1.7 | 3.48 | 0.549 | 1.41 | 1.14 |
| 0.85 | 7.06 | 7.67 | 1.69 | 4.5 | 2.7 |

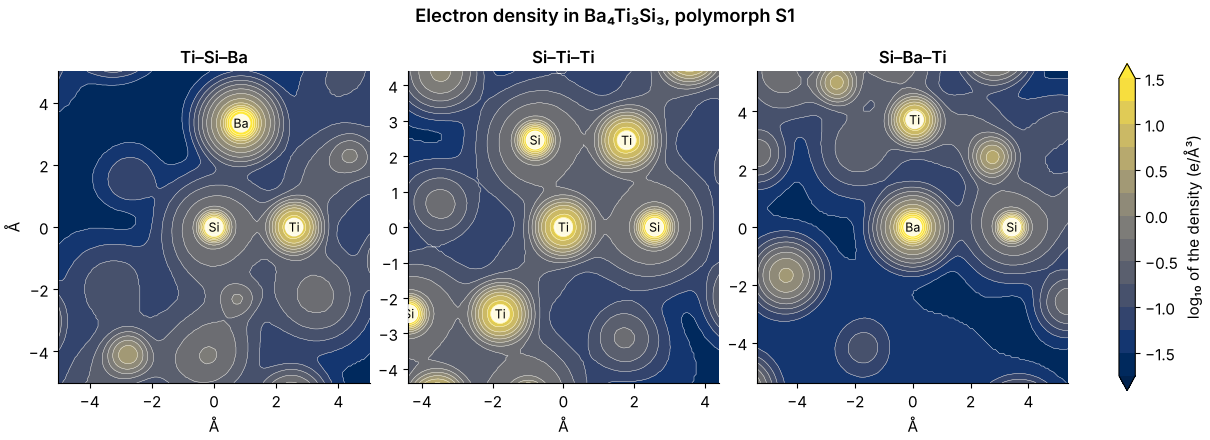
The density of all electrons in planes through Ti–Si–Ba, Si–Ti–Ti and Si–Ba–Ti, with contours a quarter of a decade apart. Atoms within 0.35 Å of a plane are labelled.

The electron localisation function, ELF, is near 1 where electrons pair, 0.5 in a uniform gas, and near 0 between closed shells. It was found from the smooth valence orbitals on a grid of 28×28×240 points, so it is only qualitative near a nucleus, and means nothing inside the cores. These are its values along the same lines.

| Share | Ti–Si | Ti–Ti | Ba–Si | Ba–Ti | Ba–Ba |
| --- | --- | --- | --- | --- | --- |
| 0.25 | 0.70 | 0.58 | 0.89 | 0.88 | 0.76 |
| 0.30 | 0.45 | 0.28 | 0.82 | 0.74 | 0.41 |
| 0.35 | 0.21 | 0.15 | 0.60 | 0.40 | 0.13 |
| 0.40 | 0.15 | 0.17 | 0.25 | 0.13 | 0.09 |
| 0.45 | 0.24 | 0.28 | 0.12 | 0.07 | 0.16 |
| 0.50 | 0.45 | 0.35 | 0.18 | 0.09 | 0.23 |
| 0.55 | 0.65 | 0.28 | 0.44 | 0.11 | 0.16 |
| 0.60 | 0.73 | 0.17 | 0.68 | 0.10 | 0.09 |
| 0.65 | 0.74 | 0.15 | 0.78 | 0.06 | 0.13 |
| 0.70 | 0.69 | 0.28 | 0.81 | 0.06 | 0.41 |
| 0.75 | 0.58 | 0.58 | 0.78 | 0.20 | 0.76 |

| Pair | Mean ELF where the density is least |
| --- | --- |
| Ti–Si | 0.32 |
| Ti–Ti | 0.35 |
| Ba–Si | 0.15 |
| Ba–Ti | 0.09 |
| Ba–Ba | 0.07 |

Only the outer shell of Si counts in this ELF, which raises it beside that element even where a bond is ionic. A high value there doesn't show covalent bonding.

Its maxima above 0.6 that lie over 0.45 Å from every nucleus mark bonding pairs, lone pairs, or the closed outer shell of an anion or a cation. One this close to a heavy atom can lie inside its core. In a void with almost no density the function is unreliable. This is the highest beside each site.

| Nearest site | ELF | Fractional position | Distance (Å) | Next nearest | Its distance (Å) |
| --- | --- | --- | --- | --- | --- |
| Ba3 | 0.91 | 0.000 0.500 0.283 | 0.84 | Ti2 | 3.10 |
| Ba2 | 0.91 | 0.036 0.536 0.562 | 0.77 | Si3 | 2.96 |
| Ba4 | 0.91 | 0.179 0.500 0.867 | 0.84 | Si2 | 3.20 |
| Ba1 | 0.90 | 0.857 0.393 0.038 | 0.82 | Ba1 | 3.85 |
| Ti2 | 0.84 | 0.000 0.929 0.233 | 0.48 | Si1 | 2.41 |
| Si3 | 0.84 | 0.821 0.679 0.462 | 1.08 | Ti1 | 2.11 |
| Si1 | 0.83 | 0.679 0.179 0.262 | 1.08 | Ti2 | 2.15 |
| Si2 | 0.83 | 0.179 0.321 0.188 | 1.09 | Ti2 | 2.08 |
| Ti1 | 0.83 | 0.071 0.036 0.492 | 0.46 | Si3 | 2.30 |

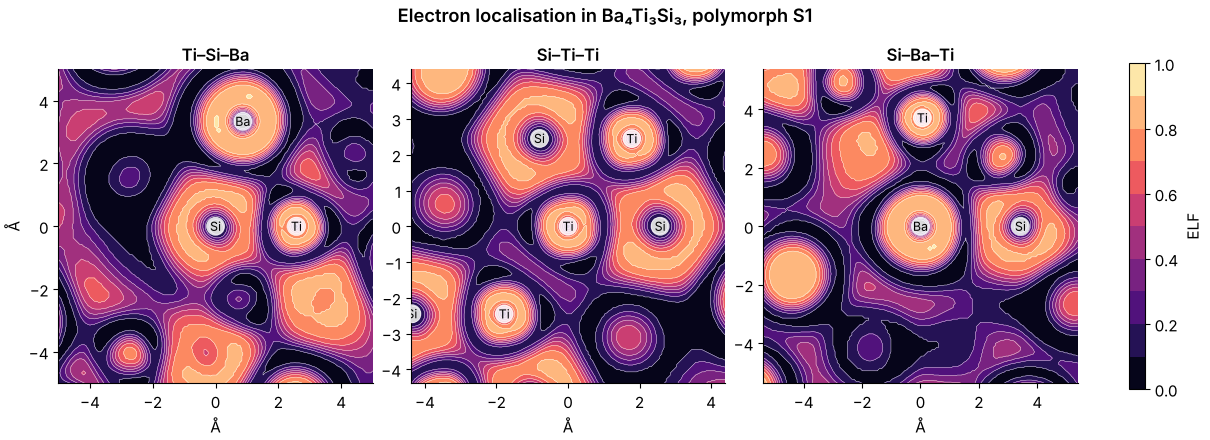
The electron localisation function of the valence electrons in planes through Ti–Si–Ba, Si–Ti–Ti and Si–Ba–Ti. Atoms within 0.35 Å of a plane are labelled, and values inside their cores mean nothing. Any specks or ragged edges where the density is low are numerical noise.

VASP averages an electron's electrostatic energy in the smooth density over a small sphere round each nucleus. Between atoms of one element, a lower energy tends to bind the core electrons more tightly. It isn't a core level, which also feels exchange and correlation, and the true shape of the atom's own shells inside its sphere. So calculated core levels can split by more or less. These are VASP's values in eV, with the atoms in order of atomic number.

```
 average (electrostatic) potential at core
       1 -86.3686       2 -86.4069       3 -86.4069       4 -86.3686       5 -86.3646
       6 -86.3646       7-104.4851       8-104.4851       9-104.4745      10-104.4745
      11-104.4745      12-104.4745      13 -89.8477      14 -88.9769      15 -88.9661
      16 -88.8777      17 -88.9769      18 -89.8477      19 -88.8777      20 -88.9661
```

| Site | Energy at the core (eV) | Below the element's mean (eV) | Madelung potential of the Bader charges (V) |
| --- | --- | --- | --- |
| Ba1 | -89.848 | +0.68 | +1.46 |
| Ba2 | -88.977 | -0.19 | -5.99 |
| Ba3 | -88.966 | -0.20 | -5.97 |
| Ba4 | -88.878 | -0.29 | -7.80 |
| Ti1 | -104.485 | +0.01 | -14.05 |
| Ti2 | -104.475 | 0.00 | -13.99 |
| Si1 | -86.369 | -0.01 | +14.94 |
| Si2 | -86.407 | +0.03 | +14.42 |
| Si3 | -86.365 | -0.02 | +14.95 |

The Madelung potentials are Ewald sums over point charges at the other nuclei. A higher one binds electrons more tightly, but it leaves out the atom's own charge and the shapes of its neighbours, so it need not follow small shifts. Their energy, E = ½ Σ qV, is -7.83 eV per atom with the Bader charges.

## Elastic constants of Ba4Ti3Si3, polymorph S1

The elastic tensor says how hard the crystal is to deform in each way, and so whether it is mechanically stable, how stiff a polycrystal or a film of it would be, and how fast sound travels in it. It is found here by straining the cell a little, relaxing the atoms and reading the stress.

The runs' final points are from VASP's build patched-r9.

These runs have no spin, though the magnetic study finds moments in this polymorph. The error bars leave that out.

### The set-up

The calculations are in VASP, with the projector augmented-wave method, plane waves up to 600 eV and r²SCAN+rVV10. The cell has 20 atoms, and its k-mesh is 10×10×1, centred on Γ. Since it is treated as a metal, as this cell has no gap at rest in this functional without spin polarisation, the levels are filled by linear tetrahedra, without Blöchl's correction and ignoring SIGMA, and the strains are twice the usual ones. Both lessen the swing of the shear constants with the mesh. There is no spin polarisation or spin–orbit coupling. Every distorted cell keeps that mesh and the same Fourier grids, of which the finer is 64×64×540, so that the errors of the grids cancel between cells. VASP calculates one fixed geometry at a time, which is called a point, and a quasi-Newton optimiser outside it moves the atoms between points, with a first guess at the curvatures that it corrects as it goes. The first point of a run starts from rough orbitals in PBE.

These settings move the minimum a little, so the cell was relaxed again, from where an earlier relaxation had ended, and then the atoms alone. The points' volumes were 689.42, 703.27, 688.05, 684.33, 686.63, 687.15, 687.15, 687.15, 687.15 and 687.15 Å³. The second is a deliberate change, which tests the stress against the energy. A soft crystal's stress depends strongly on where its atoms sit, so the limit on forces is 3 meV/Å, or 6 after eight points. VASP's input for the last of these points was:

```
ENCUT = 600
PREC = Normal
LASPH = True
GGA_COMPAT = False
LMAXMIX = 6
LREAL = False
ISIF = 2
ALGO = Normal
EDIFF = 1e-06
NELM = 100
NELMIN = 5
NBANDS = 106
ISMEAR = -4
SIGMA = 0.03
NGXF = 64
NGYF = 64
NGZF = 540
NGX = 30
NGY = 30
NGZ = 240
AMIX = 0.4
AMIX_MAG = 0.6
BMIX_MAG = 0.3
AMIN = 0.1
METAGGA = R2SCAN
LUSE_VDW = True
IVDW_NL = 2
BPARAM = 11.95
CPARAM = 0.0093
```

At the first point the electrons settled in these cycles, whose columns are the step, the energy in eV, its change, the change of the band energy, the number of evaluations, and the residuals of the orbitals and of the density:

```
DAV:   1    -0.548804088545E+03   -0.54880E+03   -0.31521E+02  8235   0.486E+01    0.464E+01
DAV:   2    -0.113987292281E+04   -0.59107E+03   -0.99861E+03  8595   0.228E+02    0.122E+02
DAV:   3    -0.512801869126E+03    0.62707E+03   -0.22734E+03  9210   0.391E+02    0.654E+01
DAV:   4    -0.401083397386E+03    0.11172E+03   -0.51773E+02 10020   0.121E+02    0.535E+01
DAV:   5    -0.391850911758E+03    0.92325E+01   -0.21326E+02  9840   0.536E+01    0.207E+01
DAV:   6    -0.377797514672E+03    0.14053E+02   -0.79131E+01  8910   0.415E+01    0.176E+01
DAV:   7    -0.369184117153E+03    0.86134E+01   -0.40351E+01  9840   0.213E+01    0.108E+01
DAV:   8    -0.368122107572E+03    0.10620E+01   -0.35892E+01  8880   0.189E+01    0.913E+00
DAV:   9    -0.368355849564E+03   -0.23374E+00   -0.15563E+01  8940   0.107E+01    0.774E+00
DAV:  10    -0.368753000803E+03   -0.39715E+00   -0.59154E+00  9330   0.734E+00    0.674E+00
DAV:  11    -0.367917451163E+03    0.83555E+00   -0.31338E+00  8715   0.481E+00    0.554E+00
DAV:  12    -0.367945022066E+03   -0.27571E-01   -0.30116E+00  8565   0.661E+00    0.351E+00
DAV:  13    -0.367725802530E+03    0.21922E+00   -0.10330E+00  9450   0.386E+00    0.213E+00
DAV:  14    -0.367641960714E+03    0.83842E-01   -0.73818E-01  8880   0.210E+00    0.164E+00
DAV:  15    -0.367684769396E+03   -0.42809E-01   -0.20237E-01  8880   0.161E+00    0.189E+00
DAV:  16    -0.367680359230E+03    0.44102E-02   -0.30092E-01  8535   0.987E-01    0.169E+00
DAV:  17    -0.367645457423E+03    0.34902E-01   -0.23349E-01  8280   0.749E-01    0.728E-01
DAV:  18    -0.367647377893E+03   -0.19205E-02   -0.10733E-01  7830   0.607E-01    0.387E-01
DAV:  19    -0.367646033200E+03    0.13447E-02   -0.84825E-03  8250   0.358E-01    0.302E-01
DAV:  20    -0.367645653549E+03    0.37965E-03   -0.30344E-03  8745   0.239E-01    0.247E-01
DAV:  21    -0.367645588568E+03    0.64981E-04   -0.11486E-03  8730   0.118E-01    0.217E-01
DAV:  22    -0.367645563074E+03    0.25494E-04   -0.12430E-03  8835   0.114E-01    0.223E-01
DAV:  23    -0.367645574836E+03   -0.11761E-04   -0.23786E-04  8295   0.635E-02    0.198E-01
DAV:  24    -0.367645547485E+03    0.27351E-04   -0.32695E-04  8535   0.368E-02    0.183E-01
DAV:  25    -0.367645496064E+03    0.51421E-04   -0.17250E-04  8580   0.459E-02    0.162E-01
DAV:  26    -0.367645497298E+03   -0.12343E-05   -0.43089E-05  8685   0.199E-02    0.147E-01
DAV:  27    -0.367645482878E+03    0.14420E-04   -0.23079E-05  7680   0.177E-02    0.126E-01
DAV:  28    -0.367645474655E+03    0.82228E-05   -0.12759E-05  7785   0.161E-02    0.101E-01
DAV:  29    -0.367645470461E+03    0.41943E-05   -0.66477E-06  7335   0.123E-02    0.836E-02
DAV:  30    -0.367645466208E+03    0.42529E-05   -0.38874E-06  6690   0.982E-03    0.674E-02
DAV:  31    -0.367645461850E+03    0.43583E-05   -0.80409E-06  7230   0.123E-02    0.459E-02
DAV:  32    -0.367645459183E+03    0.26670E-05   -0.56271E-06  6900   0.132E-02    0.276E-02
DAV:  33    -0.367645457183E+03    0.19995E-05   -0.10655E-05  7905   0.151E-02    0.445E-03
DAV:  34    -0.367645456877E+03    0.30569E-06   -0.79049E-07  4485   0.103E-02
```

For each point the next listing has VASP's last cycle, its energy in eV and its stress, and then the largest force. The stress is in kbar, in the order xx, yy, zz, xy, yz, zx, and is positive in compression. Below, stresses are multiplied by −0.1, to be in GPa and positive in tension, and are put in the order xx, yy, zz, yz, xz, xy.

```
point 1
DAV:  34    -0.367645456877E+03    0.30569E-06   -0.79049E-07  4485   0.103E-02
   1 F= -.36764546E+03 E0= -.36764546E+03  d E =0.000000E+00
  in kB      -3.00123    -3.00123    -1.97518     0.00000     0.00000    -0.00000
  largest force 51.1 meV/Å
point 2
DAV:  25    -0.367626347201E+03   -0.87915E-06   -0.36647E-07  4245   0.650E-03
   1 F= -.36762635E+03 E0= -.36762635E+03  d E =0.000000E+00
  in kB      -5.26278    -5.26278    -4.07244     0.00000     0.00000     0.00000
  largest force 88.0 meV/Å
point 3
DAV:  50    -0.367646923689E+03    0.16518E-06   -0.23089E-07  3435   0.634E-03
   1 F= -.36764692E+03 E0= -.36764692E+03  d E =0.000000E+00
  in kB      -2.72426    -2.72426    -3.27000     0.00000     0.00000    -0.00000
  largest force 11.2 meV/Å
point 4
DAV:  20    -0.367644843758E+03   -0.33488E-06   -0.20749E-06  4515   0.836E-03
   1 F= -.36764484E+03 E0= -.36764484E+03  d E =0.000000E+00
  in kB      -1.52307    -1.52307    -1.40150     0.00000     0.00000    -0.00000
  largest force 32.4 meV/Å
point 5
DAV:  16    -0.367646715383E+03    0.99244E-06   -0.39513E-06  4605   0.108E-02
   1 F= -.36764672E+03 E0= -.36764672E+03  d E =0.000000E+00
  in kB      -2.03515    -2.03515    -1.83871     0.00000     0.00000    -0.00000
  largest force 7.9 meV/Å
point 6
DAV:  12    -0.367646933163E+03   -0.59772E-08   -0.47147E-07  4080   0.950E-03
   1 F= -.36764693E+03 E0= -.36764693E+03  d E =0.000000E+00
  in kB      -2.24529    -2.24529    -2.20779     0.00000     0.00000     0.00000
  largest force 5.1 meV/Å
point 7
DAV:   8    -0.367646933080E+03   -0.75256E-06   -0.53193E-06  6000   0.998E-03
   1 F= -.36764693E+03 E0= -.36764693E+03  d E =0.000000E+00
  in kB      -2.22952    -2.22952    -2.20681     0.00000     0.00000    -0.00000
  largest force 5.4 meV/Å
point 8
DAV:  16    -0.367647023628E+03    0.29559E-07   -0.64677E-07  3690   0.108E-02
   1 F= -.36764702E+03 E0= -.36764702E+03  d E =0.000000E+00
  in kB      -2.22360    -2.22360    -2.20815     0.00000     0.00000    -0.00000
  largest force 4.8 meV/Å
point 9
DAV:  12    -0.367647014306E+03   -0.55815E-06   -0.23537E-06  4770   0.114E-02
   1 F= -.36764701E+03 E0= -.36764701E+03  d E =0.000000E+00
  in kB      -2.33632    -2.33632    -2.37770     0.00000     0.00000    -0.00000
  largest force 1.4 meV/Å
point 10
DAV:   7    -0.367647013049E+03   -0.24442E-06   -0.18193E-06  4395   0.793E-03
   1 F= -.36764701E+03 E0= -.36764701E+03  d E =0.000000E+00
  in kB      -2.29477    -2.29477    -2.28507     0.00000     0.00000    -0.00000
  largest force 1.2 meV/Å
```

The last point's cell, and its atoms' positions in Å and forces in eV/Å, follow. The atoms are in the order 6 Si, 6 Ti and 8 Ba.

```
  volume of cell :      687.15
      direct lattice vectors                 reciprocal lattice vectors
     4.281014066  0.000000000  0.000000000     0.233589515  0.000000000  0.000000000
     0.000000000  4.281014066  0.000000000     0.000000000  0.233589515  0.000000000
     0.000000000  0.000000000 37.493525663     0.000000000  0.000000000  0.026671271

 POSITION                                       TOTAL-FORCE (eV/Angst)
 -----------------------------------------------------------------------------------
      2.14051      0.00000      9.79333         0.000000      0.000000     -0.000166
      2.14051      0.00000     30.57178         0.000000     -0.000000     -0.000859
      0.00000      2.14051      6.92174        -0.000000      0.000000      0.000859
      0.00000      2.14051     27.70020        -0.000000     -0.000000      0.000166
      2.14051      0.00000     20.18053         0.000000     -0.000000      0.000837
      0.00000      2.14051     17.31300         0.000000      0.000000     -0.000837
      2.14051      2.14051     18.74676        -0.000000      0.000000      0.000000
      0.00000      0.00000     18.74676        -0.000000      0.000000      0.000000
      0.00000      0.00000      8.36102        -0.000000      0.000000     -0.000473
      0.00000      0.00000     29.13251         0.000000      0.000000      0.000473
      2.14051      2.14051     29.13251        -0.000000     -0.000000      0.000473
      2.14051      2.14051      8.36102         0.000000     -0.000000     -0.000473
      2.14051      0.00000     35.79781        -0.000000      0.000000     -0.000356
      2.14051      0.00000     15.64800        -0.000000     -0.000000     -0.000649
      2.14051      0.00000     26.03242         0.000000      0.000000      0.001236
      2.14051      0.00000      5.32304        -0.000000      0.000000      0.000362
      0.00000      2.14051     21.84552         0.000000      0.000000      0.000649
      0.00000      2.14051      1.69571         0.000000     -0.000000      0.000356
      0.00000      2.14051     32.17048        -0.000000     -0.000000     -0.000362
      0.00000      2.14051     11.46110         0.000000      0.000000     -0.001236
 -----------------------------------------------------------------------------------
    total drift:                                0.000000     -0.000000      0.000000
```

This is the unstrained structure of polymorph S1. Reduced by its symmetry, with the conventional cell in Å and degrees and one atom of each site, it is:

```
P4/nmm (origin choice 1); a 4.281, b 4.281, c 37.494, α 90.0, β 90.0, γ 90.0
Ba 2c 0.500 0.000 0.955
Ba 2c 0.500 0.000 0.417
Ba 2c 0.500 0.000 0.694
Ba 2c 0.500 0.000 0.142
Ti 2b 0.500 0.500 0.500
Ti 4f 0.000 0.000 0.223
Si 2c 0.500 0.000 0.261
Si 2c 0.500 0.000 0.815
Si 2c 0.500 0.000 0.538
Ba has 12 or 16 neighbours at 3.42–4.72 Å; Ti has 12 neighbours at 2.58–3.77 Å; Si has 8 neighbours at 2.58–3.46 Å.
```

Tensors and directions refer to the frame that has x along a, y along b and z along c. In it the conventional cell's vectors, in Å, are:

```
a = 4.2810 0.0000 0.0000
b = 0.0000 4.2810 0.0000
c = 0.0000 0.0000 37.4935
```

### The strained cells

Hooke's law in Voigt's notation is σ = C ε, where the indices 1 to 6 stand for xx, yy, zz, yz, xz and xy, and a shear is the engineering strain, twice the tensor's entry. The symmetry of this cell leaves 6 independent constants. Each strain gives six stresses, and 2 strains fix them all. Each is taken with both signs, and half the difference of the two stresses is used, which cancels the stress at rest and the term of second order. In each run the first point has the atoms carried along by the strain, and the later ones relax them at a fixed cell. The last geometry is calculated again, from its own orbitals, since the stress settles later than the energy. The forces' change between such repeats is their noise, and can take them a little over the limit.

Strain 1 is ε₁ = 2%, ε₄ = 3%.

```
point 1
DAV:  70    -0.367519392570E+03    0.54668E-06   -0.38831E-06  7740   0.163E-02
   1 F= -.36751939E+03 E0= -.36751939E+03  d E =0.000000E+00
  in kB     -19.02889    -5.74928    -8.37906     0.00000    -9.13661     0.00000
  largest force 282.4 meV/Å
point 2
DAV:  22    -0.367592347545E+03   -0.13889E-06   -0.24555E-06  6642   0.161E-02
   1 F= -.36759235E+03 E0= -.36759235E+03  d E =0.000000E+00
  in kB     -12.40498    -3.83788    -2.25021     0.00000     0.17769     0.00000
  largest force 63.7 meV/Å
point 3
DAV:  17    -0.367598264492E+03    0.28715E-06   -0.19765E-06  6588   0.149E-02
   1 F= -.36759826E+03 E0= -.36759826E+03  d E =0.000000E+00
  in kB     -14.16484    -5.06975    -4.46681     0.00000    -0.66783     0.00000
  largest force 19.3 meV/Å
point 4
DAV:  15    -0.367599230115E+03    0.74164E-07   -0.16019E-06  6363   0.164E-02
   1 F= -.36759923E+03 E0= -.36759923E+03  d E =0.000000E+00
  in kB     -14.00926    -4.91749    -4.15788     0.00000    -0.95111     0.00000
  largest force 8.2 meV/Å
point 5
DAV:  14    -0.367599599566E+03   -0.14193E-06   -0.46508E-06  8460   0.179E-02
   1 F= -.36759960E+03 E0= -.36759960E+03  d E =0.000000E+00
  in kB     -13.87786    -4.87544    -3.90981     0.00000    -0.77030     0.00000
  largest force 7.6 meV/Å
point 6
DAV:  16    -0.367599752876E+03   -0.10157E-06   -0.12570E-06  6336   0.973E-03
   1 F= -.36759975E+03 E0= -.36759975E+03  d E =0.000000E+00
  in kB     -13.84506    -4.92367    -3.87800     0.00000    -0.62803     0.00000
  largest force 4.2 meV/Å
point 7
DAV:  14    -0.367599919145E+03   -0.92233E-06   -0.86020E-06  8937   0.227E-02
   1 F= -.36759992E+03 E0= -.36759992E+03  d E =0.000000E+00
  in kB     -13.89150    -4.98039    -3.95155     0.00000    -0.60068     0.00000
  largest force 5.4 meV/Å
point 8
DAV:  14    -0.367599884573E+03    0.15998E-06   -0.13307E-06  5895   0.160E-02
   1 F= -.36759988E+03 E0= -.36759988E+03  d E =0.000000E+00
  in kB     -13.89434    -4.95154    -3.96211     0.00000    -0.67677     0.00000
  largest force 9.9 meV/Å
point 9
DAV:  14    -0.367599944542E+03   -0.21920E-06   -0.13884E-06  5310   0.157E-02
   1 F= -.36759994E+03 E0= -.36759994E+03  d E =0.000000E+00
  in kB     -13.88871    -4.96250    -3.93569     0.00000    -0.69018     0.00000
  largest force 4.3 meV/Å
point 10
DAV:  14    -0.367599977163E+03   -0.39496E-07   -0.97816E-07  5211   0.130E-02
   1 F= -.36759998E+03 E0= -.36759998E+03  d E =0.000000E+00
  in kB     -13.88700    -4.91950    -3.92947     0.00000    -0.67886     0.00000
  largest force 6.7 meV/Å
point 11
DAV:  56    -0.367599944016E+03   -0.50657E-07   -0.18185E-06  6696   0.122E-02
   1 F= -.36759994E+03 E0= -.36759994E+03  d E =0.000000E+00
  in kB     -13.86660    -4.92939    -3.89318     0.00000    -0.69476     0.00000
  largest force 4.0 meV/Å
point 12
DAV:  14    -0.367600066374E+03   -0.71882E-06   -0.12000E-06  5823   0.165E-02
   1 F= -.36760007E+03 E0= -.36760007E+03  d E =0.000000E+00
  in kB     -13.89569    -4.93879    -3.94270     0.00000    -0.70335     0.00000
  largest force 6.2 meV/Å
point 13
DAV:  14    -0.367599995629E+03   -0.44038E-07   -0.78936E-07  5823   0.143E-02
   1 F= -.36760000E+03 E0= -.36760000E+03  d E =0.000000E+00
  in kB     -13.84988    -4.89917    -3.88807     0.00000    -0.69027     0.00000
  largest force 5.4 meV/Å
point 14
DAV:  14    -0.367600040866E+03   -0.66102E-08   -0.68504E-07  4968   0.136E-02
   1 F= -.36760004E+03 E0= -.36760004E+03  d E =0.000000E+00
  in kB     -13.87333    -4.92378    -3.91278     0.00000    -0.68962     0.00000
  largest force 3.2 meV/Å
point 15
DAV:  14    -0.367600040449E+03    0.48955E-06   -0.41624E-06  5643   0.580E-03
   1 F= -.36760004E+03 E0= -.36760004E+03  d E =0.000000E+00
  in kB     -13.88641    -4.93901    -3.96020     0.00000    -0.68537     0.00000
  largest force 3.0 meV/Å
```

The last point's cell, positions and forces are:

```
  volume of cell :      700.73
      direct lattice vectors                 reciprocal lattice vectors
     4.366634400  0.000000000  0.000000000     0.229009326  0.000000000  0.000000000
     0.000000000  4.281014100  0.064215200     0.000000000  0.233642083 -0.003504631
     0.000000000  0.562402900 37.493525700     0.000000000 -0.000400159  0.026677274

 POSITION                                       TOTAL-FORCE (eV/Angst)
 -----------------------------------------------------------------------------------
      2.18332      4.40713      9.84448        -0.000000      0.000271     -0.000279
      2.18332      4.67495     30.59812        -0.000000     -0.000147     -0.000238
      0.00000      2.30897      6.99173        -0.000000      0.000147      0.000238
      0.00000      2.57680     27.74537        -0.000000     -0.000271      0.000279
      2.18332      4.54204     20.22141         0.000000     -0.000117      0.000832
      0.00000      2.44188     17.36844         0.000000      0.000117     -0.000832
      2.18332      2.42221     18.75453         0.000000      0.000217     -0.000112
      0.00000      4.56171     18.83532        -0.000000     -0.000217      0.000112
      0.00000      0.14746      8.39115        -0.000000      0.002943     -0.000338
      0.00000      4.69673     29.20275        -0.000000     -0.002550      0.000554
      2.18332      2.55545     29.13449         0.000000     -0.002943      0.000338
      2.18332      2.28719      8.38709         0.000000      0.002550     -0.000554
      2.18332      0.60697     35.77750         0.000000     -0.000730     -0.000943
      2.18332      0.31700     15.67299         0.000000      0.000039     -0.002428
      2.18332      0.45237     26.04585        -0.000000     -0.001001      0.000352
      2.18332      0.18533      5.37289        -0.000000      0.000593     -0.001032
      0.00000      2.38591     21.85264        -0.000000     -0.000039      0.002428
      0.00000      2.09594      1.74814        -0.000000      0.000730      0.000943
      0.00000      2.51758     32.15275        -0.000000     -0.000593      0.001032
      0.00000      2.25054     11.47978         0.000000      0.001001     -0.000352
 -----------------------------------------------------------------------------------
    total drift:                                0.000000     -0.000000      0.000000
```

Strain 1 reversed is ε₁ = −2%, ε₄ = −3%.

```
point 1
DAV:  34    -0.367505861891E+03   -0.39662E-05   -0.10157E-05  6624   0.388E-02
   1 F= -.36750586E+03 E0= -.36750586E+03  d E =0.000000E+00
  in kB      16.05397     2.95378     6.02507     0.00000     9.74866     0.00000
  largest force 297.5 meV/Å
point 2
DAV:  21    -0.367589029652E+03   -0.71558E-06   -0.79720E-06  8388   0.183E-02
   1 F= -.36758903E+03 E0= -.36758903E+03  d E =0.000000E+00
  in kB       7.70121    -0.34036    -0.98825     0.00000    -0.36897     0.00000
  largest force 56.8 meV/Å
point 3
DAV:  21    -0.367593427164E+03   -0.39905E-06   -0.37936E-06  6705   0.111E-02
   1 F= -.36759343E+03 E0= -.36759343E+03  d E =0.000000E+00
  in kB       8.68498    -0.08359    -0.07688     0.00000     0.74826     0.00000
  largest force 15.2 meV/Å
point 4
DAV:  15    -0.367593709133E+03   -0.18453E-06   -0.10636E-06  5697   0.139E-02
   1 F= -.36759371E+03 E0= -.36759371E+03  d E =0.000000E+00
  in kB       8.63090    -0.33036    -0.34434     0.00000     0.95780     0.00000
  largest force 9.1 meV/Å
point 5
DAV:  14    -0.367593683066E+03    0.95897E-08   -0.99517E-07  5742   0.133E-02
   1 F= -.36759368E+03 E0= -.36759368E+03  d E =0.000000E+00
  in kB       8.66567    -0.23327    -0.29440     0.00000     0.85831     0.00000
  largest force 8.9 meV/Å
point 6
DAV:  16    -0.367593734048E+03   -0.54079E-07   -0.78365E-07  5805   0.148E-02
   1 F= -.36759373E+03 E0= -.36759373E+03  d E =0.000000E+00
  in kB       8.69292    -0.15483    -0.17802     0.00000     0.80831     0.00000
  largest force 5.9 meV/Å
point 7
DAV:  14    -0.367593755965E+03    0.23574E-06   -0.11344E-06  4914   0.144E-02
   1 F= -.36759376E+03 E0= -.36759376E+03  d E =0.000000E+00
  in kB       8.66681    -0.24835    -0.28842     0.00000     0.86417     0.00000
  largest force 3.8 meV/Å
point 8
DAV:  14    -0.367593778671E+03   -0.12876E-06   -0.22455E-06  5427   0.148E-02
   1 F= -.36759378E+03 E0= -.36759378E+03  d E =0.000000E+00
  in kB       8.65375    -0.29549    -0.35746     0.00000     0.89414     0.00000
  largest force 6.6 meV/Å
point 9
DAV:  14    -0.367593773993E+03   -0.39658E-07   -0.10184E-06  5724   0.131E-02
   1 F= -.36759377E+03 E0= -.36759377E+03  d E =0.000000E+00
  in kB       8.66979    -0.25263    -0.27838     0.00000     0.87295     0.00000
  largest force 6.2 meV/Å
point 10
DAV:  14    -0.367593790748E+03   -0.20442E-06   -0.73025E-07  4968   0.124E-02
   1 F= -.36759379E+03 E0= -.36759379E+03  d E =0.000000E+00
  in kB       8.68096    -0.25027    -0.28363     0.00000     0.86205     0.00000
  largest force 2.1 meV/Å
point 11
DAV:  14    -0.367593790710E+03   -0.26976E-07   -0.32610E-07  5454   0.680E-03
   1 F= -.36759379E+03 E0= -.36759379E+03  d E =0.000000E+00
  in kB       8.66965    -0.26244    -0.28943     0.00000     0.86365     0.00000
  largest force 2.6 meV/Å
```

The last point's cell, positions and forces are:

```
  volume of cell :      673.25
      direct lattice vectors                 reciprocal lattice vectors
     4.195393800  0.000000000  0.000000000     0.238356647 -0.000000000 -0.000000000
     0.000000000  4.281014100 -0.064215200    -0.000000000  0.233642083  0.003504631
     0.000000000 -0.562402900 37.493525700    -0.000000000  0.000400159  0.026677274

 POSITION                                       TOTAL-FORCE (eV/Angst)
 -----------------------------------------------------------------------------------
      2.09770     -0.10733      9.81462         0.000000     -0.000122     -0.000210
      2.09770     -0.41245     30.60409        -0.000000      0.000066     -0.000307
      0.00000      1.99056      6.85733         0.000000     -0.000066      0.000307
      0.00000      1.68543     27.64680        -0.000000      0.000122      0.000210
      2.09770     -0.26081     20.20358        -0.000000     -0.000151     -0.000118
      0.00000      1.83892     17.25784         0.000000      0.000151      0.000118
      2.09770      1.85934     18.74118         0.000000     -0.000124      0.000916
      0.00000      3.99978     18.65602        -0.000000      0.000124     -0.000916
      0.00000      4.15220      8.26634         0.000000     -0.001930     -0.001096
      0.00000     -0.43474     29.11323        -0.000000      0.002203      0.001318
      2.09770      1.70691     29.13086        -0.000000      0.001930      0.001096
      2.09770      2.01284      8.34819        -0.000000     -0.002203     -0.001318
      2.09770      3.70560     35.75159        -0.000000      0.000214      0.000402
      2.09770      3.96539     15.56195         0.000000     -0.000076     -0.001922
      2.09770      3.81076     25.95166        -0.000000      0.001118     -0.000526
      2.09770      4.11664      5.21276         0.000000     -0.000951      0.000437
      0.00000      1.89373     21.83526        -0.000000      0.000076      0.001922
      0.00000      2.15352      1.64562        -0.000000     -0.000214     -0.000402
      0.00000      1.74248     32.18445        -0.000000      0.000951     -0.000437
      0.00000      2.04835     11.44554         0.000000     -0.001118      0.000526
 -----------------------------------------------------------------------------------
    total drift:                                0.000000      0.000000      0.000000
```

Strain 2 is ε₃ = 2%, ε₆ = 3%.

```
point 1
DAV:  72    -0.367609772063E+03    0.50479E-07   -0.12746E-06  5085   0.163E-02
   1 F= -.36760977E+03 E0= -.36760977E+03  d E =0.000000E+00
  in kB      -8.92768    -8.92768   -11.15271    -1.46173     0.00000     0.00000
  largest force 144.1 meV/Å
point 2
DAV:  22    -0.367629139407E+03   -0.81208E-06   -0.83158E-06  5211   0.116E-02
   1 F= -.36762914E+03 E0= -.36762914E+03  d E =0.000000E+00
  in kB      -4.07701    -4.07701    -4.62837    -1.88198     0.00000     0.00000
  largest force 55.6 meV/Å
point 3
DAV:  17    -0.367632743504E+03    0.97744E-06   -0.27607E-06  5715   0.145E-02
   1 F= -.36763274E+03 E0= -.36763274E+03  d E =0.000000E+00
  in kB      -4.79608    -4.79608    -5.65400    -1.78379     0.00000     0.00000
  largest force 15.2 meV/Å
point 4
DAV:  15    -0.367633628487E+03   -0.63917E-06   -0.18308E-06  5751   0.138E-02
   1 F= -.36763363E+03 E0= -.36763363E+03  d E =0.000000E+00
  in kB      -4.86936    -4.86936    -5.60663    -1.79106     0.00000     0.00000
  largest force 7.9 meV/Å
point 5
DAV:  24    -0.367631093360E+03    0.25633E-06   -0.25329E-06  6030   0.116E-02
   1 F= -.36763109E+03 E0= -.36763109E+03  d E =0.000000E+00
  in kB      -4.78289    -4.78289    -3.30522    -1.82902     0.00000     0.00000
  largest force 71.9 meV/Å
point 6
DAV:  20    -0.367634753813E+03    0.59157E-07   -0.87307E-06  8181   0.202E-02
   1 F= -.36763475E+03 E0= -.36763475E+03  d E =0.000000E+00
  in kB      -4.80019    -4.80019    -4.53523    -1.76175     0.00000     0.00000
  largest force 19.1 meV/Å
point 7
DAV:  24    -0.367634539152E+03    0.56824E-06   -0.11815E-06  5076   0.125E-02
   1 F= -.36763454E+03 E0= -.36763454E+03  d E =0.000000E+00
  in kB      -4.90968    -4.90968    -3.75755    -1.79793     0.00000     0.00000
  largest force 15.6 meV/Å
point 8
DAV:  19    -0.367635067182E+03    0.46243E-06   -0.15640E-06  5535   0.131E-02
   1 F= -.36763507E+03 E0= -.36763507E+03  d E =0.000000E+00
  in kB      -4.84061    -4.84061    -4.28710    -1.78072     0.00000     0.00000
  largest force 12.0 meV/Å
point 9
DAV:  16    -0.367635142749E+03    0.29884E-06   -0.10448E-06  5094   0.981E-03
   1 F= -.36763514E+03 E0= -.36763514E+03  d E =0.000000E+00
  in kB      -4.86082    -4.86082    -4.18006    -1.77093     0.00000     0.00000
  largest force 5.6 meV/Å
point 10
DAV:  16    -0.367635135036E+03   -0.86190E-06   -0.91982E-06  5211   0.138E-02
   1 F= -.36763514E+03 E0= -.36763514E+03  d E =0.000000E+00
  in kB      -4.86072    -4.86072    -4.22330    -1.77092     0.00000     0.00000
  largest force 6.1 meV/Å
point 11
DAV:  15    -0.367635147420E+03   -0.38783E-06   -0.21125E-06  4824   0.115E-02
   1 F= -.36763515E+03 E0= -.36763515E+03  d E =0.000000E+00
  in kB      -4.84456    -4.84456    -4.17151    -1.77250     0.00000     0.00000
  largest force 3.4 meV/Å
point 12
DAV:  14    -0.367635146701E+03    0.46837E-06   -0.30558E-06  5553   0.119E-02
   1 F= -.36763515E+03 E0= -.36763515E+03  d E =0.000000E+00
  in kB      -4.85583    -4.85583    -4.17923    -1.76845     0.00000     0.00000
  largest force 3.5 meV/Å
```

The last point's cell, positions and forces are:

```
  volume of cell :      700.73
      direct lattice vectors                 reciprocal lattice vectors
     4.281014100  0.064215200  0.000000000     0.233642083 -0.003504631  0.000000000
     0.064215200  4.281014100  0.000000000    -0.003504631  0.233642083  0.000000000
     0.000000000  0.000000000 38.243396200     0.000000000  0.000000000  0.026148305

 POSITION                                       TOTAL-FORCE (eV/Angst)
 -----------------------------------------------------------------------------------
      2.14051      0.03211     10.08767         0.000000      0.000000     -0.001646
      2.14051      0.03211     31.03384        -0.000000     -0.000000     -0.001992
      0.03211      2.14051      7.20955         0.000000      0.000000      0.001992
      0.03211      2.14051     28.15573        -0.000000     -0.000000      0.001646
      2.14051      0.03211     20.55923        -0.000000     -0.000000      0.003539
      0.03211      2.14051     17.68417         0.000000      0.000000     -0.003539
      2.17261      2.17261     19.12170         0.000000      0.000000     -0.000000
      0.00000      0.00000     19.12170        -0.000000     -0.000000     -0.000000
      0.00000      0.00000      8.65125        -0.000000      0.000000      0.000382
      0.00000      0.00000     29.59215        -0.000000     -0.000000     -0.000382
      2.17261      2.17261     29.59215        -0.000000      0.000000     -0.000382
      2.17261      2.17261      8.65125         0.000000     -0.000000      0.000382
      2.14051      0.03211     36.47701        -0.000000     -0.000000     -0.000963
      2.14051      0.03211     16.01117        -0.000000     -0.000000     -0.002888
      2.14051      0.03211     26.48211         0.000000      0.000000     -0.000320
      2.14051      0.03211      5.56431        -0.000000      0.000000      0.001816
      0.03211      2.14051     22.23223        -0.000000     -0.000000      0.002888
      0.03211      2.14051      1.76639        -0.000000      0.000000      0.000963
      0.03211      2.14051     32.67909        -0.000000     -0.000000     -0.001816
      0.03211      2.14051     11.76129        -0.000000     -0.000000      0.000320
 -----------------------------------------------------------------------------------
    total drift:                                0.000000     -0.000000      0.000000
```

Strain 2 reversed is ε₃ = −2%, ε₆ = −3%.

```
point 1
DAV:  99    -0.367586287956E+03   -0.36649E-06   -0.70548E-06  6885   0.176E-02
   1 F= -.36758629E+03 E0= -.36758629E+03  d E =0.000000E+00
  in kB       4.90126     4.90126     8.97326     2.28605     0.00000     0.00000
  largest force 189.6 meV/Å
point 2
DAV:  19    -0.367612955527E+03   -0.49044E-06   -0.49658E-06  6372   0.136E-02
   1 F= -.36761296E+03 E0= -.36761296E+03  d E =0.000000E+00
  in kB      -1.89887    -1.89887     0.67594     2.38477     0.00000     0.00000
  largest force 74.7 meV/Å
point 3
DAV:  23    -0.367618097514E+03   -0.90347E-06   -0.17691E-06  5121   0.134E-02
   1 F= -.36761810E+03 E0= -.36761810E+03  d E =0.000000E+00
  in kB      -0.66350    -0.66350     2.44757     2.10202     0.00000     0.00000
  largest force 15.9 meV/Å
point 4
DAV:  13    -0.367618469989E+03    0.53677E-06   -0.88736E-06  7092   0.171E-02
   1 F= -.36761847E+03 E0= -.36761847E+03  d E =0.000000E+00
  in kB      -0.56878    -0.56878     2.34083     2.14593     0.00000     0.00000
  largest force 3.7 meV/Å
point 5
DAV:  14    -0.367618626599E+03   -0.25092E-06   -0.39894E-06  6237   0.169E-02
   1 F= -.36761863E+03 E0= -.36761863E+03  d E =0.000000E+00
  in kB      -0.66966    -0.66966     2.15886     2.14567     0.00000     0.00000
  largest force 4.5 meV/Å
point 6
DAV:  14    -0.367618585662E+03   -0.40935E-06   -0.83530E-07  4464   0.151E-02
   1 F= -.36761859E+03 E0= -.36761859E+03  d E =0.000000E+00
  in kB      -0.68807    -0.68807     2.17269     2.13499     0.00000     0.00000
  largest force 7.5 meV/Å
point 7
DAV:  14    -0.367618631772E+03    0.17628E-06   -0.11972E-06  4653   0.106E-02
   1 F= -.36761863E+03 E0= -.36761863E+03  d E =0.000000E+00
  in kB      -0.69008    -0.69008     2.13538     2.12536     0.00000     0.00000
  largest force 2.6 meV/Å
point 8
DAV:  14    -0.367618622183E+03   -0.25648E-08   -0.33552E-07  4212   0.849E-03
   1 F= -.36761862E+03 E0= -.36761862E+03  d E =0.000000E+00
  in kB      -0.68461    -0.68461     2.12388     2.13157     0.00000     0.00000
  largest force 3.1 meV/Å
point 9
DAV:  14    -0.367618628244E+03   -0.29449E-07   -0.28627E-07  4401   0.881E-03
   1 F= -.36761863E+03 E0= -.36761863E+03  d E =0.000000E+00
  in kB      -0.68367    -0.68367     2.12420     2.12668     0.00000     0.00000
  largest force 4.9 meV/Å
point 10
DAV:  14    -0.367618617605E+03    0.77708E-06   -0.56606E-06  8109   0.130E-02
   1 F= -.36761862E+03 E0= -.36761862E+03  d E =0.000000E+00
  in kB      -0.62416    -0.62416     1.93080     2.16432     0.00000     0.00000
  largest force 6.4 meV/Å
point 11
DAV:  15    -0.367618648273E+03   -0.25033E-06   -0.45389E-07  4887   0.862E-03
   1 F= -.36761865E+03 E0= -.36761865E+03  d E =0.000000E+00
  in kB      -0.69895    -0.69895     1.85917     2.15267     0.00000     0.00000
  largest force 3.3 meV/Å
point 12
DAV:  14    -0.367618647365E+03   -0.55560E-06   -0.81005E-07  5085   0.766E-03
   1 F= -.36761865E+03 E0= -.36761865E+03  d E =0.000000E+00
  in kB      -0.67407    -0.67407     1.91876     2.12978     0.00000     0.00000
  largest force 3.5 meV/Å
```

The last point's cell, positions and forces are:

```
  volume of cell :      673.25
      direct lattice vectors                 reciprocal lattice vectors
     4.281014100 -0.064215200  0.000000000     0.233642083  0.003504631 -0.000000000
    -0.064215200  4.281014100  0.000000000     0.003504631  0.233642083 -0.000000000
     0.000000000  0.000000000 36.743655200    -0.000000000 -0.000000000  0.027215583

 POSITION                                       TOTAL-FORCE (eV/Angst)
 -----------------------------------------------------------------------------------
      2.14051     -0.03211      9.55035        -0.000000      0.000000      0.003528
      2.14051     -0.03211     30.06978         0.000000     -0.000000      0.001823
     -0.03211      2.14051      6.67387        -0.000000      0.000000     -0.001823
     -0.03211      2.14051     27.19330         0.000000     -0.000000     -0.003528
      2.14051     -0.03211     19.80601         0.000000     -0.000000     -0.000065
     -0.03211      2.14051     16.93764        -0.000000     -0.000000      0.000065
      2.10840      2.10840     18.37183         0.000000     -0.000000      0.000000
      0.00000      0.00000     18.37183         0.000000     -0.000000      0.000000
      0.00000      0.00000      8.11886         0.000000     -0.000000      0.001407
      0.00000      0.00000     28.62480        -0.000000     -0.000000     -0.001407
      2.10840      2.10840     28.62480         0.000000      0.000000     -0.001407
      2.10840      2.10840      8.11886         0.000000     -0.000000      0.001407
      2.14051     -0.03211     35.11214         0.000000     -0.000000      0.001002
      2.14051     -0.03211     15.28326        -0.000000      0.000000      0.002356
      2.14051     -0.03211     25.53506        -0.000000      0.000000      0.002412
      2.14051     -0.03211      5.10835        -0.000000      0.000000     -0.001144
     -0.03211      2.14051     21.46040        -0.000000     -0.000000     -0.002356
     -0.03211      2.14051      1.63151         0.000000     -0.000000     -0.001002
     -0.03211      2.14051     31.63530         0.000000     -0.000000      0.001144
     -0.03211      2.14051     11.20860         0.000000     -0.000000     -0.002412
 -----------------------------------------------------------------------------------
    total drift:                                0.000000     -0.000000      0.000000
```

### From the stresses to their changes

With a finite basis, VASP's normal stresses carry an offset, which its energies don't, and which falls as one over the volume. It can be read from any strain that changes the volume, provided that both its cells settled and stayed in the same state. Between the two signs, Simpson's rule gives the work per volume as (σ₊ + 4σ₀ + σ₋)·ε/3, and the excess of that over the rise in energy per volume, divided by the change in relative volume, is the offset.

| strain | work (MPa) | rise in energy (MPa) | change in relative volume | offset (GPa) |
| --- | --- | --- | --- | --- |
| 1 | 9.42 | -1.46 | 0.040 | 0.272 |
| 2 | 7.24 | -3.85 | 0.040 | 0.277 |

Their median, 0.275 GPa, times the unstrained volume over the cell's own, is taken off every normal stress from here on. The values span 0.005 GPa. That leaves the unstrained cell with a stress of -0.045 -0.045 -0.046 0.000 0.000 0.000 GPa.

Strain 1. Less the offset, the relaxed stress is 1.119 0.225 0.127 0.069 0.000 0.000 GPa, and the opposite strain's -1.147 -0.254 -0.251 -0.086 0.000 0.000. Half their difference is 1.133 0.239 0.189 0.077 0.000 0.000 GPa. From the first points, with the atoms clamped, it is 1.760 0.441 0.726 0.944 0.000 0.000 GPa. The atoms relaxed away from where the strain put them. Taking half the difference between the two signs, the root mean square and the largest shift of each element are, in mÅ: Si 51.0 and 65.6; Ti 26.0 and 32.9; Ba 82.3 and 106.4.

Strain 2. Less the offset, the relaxed stress is 0.216 0.216 0.149 0.000 0.000 0.177 GPa, and the opposite strain's -0.213 -0.213 -0.472 0.000 0.000 -0.213. Half their difference is 0.215 0.215 0.310 0.000 0.000 0.195 GPa. From the first points, with the atoms clamped, it is 0.697 0.697 1.012 0.000 0.000 0.187 GPa. The atoms relaxed away from where the strain put them. Taking half the difference between the two signs, the root mean square and the largest shift of each element are, in mÅ: Si 87.1 and 129.4; Ti 80.8 and 99.0; Ba 72.0 and 121.5.

### Checks

The energies give a second estimate of each strain's stiffness, ε·Cε/|ε|², which owes nothing to the stresses. It can be much noisier, since the number of plane waves changes in steps with the cell, and so is only a check against gross errors. The sag is the work done on a cell, by the trapezoid rule, less its rise in energy, as a mean over the two signs. It is near zero if the response is linear, and large if the atoms or electrons fell into another state.

| strain | stiffness from the stresses (GPa) | from the energies (GPa) | mean sag (meV/atom) | largest shift of an atom (mÅ) | largest stress that the fit misses (GPa) |
| --- | --- | --- | --- | --- | --- |
| 1 | 19.2 | 18.0 | 0.175 | 116.7 | 0.017 |
| 2 | 9.3 | 7.2 | 0.287 | 149.4 | 0.009 |

To test the strain's size, strain 2 was repeated at half of it.

For ε₃ = 1%, ε₆ = 1.5%, the points were:

```
point 1
DAV:  84    -0.367641492192E+03   -0.78195E-06   -0.90525E-07  5076   0.120E-02
   1 F= -.36764149E+03 E0= -.36764149E+03  d E =0.000000E+00
  in kB      -5.75574    -5.75574    -6.73206    -0.00715     0.00000     0.00000
  largest force 80.1 meV/Å
point 2
DAV:  16    -0.367646522003E+03    0.51819E-06   -0.21719E-06  5553   0.135E-02
   1 F= -.36764652E+03 E0= -.36764652E+03  d E =0.000000E+00
  in kB      -3.38920    -3.38920    -3.44634    -0.21143     0.00000     0.00000
  largest force 31.6 meV/Å
point 3
DAV:  18    -0.367647353630E+03   -0.96123E-06   -0.27532E-06  5499   0.150E-02
   1 F= -.36764735E+03 E0= -.36764735E+03  d E =0.000000E+00
  in kB      -3.69693    -3.69693    -3.98282    -0.17214     0.00000     0.00000
  largest force 5.8 meV/Å
point 4
DAV:  10    -0.367647363815E+03   -0.90942E-06   -0.53268E-06  6741   0.186E-02
   1 F= -.36764736E+03 E0= -.36764736E+03  d E =0.000000E+00
  in kB      -3.67400    -3.67400    -3.85590    -0.16845     0.00000     0.00000
  largest force 4.5 meV/Å
point 5
DAV:  15    -0.367646527091E+03   -0.23723E-06   -0.57613E-06  5373   0.119E-02
   1 F= -.36764653E+03 E0= -.36764653E+03  d E =0.000000E+00
  in kB      -3.47236    -3.47236    -3.50848    -0.18446     0.00000     0.00000
  largest force 42.7 meV/Å
point 6
DAV:  14    -0.367647414180E+03    0.63927E-07   -0.19054E-06  5616   0.141E-02
   1 F= -.36764741E+03 E0= -.36764741E+03  d E =0.000000E+00
  in kB      -3.70293    -3.70293    -3.95331    -0.17070     0.00000     0.00000
  largest force 7.1 meV/Å
point 7
DAV:  15    -0.367647451285E+03    0.29043E-06   -0.89084E-07  4968   0.144E-02
   1 F= -.36764745E+03 E0= -.36764745E+03  d E =0.000000E+00
  in kB      -3.50466    -3.50466    -3.55028    -0.17136     0.00000     0.00000
  largest force 9.8 meV/Å
point 8
DAV:  14    -0.367647515902E+03    0.10070E-06   -0.59951E-07  4239   0.118E-02
   1 F= -.36764752E+03 E0= -.36764752E+03  d E =0.000000E+00
  in kB      -3.54426    -3.54426    -3.61015    -0.17362     0.00000     0.00000
  largest force 9.2 meV/Å
point 9
DAV:  14    -0.367647558362E+03   -0.75270E-07   -0.33618E-07  4482   0.810E-03
   1 F= -.36764756E+03 E0= -.36764756E+03  d E =0.000000E+00
  in kB      -3.53251    -3.53251    -3.65671    -0.17071     0.00000     0.00000
  largest force 4.7 meV/Å
point 10
DAV:  14    -0.367647558639E+03   -0.70188E-07   -0.38130E-07  4761   0.658E-03
   1 F= -.36764756E+03 E0= -.36764756E+03  d E =0.000000E+00
  in kB      -3.53208    -3.53208    -3.62920    -0.16346     0.00000     0.00000
  largest force 4.6 meV/Å
```

For ε₃ = −1%, ε₆ = −1.5%, the points were:

```
point 1
DAV:  72    -0.367634242743E+03    0.33691E-06   -0.34253E-06  5481   0.134E-02
   1 F= -.36763424E+03 E0= -.36763424E+03  d E =0.000000E+00
  in kB       1.09858     1.09858     2.98231     0.64550     0.00000     0.00000
  largest force 93.1 meV/Å
point 2
DAV:  14    -0.367641114561E+03   -0.16053E-06   -0.95961E-06  8082   0.234E-02
   1 F= -.36764111E+03 E0= -.36764111E+03  d E =0.000000E+00
  in kB      -2.07033    -2.07033    -0.88431     0.34592     0.00000     0.00000
  largest force 35.1 meV/Å
point 3
DAV:  16    -0.367642387691E+03   -0.82390E-06   -0.27981E-06  6021   0.159E-02
   1 F= -.36764239E+03 E0= -.36764239E+03  d E =0.000000E+00
  in kB      -1.66302    -1.66302    -0.23112     0.38456     0.00000     0.00000
  largest force 10.1 meV/Å
point 4
DAV:  12    -0.367642503666E+03   -0.24522E-06   -0.41962E-06  5931   0.146E-02
   1 F= -.36764250E+03 E0= -.36764250E+03  d E =0.000000E+00
  in kB      -1.61841    -1.61841    -0.18391     0.37887     0.00000     0.00000
  largest force 3.3 meV/Å
point 5
DAV:  14    -0.367642472313E+03   -0.53504E-07   -0.48734E-07  4293   0.103E-02
   1 F= -.36764247E+03 E0= -.36764247E+03  d E =0.000000E+00
  in kB      -1.62111    -1.62111    -0.16152     0.37051     0.00000     0.00000
  largest force 8.2 meV/Å
point 6
DAV:  14    -0.367642501488E+03    0.10787E-07   -0.35359E-07  4644   0.756E-03
   1 F= -.36764250E+03 E0= -.36764250E+03  d E =0.000000E+00
  in kB      -1.63338    -1.63338    -0.18641     0.36497     0.00000     0.00000
  largest force 3.0 meV/Å
point 7
DAV:  14    -0.367642496285E+03   -0.93751E-08   -0.25074E-07  4239   0.769E-03
   1 F= -.36764250E+03 E0= -.36764250E+03  d E =0.000000E+00
  in kB      -1.61356    -1.61356    -0.14989     0.36736     0.00000     0.00000
  largest force 3.5 meV/Å
point 8
DAV:  14    -0.367642499722E+03   -0.63555E-08   -0.13607E-07  4320   0.513E-03
   1 F= -.36764250E+03 E0= -.36764250E+03  d E =0.000000E+00
  in kB      -1.60524    -1.60524    -0.14002     0.36728     0.00000     0.00000
  largest force 2.6 meV/Å
point 9
DAV:  14    -0.367642511103E+03   -0.21149E-06   -0.43835E-06  6534   0.124E-02
   1 F= -.36764251E+03 E0= -.36764251E+03  d E =0.000000E+00
  in kB      -1.61385    -1.61385    -0.20475     0.37171     0.00000     0.00000
  largest force 10.3 meV/Å
point 10
DAV:  14    -0.367642527742E+03   -0.32887E-08   -0.33938E-07  4239   0.946E-03
   1 F= -.36764253E+03 E0= -.36764253E+03  d E =0.000000E+00
  in kB      -1.60849    -1.60849    -0.16671     0.36625     0.00000     0.00000
  largest force 4.1 meV/Å
point 11
DAV:  14    -0.367642527816E+03   -0.26070E-07   -0.51682E-08  4347   0.274E-03
   1 F= -.36764253E+03 E0= -.36764253E+03  d E =0.000000E+00
  in kB      -1.61673    -1.61673    -0.17569     0.36571     0.00000     0.00000
  largest force 1.6 meV/Å
```

Less the offset, the relaxed stress is 0.081 0.081 0.091 0.000 0.000 0.016 GPa, and the opposite strain's -0.116 -0.116 -0.260 0.000 0.000 -0.037. Half their difference is 0.099 0.099 0.175 0.000 0.000 0.026 GPa. Doubled, that is 0.197 0.197 0.351 0.000 0.000 0.053 GPa, against the whole strain's 0.215 0.215 0.310 0.000 0.000 0.195. The difference has a part of 0.0018 GPa that is common to the three normal stresses, and at most 0.1420 GPa besides. The first is read as noise in the pressure, which any strain would have, and over a normal strain of 2% it is 0.09 GPa in a constant. The second holds noise as well as any curvature, and over the whole strain's smallest component, 2%, it is 7.10 GPa.

### The tensor

A least-squares fit of a tensor with the crystal's symmetry to all these stresses has 2 to spare. It leaves at most 0.85 GPa unexplained in a constant, and a standard deviation of 0.74 GPa. With the atoms relaxed it is, in GPa:

```
    56.7     12.0     10.3      0.0      0.0      0.0
    12.0     56.7     10.3      0.0      0.0      0.0
    10.3     10.3     15.5      0.0      0.0      0.0
     0.0      0.0      0.0      2.6      0.0      0.0
     0.0      0.0      0.0      0.0      2.6      0.0
     0.0      0.0      0.0      0.0      0.0      6.5
```

With the atoms clamped it is:

```
    88.0     22.0     35.3      0.0      0.0      0.0
    22.0     88.0     35.3      0.0      0.0      0.0
    35.3     35.3     50.6      0.0      0.0      0.0
     0.0      0.0      0.0     31.5      0.0      0.0
     0.0      0.0      0.0      0.0     31.5      0.0
     0.0      0.0      0.0      0.0      0.0      6.2
```

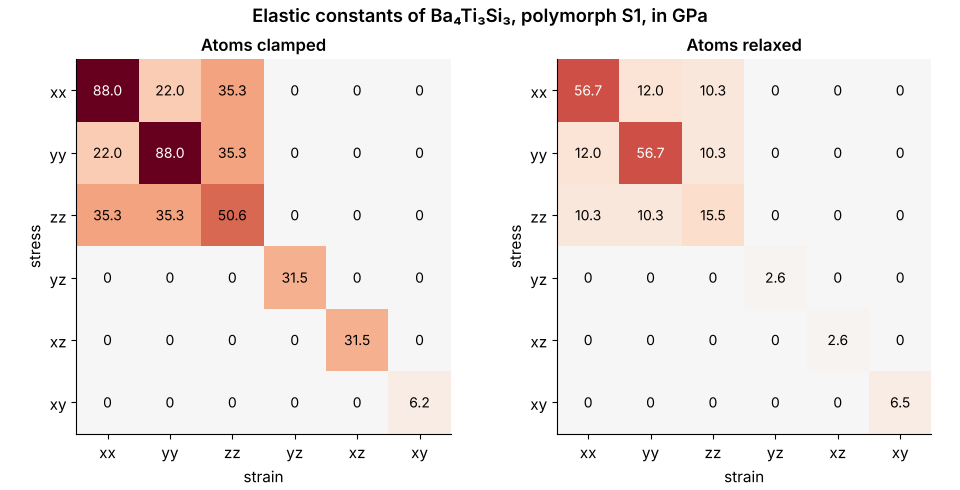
The elastic constants of polymorph S1 in GPa, with the atoms carried along by the strain (left) and after they relax (right). Relaxation can only lower a diagonal constant, yet one is 4% higher after it, so the clamped constants are unreliable.

The error bar of a constant is taken as the root of the summed squares of the fit's scatter and the change with the size of the strain, which is √(0.74² + 7.10²) = 7.14 GPa. A constant with an index of 1, 2 or 3 also has the noise in the pressure, which makes √(7.14² + 0.09²) = 7.14 GPa. It covers those alone, as far as the runs here test them. It leaves out the k-mesh, which wasn't tested, the cutoff, the Fourier grids, the limit on forces, the stress left in the unstrained cell, the functional's error and the effect of temperature.

A crystal is mechanically stable if every strain costs energy, which needs all six eigenvalues to be positive in Kelvin's form, where each shear's row and column is multiplied by √2. They are 5.2, 5.2, 11.8, 13.0, 44.7 and 72.4 GPa. Its mechanical stability is undecided. The tensor's least eigenvalue is 5.2 GPa, for a strain in the proportions ε₄ = 1, and 473 of 1,000 tensors drawn at random, with the error bars as standard deviations, are stable, where 84% would count as stable. No moduli are given. This tests uniform strains only. The atoms relax within each strained cell's own size and symmetry, so an unstable vibration need not show.

A strain moves atoms by up to 0.15 Å, and one pair of cells lies 0.29 meV per atom below what a linear response would give, so the softer constants may depend on the strain's size.

One diagonal constant is 4% higher with the atoms relaxed than clamped, which relaxation can't do. The clamped constants come from first points that weren't repeated, and are unreliable.

### How far to trust it

These are the constants of a perfect crystal at 0 K without vibrations. Warming usually softens a crystal, and pores soften a polycrystal much more. No error bar here covers the functional's own error.

## Compression and biaxial strain of Ba4Ti3Si3, polymorph S1

The elastic constants hold for small strains. These calculations go further, to see how the crystal stiffens under pressure, which of its bonds give way, and what it would cost to hold it to a substrate.

The runs' final points are from VASP's build patched-r9.

These runs have no spin, though the magnetic study finds moments in this polymorph. The error bars leave that out.

### The set-up

The settings and the unstrained structure are those of the elastic constants: VASP with plane waves up to 600 eV and r²SCAN+rVV10, in a cell of 20 atoms with a 10×10×1 k-mesh. In this calculation the cell at rest has no gap, so every cell's levels are filled by linear tetrahedra, whether or not its distortion opens one. There is no spin polarisation or spin–orbit coupling. Normal stresses first have the finite basis's offset taken off, which the strained cells put at 0.275 GPa, with tension positive, times the unstrained volume over the cell's own. The unstrained cell keeps a stress of -0.045 -0.045 -0.046 0.000 0.000 0.000 GPa, with tension positive and in the order xx, yy, zz, yz, xz, xy. All pressures, stresses and energies here are counted from the unstrained cell's. A relaxation starts from a guess in the open learned potential PET-OMat, as far as that stays near the start, and DFT takes it to forces under 10 meV/Å, or 20 after eight points. One that doesn't get there may end by repeating its best geometry. For each point the listings have VASP's last cycle, its energy in eV and its stress, and then the largest force. The stress is in kbar, in the order xx, yy, zz, xy, yz, zx, and is positive in compression, so a tenth of the mean of the first three is a pressure in GPa. The unstrained cell's last point was:

```
DAV:   7    -0.367647013049E+03   -0.24442E-06   -0.18193E-06  4395   0.793E-03
   1 F= -.36764701E+03 E0= -.36764701E+03  d E =0.000000E+00
  in kB      -2.29477    -2.29477    -2.28507     0.00000     0.00000    -0.00000
```

The last point's cell, and its atoms' positions in Å and forces in eV/Å, follow. The atoms are in the order 6 Si, 6 Ti and 8 Ba.

(This output is printed above, under “Elastic constants of Ba4Ti3Si3, polymorph S1”.)

### Under pressure

At each pressure the cell and the atoms relax to the least enthalpy, E + PV. The cell keeps its atoms and whatever symmetry it has, so a transition that needs a larger or less symmetric one would not show. Space groups are those found within 0.01 Å.

At a target of -0.50 GPa the points were:

```
point 1
DAV:  14    -0.367647013013E+03   -0.60427E-08   -0.16143E-07  3465   0.519E-03
   1 F= -.36764701E+03 E0= -.36764701E+03  d E =0.000000E+00
  in kB      -2.28482    -2.28482    -2.26883     0.00000     0.00000     0.00000
  largest force 1.2 meV/Å
point 2
DAV:  23    -0.367623717326E+03    0.90324E-07   -0.62690E-06  4365   0.603E-03
   1 F= -.36762372E+03 E0= -.36762372E+03  d E =0.000000E+00
  in kB      -7.33474    -7.33474    -6.29649     0.00000     0.00000     0.00000
  largest force 29.0 meV/Å
point 3
DAV:  14    -0.367620201593E+03    0.64526E-06   -0.56856E-07  3465   0.341E-03
   1 F= -.36762020E+03 E0= -.36762020E+03  d E =0.000000E+00
  in kB      -7.41320    -7.41320    -7.47870     0.00000     0.00000     0.00000
  largest force 13.2 meV/Å
point 4
DAV:  25    -0.367617206092E+03    0.33270E-06   -0.37149E-06  3600   0.763E-03
   1 F= -.36761721E+03 E0= -.36761721E+03  d E =0.000000E+00
  in kB      -7.35926    -7.35926    -7.22830     0.00000     0.00000     0.00000
  largest force 18.2 meV/Å
point 5
DAV:  24    -0.367615610265E+03    0.66821E-06   -0.16401E-06  4380   0.896E-03
   1 F= -.36761561E+03 E0= -.36761561E+03  d E =0.000000E+00
  in kB      -6.56844    -6.56844    -5.66522     0.00000     0.00000     0.00000
  largest force 29.5 meV/Å
point 6
DAV:  20    -0.367588622275E+03   -0.53847E-06   -0.43741E-06  6360   0.127E-02
   1 F= -.36758862E+03 E0= -.36758862E+03  d E =0.000000E+00
  in kB      -5.96956    -5.96956    -8.86094     0.00000     0.00000     0.00000
  largest force 36.5 meV/Å
point 7
DAV:  21    -0.367608491104E+03   -0.45968E-06   -0.93676E-07  4350   0.898E-03
   1 F= -.36760849E+03 E0= -.36760849E+03  d E =0.000000E+00
  in kB      -7.38767    -7.38767    -6.99143     0.00000     0.00000     0.00000
  largest force 8.2 meV/Å
point 8
DAV:  19    -0.367605115544E+03   -0.66576E-06   -0.11268E-07  3465   0.461E-03
   1 F= -.36760512E+03 E0= -.36760512E+03  d E =0.000000E+00
  in kB      -6.43026    -6.43026    -6.16797     0.00000     0.00000     0.00000
  largest force 7.1 meV/Å
point 9
DAV:  19    -0.367582475075E+03    0.25019E-06   -0.24654E-06  4605   0.109E-02
   1 F= -.36758248E+03 E0= -.36758248E+03  d E =0.000000E+00
  in kB      -6.34790    -6.34790    -8.76892     0.00000     0.00000     0.00000
  largest force 40.9 meV/Å
point 10
DAV:  22    -0.367600719278E+03   -0.12005E-06   -0.20533E-06  4335   0.115E-02
   1 F= -.36760072E+03 E0= -.36760072E+03  d E =0.000000E+00
  in kB      -7.17711    -7.17711    -7.68050     0.00000     0.00000     0.00000
  largest force 14.6 meV/Å
point 11
DAV:  13    -0.367602271398E+03   -0.70846E-06   -0.58365E-06  5835   0.147E-02
   1 F= -.36760227E+03 E0= -.36760227E+03  d E =0.000000E+00
  in kB      -7.12915    -7.12915    -7.40983     0.00000     0.00000    -0.00000
  largest force 7.0 meV/Å
```

The last point's cell, positions and forces are:

```
  volume of cell :      721.27
      direct lattice vectors                 reciprocal lattice vectors
     4.288010003  0.000000000  0.000000000     0.233208411  0.000000000  0.000000000
     0.000000000  4.288010003  0.000000000     0.000000000  0.233208411  0.000000000
     0.000000000  0.000000000 39.227181589     0.000000000  0.000000000  0.025492527

 POSITION                                       TOTAL-FORCE (eV/Angst)
 -----------------------------------------------------------------------------------
      2.14401      0.00000     10.47922        -0.000000     -0.000000     -0.006750
      2.14401      0.00000     31.61614        -0.000000      0.000000     -0.001994
      0.00000      2.14401      7.61104         0.000000     -0.000000      0.001994
      0.00000      2.14401     28.74796        -0.000000     -0.000000      0.006750
      2.14401      0.00000     21.04733        -0.000000     -0.000000     -0.006976
      0.00000      2.14401     18.17985        -0.000000     -0.000000      0.006976
      2.14401      2.14401     19.61359        -0.000000     -0.000000      0.000000
      0.00000      0.00000     19.61359         0.000000      0.000000     -0.000000
      0.00000      0.00000      9.04487         0.000000      0.000000      0.003060
      0.00000      0.00000     30.18231         0.000000     -0.000000     -0.003060
      2.14401      2.14401     30.18231         0.000000     -0.000000     -0.003060
      2.14401      2.14401      9.04487        -0.000000      0.000000      0.003060
      2.14401      0.00000     37.36106         0.000000     -0.000000     -0.000796
      2.14401      0.00000     16.50635         0.000000     -0.000000     -0.004863
      2.14401      0.00000     27.07448        -0.000000      0.000000     -0.001018
      2.14401      0.00000      5.91909         0.000000      0.000000     -0.004377
      0.00000      2.14401     22.72083        -0.000000      0.000000      0.004863
      0.00000      2.14401      1.86612        -0.000000     -0.000000      0.000796
      0.00000      2.14401     33.30809        -0.000000     -0.000000      0.004377
      0.00000      2.14401     12.15270         0.000000     -0.000000      0.001018
 -----------------------------------------------------------------------------------
    total drift:                                0.000000      0.000000      0.000000
```

At a target of 0.50 GPa the points were:

```
point 1
DAV:  38    -0.367492745230E+03    0.67026E-07   -0.16702E-06  4680   0.940E-03
   1 F= -.36749275E+03 E0= -.36749275E+03  d E =0.000000E+00
  in kB       3.91302     3.91302     7.50355     0.00000     0.00000    -0.00000
  largest force 183.5 meV/Å
point 2
DAV:  19    -0.367529886346E+03    0.48223E-06   -0.21695E-06  5640   0.108E-02
   1 F= -.36752989E+03 E0= -.36752989E+03  d E =0.000000E+00
  in kB       2.54189     2.54189     3.18874     0.00000     0.00000    -0.00000
  largest force 178.8 meV/Å
point 3
DAV:  35    -0.367529882569E+03   -0.55163E-05   -0.18019E-05  4530   0.290E-02
   1 F= -.36752988E+03 E0= -.36752988E+03  d E =0.000000E+00
  in kB       2.35526     2.35526     2.93168     0.00000     0.00000     0.00000
  largest force 176.7 meV/Å
point 4
DAV:  19    -0.367609333774E+03    0.89329E-06   -0.81651E-06  6030   0.128E-02
   1 F= -.36760933E+03 E0= -.36760933E+03  d E =0.000000E+00
  in kB       2.30084     2.30084     3.86510     0.00000     0.00000    -0.00000
  largest force 112.7 meV/Å
point 5
DAV:  20    -0.367618327644E+03   -0.61942E-06   -0.32699E-06  5100   0.130E-02
   1 F= -.36761833E+03 E0= -.36761833E+03  d E =0.000000E+00
  in kB       2.47590     2.47590     2.06804     0.00000     0.00000    -0.00000
  largest force 19.7 meV/Å
point 6
DAV:  19    -0.367611468497E+03   -0.34684E-06   -0.12141E-06  4695   0.115E-02
   1 F= -.36761147E+03 E0= -.36761147E+03  d E =0.000000E+00
  in kB       2.74963     2.74963     2.89492     0.00000     0.00000     0.00000
  largest force 14.6 meV/Å
point 7
DAV:  20    -0.367611077581E+03   -0.60478E-06   -0.68941E-07  3825   0.109E-02
   1 F= -.36761108E+03 E0= -.36761108E+03  d E =0.000000E+00
  in kB       2.71387     2.71387     2.81013     0.00000     0.00000     0.00000
  largest force 7.7 meV/Å
```

The last point's cell, positions and forces are:

```
  volume of cell :      667.51
      direct lattice vectors                 reciprocal lattice vectors
     4.259543477  0.000000000  0.000000000     0.234766943  0.000000000  0.000000000
     0.000000000  4.259543477  0.000000000     0.000000000  0.234766943  0.000000000
     0.000000000  0.000000000 36.790024342     0.000000000  0.000000000  0.027181281

 POSITION                                       TOTAL-FORCE (eV/Angst)
 -----------------------------------------------------------------------------------
      2.12977      0.00000      9.57943         0.000000      0.000000      0.007704
      2.12977      0.00000     30.11026         0.000000      0.000000      0.004828
      0.00000      2.12977      6.67976         0.000000      0.000000     -0.004828
      0.00000      2.12977     27.21059         0.000000     -0.000000     -0.007704
      2.12977      0.00000     19.83718         0.000000      0.000000      0.006278
      0.00000      2.12977     16.95284        -0.000000      0.000000     -0.006278
      2.12977      2.12977     18.39501        -0.000000      0.000000      0.000000
      0.00000      0.00000     18.39501         0.000000      0.000000      0.000000
      0.00000      0.00000      8.13571         0.000000      0.000000     -0.002946
      0.00000      0.00000     28.65431        -0.000000      0.000000      0.002946
      2.12977      2.12977     28.65431        -0.000000      0.000000      0.002946
      2.12977      2.12977      8.13571        -0.000000     -0.000000     -0.002946
      2.12977      0.00000     35.16638         0.000000     -0.000000      0.001516
      2.12977      0.00000     15.29642        -0.000000      0.000000      0.007100
      2.12977      0.00000     25.55538         0.000000      0.000000      0.001505
      2.12977      0.00000      5.09411         0.000000      0.000000      0.005798
      0.00000      2.12977     21.49360         0.000000      0.000000     -0.007100
      0.00000      2.12977      1.62365        -0.000000     -0.000000     -0.001516
      0.00000      2.12977     31.69591         0.000000     -0.000000     -0.005798
      0.00000      2.12977     11.23465         0.000000     -0.000000     -0.001505
 -----------------------------------------------------------------------------------
    total drift:                                0.000000     -0.000000      0.000000
```

At a target of 1.00 GPa the points were:

```
point 1
DAV:  77    -0.367358527559E+03    0.40982E-06   -0.90600E-06  5985   0.140E-02
   1 F= -.36735853E+03 E0= -.36735853E+03  d E =0.000000E+00
  in kB       8.87497     8.87497    12.39572     0.00000     0.00000    -0.00000
  largest force 181.0 meV/Å
point 2
DAV:  23    -0.367465229444E+03    0.94275E-06   -0.43578E-07  4245   0.680E-03
   1 F= -.36746523E+03 E0= -.36746523E+03  d E =0.000000E+00
  in kB       7.35809     7.35809    10.25127     0.00000     0.00000     0.00000
  largest force 78.5 meV/Å
point 3
DAV:  20    -0.367530194323E+03   -0.95624E-06   -0.70690E-06  4755   0.109E-02
   1 F= -.36753019E+03 E0= -.36753019E+03  d E =0.000000E+00
  in kB       7.73804     7.73804     7.02423     0.00000     0.00000     0.00000
  largest force 39.6 meV/Å
point 4
DAV:  19    -0.367538843232E+03    0.31494E-06   -0.20793E-06  3690   0.570E-03
   1 F= -.36753884E+03 E0= -.36753884E+03  d E =0.000000E+00
  in kB       7.50279     7.50279     7.56575     0.00000     0.00000     0.00000
  largest force 30.7 meV/Å
point 5
DAV:  14    -0.367521386553E+03    0.22488E-06   -0.56817E-07  3555   0.634E-03
   1 F= -.36752139E+03 E0= -.36752139E+03  d E =0.000000E+00
  in kB       7.50035     7.50035     7.16763     0.00000     0.00000     0.00000
  largest force 16.5 meV/Å
point 6
DAV:  18    -0.367515429220E+03   -0.88730E-07   -0.38096E-06  4710   0.101E-02
   1 F= -.36751543E+03 E0= -.36751543E+03  d E =0.000000E+00
  in kB       7.56706     7.56706     7.62500     0.00000     0.00000    -0.00000
  largest force 2.7 meV/Å
```

The last point's cell, positions and forces are:

```
  volume of cell :      648.45
      direct lattice vectors                 reciprocal lattice vectors
     4.243656931  0.000000000  0.000000000     0.235645816  0.000000000  0.000000000
     0.000000000  4.243656931  0.000000000     0.000000000  0.235645816  0.000000000
     0.000000000  0.000000000 36.007583066     0.000000000  0.000000000  0.027771928

 POSITION                                       TOTAL-FORCE (eV/Angst)
 -----------------------------------------------------------------------------------
      2.12183      0.00000      9.32909        -0.000000      0.000000      0.002183
      2.12183      0.00000     29.60660        -0.000000      0.000000      0.001382
      0.00000      2.12183      6.40098         0.000000      0.000000     -0.001382
      0.00000      2.12183     26.67849         0.000000     -0.000000     -0.002183
      2.12183      0.00000     19.45581        -0.000000      0.000000      0.002666
      0.00000      2.12183     16.55177         0.000000      0.000000     -0.002666
      2.12183      2.12183     18.00379        -0.000000      0.000000     -0.000000
      0.00000      0.00000     18.00379         0.000000     -0.000000     -0.000000
      0.00000      0.00000      7.87480         0.000000     -0.000000     -0.001335
      0.00000      0.00000     28.13278        -0.000000      0.000000      0.001335
      2.12183      2.12183     28.13278         0.000000     -0.000000      0.001335
      2.12183      2.12183      7.87480         0.000000      0.000000     -0.001335
      2.12183      0.00000     34.45439        -0.000000     -0.000000      0.000284
      2.12183      0.00000     14.90999         0.000000      0.000000      0.002254
      2.12183      0.00000     25.04222        -0.000000      0.000000      0.001970
      2.12183      0.00000      4.85339        -0.000000      0.000000      0.001570
      0.00000      2.12183     21.09759         0.000000      0.000000     -0.002254
      0.00000      2.12183      1.55319        -0.000000      0.000000     -0.000284
      0.00000      2.12183     31.15420         0.000000     -0.000000     -0.001570
      0.00000      2.12183     10.96536         0.000000     -0.000000     -0.001970
 -----------------------------------------------------------------------------------
    total drift:                                0.000000      0.000000      0.000000
```

At a target of 1.50 GPa the points were:

```
point 1
DAV:  81    -0.367154765619E+03    0.60031E-06   -0.25821E-06  4590   0.885E-03
   1 F= -.36715477E+03 E0= -.36715477E+03  d E =0.000000E+00
  in kB      13.83789    13.83789    14.53772     0.00000     0.00000    -0.00000
  largest force 289.9 meV/Å
point 2
DAV:  26    -0.367150666254E+03   -0.46161E-06   -0.27036E-06  3780   0.104E-02
   1 F= -.36715067E+03 E0= -.36715067E+03  d E =0.000000E+00
  in kB      13.32660    13.32660    11.21672     0.00000     0.00000     0.00000
  largest force 77.0 meV/Å
point 3
DAV:  20    -0.367132308778E+03    0.90851E-06   -0.19268E-06  4665   0.100E-02
   1 F= -.36713231E+03 E0= -.36713231E+03  d E =0.000000E+00
  in kB      11.42174    11.42174     5.88617     0.00000     0.00000     0.00000
  largest force 71.0 meV/Å
point 4
DAV:  18    -0.367106740217E+03    0.14102E-06   -0.58554E-07  4470   0.929E-03
   1 F= -.36710674E+03 E0= -.36710674E+03  d E =0.000000E+00
  in kB      11.92677    11.92677     5.87082     0.00000     0.00000     0.00000
  largest force 157.4 meV/Å
point 5
DAV:  17    -0.367075393096E+03   -0.50267E-06   -0.38199E-06  5505   0.116E-02
   1 F= -.36707539E+03 E0= -.36707539E+03  d E =0.000000E+00
  in kB      14.44080    14.44080     7.61750     0.00000     0.00000    -0.00000
  largest force 216.3 meV/Å
point 6
DAV:  21    -0.367038190667E+03    0.20461E-06   -0.41436E-07  4065   0.649E-03
   1 F= -.36703819E+03 E0= -.36703819E+03  d E =0.000000E+00
  in kB      17.85787    17.85787    11.05912     0.00000     0.00000     0.00000
  largest force 180.7 meV/Å
point 7
DAV:  18    -0.367018951300E+03   -0.75237E-07   -0.17422E-06  4770   0.106E-02
   1 F= -.36701895E+03 E0= -.36701895E+03  d E =0.000000E+00
  in kB      19.19770    19.19770    11.51012     0.00000     0.00000    -0.00000
  largest force 245.3 meV/Å
point 8
DAV:  16    -0.367054165968E+03   -0.34765E-07   -0.26469E-06  5220   0.104E-02
   1 F= -.36705417E+03 E0= -.36705417E+03  d E =0.000000E+00
  in kB      13.13161    13.13161     7.96954     0.00000     0.00000     0.00000
  largest force 224.7 meV/Å
point 9
DAV:  16    -0.367024890533E+03    0.57475E-06   -0.44975E-06  5400   0.104E-02
   1 F= -.36702489E+03 E0= -.36702489E+03  d E =0.000000E+00
  in kB      15.37123    15.37123    12.08794     0.00000     0.00000     0.00000
  largest force 186.7 meV/Å
point 10
DAV:  17    -0.367010092530E+03   -0.47393E-06   -0.37181E-06  5595   0.121E-02
   1 F= -.36701009E+03 E0= -.36701009E+03  d E =0.000000E+00
  in kB      12.82614    12.82614     7.54576     0.00000     0.00000     0.00000
  largest force 82.8 meV/Å
point 11
DAV:  15    -0.366987789316E+03   -0.21631E-06   -0.14090E-06  5205   0.108E-02
   1 F= -.36698779E+03 E0= -.36698779E+03  d E =0.000000E+00
  in kB      13.04249    13.04249    11.97784     0.00000     0.00000     0.00000
  largest force 69.5 meV/Å
point 12
DAV:  14    -0.367004320454E+03   -0.97198E-06   -0.46514E-06  5670   0.147E-02
   1 F= -.36700432E+03 E0= -.36700432E+03  d E =0.000000E+00
  in kB      12.28565    12.28565    10.23122     0.00000     0.00000    -0.00000
  largest force 28.9 meV/Å
point 13
DAV:  15    -0.367010104465E+03   -0.25006E-06   -0.19592E-06  5235   0.125E-02
   1 F= -.36701010E+03 E0= -.36701010E+03  d E =0.000000E+00
  in kB      12.59411    12.59411     8.61272     0.00000     0.00000     0.00000
  largest force 139.5 meV/Å
point 14
DAV:  15    -0.367068695200E+03   -0.19428E-06   -0.98919E-07  4905   0.103E-02
   1 F= -.36706870E+03 E0= -.36706870E+03  d E =0.000000E+00
  in kB      13.31761    13.31761     4.57300     0.00000     0.00000     0.00000
  largest force 150.5 meV/Å
point 15
DAV:  13    -0.367107412689E+03   -0.59318E-06   -0.24928E-06  5340   0.105E-02
   1 F= -.36710741E+03 E0= -.36710741E+03  d E =0.000000E+00
  in kB      13.63576    13.63576     6.02935     0.00000     0.00000    -0.00000
  largest force 149.8 meV/Å
point 16
DAV:  13    -0.367125162550E+03   -0.56338E-06   -0.34478E-06  5385   0.108E-02
   1 F= -.36712516E+03 E0= -.36712516E+03  d E =0.000000E+00
  in kB      16.33676    16.33676     8.25478     0.00000     0.00000    -0.00000
  largest force 144.0 meV/Å
point 17
DAV:  15    -0.367177877739E+03    0.10109E-06   -0.10721E-06  4590   0.116E-02
   1 F= -.36717788E+03 E0= -.36717788E+03  d E =0.000000E+00
  in kB      16.85396    16.85396     9.57227     0.00000     0.00000     0.00000
  largest force 123.4 meV/Å
point 18
DAV:  14    -0.367270713536E+03   -0.88429E-06   -0.11531E-06  5115   0.108E-02
   1 F= -.36727071E+03 E0= -.36727071E+03  d E =0.000000E+00
  in kB      14.36713    14.36713    11.69379     0.00000     0.00000     0.00000
  largest force 142.0 meV/Å
point 19
DAV:  13    -0.367213848935E+03    0.24476E-06   -0.53669E-06  5415   0.151E-02
   1 F= -.36721385E+03 E0= -.36721385E+03  d E =0.000000E+00
  in kB      10.62989    10.62989    21.02702     0.00000     0.00000     0.00000
  largest force 212.3 meV/Å
point 20
DAV:  14    -0.367306051573E+03   -0.70387E-06   -0.15740E-06  5070   0.132E-02
   1 F= -.36730605E+03 E0= -.36730605E+03  d E =0.000000E+00
  in kB      10.70886    10.70886    11.78689     0.00000     0.00000    -0.00000
  largest force 60.6 meV/Å
point 21
DAV:  12    -0.367299699957E+03   -0.67525E-07   -0.51045E-07  4200   0.963E-03
   1 F= -.36729970E+03 E0= -.36729970E+03  d E =0.000000E+00
  in kB      11.27515    11.27515    12.21974     0.00000     0.00000     0.00000
  largest force 43.7 meV/Å
point 22
DAV:   9    -0.367300464394E+03    0.11970E-06   -0.27444E-06  5460   0.108E-02
   1 F= -.36730046E+03 E0= -.36730046E+03  d E =0.000000E+00
  in kB      11.88730    11.88730    12.23309     0.00000     0.00000    -0.00000
  largest force 19.1 meV/Å
```

The last point's cell, positions and forces are:

```
  volume of cell :      551.83
      direct lattice vectors                 reciprocal lattice vectors
     4.617225268  0.000000000  0.000000000     0.216580293  0.000000000  0.000000000
     0.000000000  4.617225268  0.000000000     0.000000000  0.216580293  0.000000000
     0.000000000  0.000000000 25.884717339     0.000000000  0.000000000  0.038632834

 POSITION                                       TOTAL-FORCE (eV/Angst)
 -----------------------------------------------------------------------------------
      2.30861      0.00000      7.04432         0.000000     -0.000000     -0.009705
      2.30861      0.00000     21.13047        -0.000000     -0.000000     -0.019070
      0.00000      2.30861      4.75425         0.000000     -0.000000      0.019070
      0.00000      2.30861     18.84040         0.000000     -0.000000      0.009705
      2.30861      0.00000     14.05366         0.000000     -0.000000      0.004181
      0.00000      2.30861     11.83106         0.000000     -0.000000     -0.004181
      2.30861      2.30861     12.94236        -0.000000     -0.000000      0.000000
      0.00000      0.00000     12.94236         0.000000      0.000000     -0.000000
      0.00000      0.00000      5.91371        -0.000000      0.000000     -0.005272
      0.00000      0.00000     19.97101        -0.000000     -0.000000      0.005272
      2.30861      2.30861     19.97101        -0.000000      0.000000      0.005272
      2.30861      2.30861      5.91371         0.000000      0.000000     -0.005272
      2.30861      0.00000     24.53210         0.000000     -0.000000      0.001382
      2.30861      0.00000     10.43510         0.000000      0.000000     -0.003353
      2.30861      0.00000     17.44171        -0.000000     -0.000000     -0.010782
      2.30861      0.00000      3.45983         0.000000      0.000000     -0.001885
      0.00000      2.30861     15.44961        -0.000000     -0.000000      0.003353
      0.00000      2.30861      1.35262        -0.000000      0.000000     -0.001382
      0.00000      2.30861     22.42489        -0.000000     -0.000000      0.001885
      0.00000      2.30861      8.44301         0.000000     -0.000000      0.010782
 -----------------------------------------------------------------------------------
    total drift:                                0.000000     -0.000000      0.000000
```

At a target of 3.00 GPa the points were:

```
point 1
DAV:  88    -0.366855924438E+03    0.52408E-06   -0.37998E-06  6525   0.124E-02
   1 F= -.36685592E+03 E0= -.36685592E+03  d E =0.000000E+00
  in kB      26.12815    26.12815    20.17995     0.00000     0.00000     0.00000
  largest force 344.8 meV/Å
point 2
DAV:  16    -0.366761628530E+03   -0.32401E-06   -0.25165E-06  5265   0.117E-02
   1 F= -.36676163E+03 E0= -.36676163E+03  d E =0.000000E+00
  in kB      27.40033    27.40033    23.23923     0.00000     0.00000     0.00000
  largest force 123.4 meV/Å
point 3
DAV:  14    -0.366670849429E+03    0.70160E-06   -0.94487E-06  6330   0.157E-02
   1 F= -.36667085E+03 E0= -.36667085E+03  d E =0.000000E+00
  in kB      28.55463    28.55463    24.85944     0.00000     0.00000    -0.00000
  largest force 69.9 meV/Å
point 4
DAV:  15    -0.366635158636E+03    0.90742E-07   -0.10274E-06  4875   0.124E-02
   1 F= -.36663516E+03 E0= -.36663516E+03  d E =0.000000E+00
  in kB      28.41969    28.41969    27.35106     0.00000     0.00000    -0.00000
  largest force 59.7 meV/Å
point 5
DAV:  16    -0.366628528045E+03   -0.11807E-06   -0.69645E-06  5400   0.872E-03
   1 F= -.36662853E+03 E0= -.36662853E+03  d E =0.000000E+00
  in kB      27.13597    27.13597    26.95043     0.00000     0.00000     0.00000
  largest force 81.0 meV/Å
point 6
DAV:  12    -0.366664814649E+03    0.34224E-06   -0.40888E-06  6540   0.155E-02
   1 F= -.36666481E+03 E0= -.36666481E+03  d E =0.000000E+00
  in kB      26.80873    26.80873    26.14461     0.00000     0.00000     0.00000
  largest force 31.4 meV/Å
point 7
DAV:  12    -0.366667976075E+03   -0.51950E-06   -0.12769E-06  4065   0.110E-02
   1 F= -.36666798E+03 E0= -.36666798E+03  d E =0.000000E+00
  in kB      27.99232    27.99232    24.79622     0.00000     0.00000    -0.00000
  largest force 39.8 meV/Å
point 8
DAV:  16    -0.366690968851E+03   -0.95824E-08   -0.10304E-06  4500   0.113E-02
   1 F= -.36669097E+03 E0= -.36669097E+03  d E =0.000000E+00
  in kB      31.07399    31.07399    27.41931     0.00000     0.00000     0.00000
  largest force 267.1 meV/Å
point 9
DAV:  13    -0.366714778358E+03   -0.29752E-06   -0.80080E-07  4440   0.126E-02
   1 F= -.36671478E+03 E0= -.36671478E+03  d E =0.000000E+00
  in kB      30.02041    30.02041    25.55775     0.00000     0.00000     0.00000
  largest force 164.8 meV/Å
point 10
DAV:  13    -0.366756256470E+03   -0.78500E-07   -0.23996E-06  4920   0.103E-02
   1 F= -.36675626E+03 E0= -.36675626E+03  d E =0.000000E+00
  in kB      28.86169    28.86169    24.53783     0.00000     0.00000    -0.00000
  largest force 136.5 meV/Å
point 11
DAV:  14    -0.366834249505E+03   -0.13338E-06   -0.41835E-06  5145   0.999E-03
   1 F= -.36683425E+03 E0= -.36683425E+03  d E =0.000000E+00
  in kB      26.76390    26.76390    24.54826     0.00000     0.00000     0.00000
  largest force 78.0 meV/Å
point 12
DAV:  15    -0.366920461900E+03   -0.40351E-06   -0.30723E-06  5625   0.136E-02
   1 F= -.36692046E+03 E0= -.36692046E+03  d E =0.000000E+00
  in kB      26.85646    26.85646    23.11029     0.00000     0.00000     0.00000
  largest force 151.8 meV/Å
point 13
DAV:  13    -0.366990234837E+03   -0.61728E-06   -0.34653E-06  5685   0.141E-02
   1 F= -.36699023E+03 E0= -.36699023E+03  d E =0.000000E+00
  in kB      26.84369    26.84369    24.54805     0.00000     0.00000     0.00000
  largest force 109.3 meV/Å
point 14
DAV:  13    -0.367001823404E+03   -0.95623E-06   -0.19082E-06  5250   0.108E-02
   1 F= -.36700182E+03 E0= -.36700182E+03  d E =0.000000E+00
  in kB      26.38126    26.38126    31.90169     0.00000     0.00000    -0.00000
  largest force 120.7 meV/Å
point 15
DAV:  13    -0.367004897999E+03   -0.51808E-06   -0.25934E-06  5340   0.104E-02
   1 F= -.36700490E+03 E0= -.36700490E+03  d E =0.000000E+00
  in kB      29.78697    29.78697    25.94199     0.00000     0.00000     0.00000
  largest force 147.6 meV/Å
point 16
DAV:  17    -0.367024953359E+03    0.81514E-06   -0.34965E-06  5130   0.846E-03
   1 F= -.36702495E+03 E0= -.36702495E+03  d E =0.000000E+00
  in kB      20.57629    20.57629    23.06779     0.00000     0.00000     0.00000
  largest force 500.5 meV/Å
point 17
DAV:  15    -0.367038381229E+03   -0.87281E-06   -0.40364E-06  5760   0.144E-02
   1 F= -.36703838E+03 E0= -.36703838E+03  d E =0.000000E+00
  in kB      26.99468    26.99468    26.71814     0.00000     0.00000     0.00000
  largest force 15.4 meV/Å
```

The last point's cell, positions and forces are:

```
  volume of cell :      533.35
      direct lattice vectors                 reciprocal lattice vectors
     4.573113322  0.000000000  0.000000000     0.218669412  0.000000000  0.000000000
     0.000000000  4.573113322  0.000000000     0.000000000  0.218669412  0.000000000
     0.000000000  0.000000000 25.502771138     0.000000000  0.000000000  0.039211425

 POSITION                                       TOTAL-FORCE (eV/Angst)
 -----------------------------------------------------------------------------------
      2.28656      0.00000      6.91841         0.000000     -0.000000     -0.007894
      2.28656      0.00000     20.89476         0.000000     -0.000000      0.000686
      0.00000      2.28656      4.60801        -0.000000     -0.000000     -0.000686
      0.00000      2.28656     18.58436         0.000000      0.000000      0.007894
      2.28656      0.00000     13.87245         0.000000     -0.000000      0.013913
      0.00000      2.28656     11.63032        -0.000000      0.000000     -0.013913
      2.28656      2.28656     12.75139        -0.000000      0.000000     -0.000000
      0.00000      0.00000     12.75139         0.000000     -0.000000     -0.000000
      0.00000      0.00000      5.77652        -0.000000      0.000000     -0.004093
      0.00000      0.00000     19.72625        -0.000000     -0.000000      0.004093
      2.28656      2.28656     19.72625         0.000000     -0.000000      0.004093
      2.28656      2.28656      5.77652         0.000000      0.000000     -0.004093
      2.28656      0.00000     24.21115         0.000000      0.000000      0.002115
      2.28656      0.00000     10.25046         0.000000     -0.000000     -0.015367
      2.28656      0.00000     17.20182         0.000000     -0.000000     -0.013323
      2.28656      0.00000      3.30979        -0.000000      0.000000      0.010795
      0.00000      2.28656     15.25231        -0.000000      0.000000      0.015367
      0.00000      2.28656      1.29162        -0.000000     -0.000000     -0.002115
      0.00000      2.28656     22.19298        -0.000000     -0.000000     -0.010795
      0.00000      2.28656      8.30095        -0.000000      0.000000      0.013323
 -----------------------------------------------------------------------------------
    total drift:                                0.000000     -0.000000      0.000000
```

Together, the points are:

| pressure (GPa) | volume (Å³/atom) | energy (meV/atom) | a, b, c (Å) | space group | Ba–Si (Å) | Ba–Ti (Å) | Si–Ti (Å) | Ti–Ti (Å) |
| --- | --- | --- | --- | --- | --- | --- | --- | --- |
| -0.506 | 36.064 | 2.24 | 4.2880, 4.2880, 39.2272 | P4/nmm | 3.4662 | 3.7804 | 2.5793 | 3.0321 |
| 0.000 | 34.357 | 0.00 | 4.2810, 4.2810, 37.4935 | P4/nmm | 3.4448 | 3.7499 | 2.5771 | 3.0271 |
| 0.512 | 33.375 | 1.80 | 4.2595, 4.2595, 36.7900 | P4/nmm | 3.4260 | 3.7444 | 2.5750 | 3.0120 |
| 1.004 | 32.422 | 6.58 | 4.2437, 4.2437, 36.0076 | P4/nmm | 3.4049 | 3.7308 | 2.5756 | 3.0007 |
| 1.497 | 27.592 | 17.33 | 4.6172, 4.6172, 25.8847 | P4/nmm | 3.5383 | 3.4006 | 2.5721 | 3.2649 |
| 2.999 | 26.667 | 30.43 | 4.5731, 4.5731, 25.5028 | P4/nmm | 3.5057 | 3.3861 | 2.5568 | 3.2337 |

By 1.00 GPa the crystal's lengths have changed by -1.91% on average, and its mean bond lengths by -1.16% for Ba–Si, -0.51% for Ba–Ti, -0.06% for Si–Ti and -0.87% for Ti–Ti. The columns of bonds follow the same pairs of atoms at every pressure, those that at rest are within 1.2 times an atom's nearest distance and under 1 Å longer than the sum of the covalent radii.

The Birch–Murnaghan equation of third order is P = (3K/2)(x⁷ − x⁵)[1 + (3/4)(K′ − 4)(x² − 1)], with x = (V₀/V)^(1/3). With V₀ held at 34.357 Å³/atom, a fit to 4 points gives K = 13.6 ± 0.9 GPa and K′ = 9.49 ± 2.72, where the error bars are the standard errors of the fit. It returns the pressures -0.518 0.000 0.450 1.025 GPa, and misses none by more than 0.062.

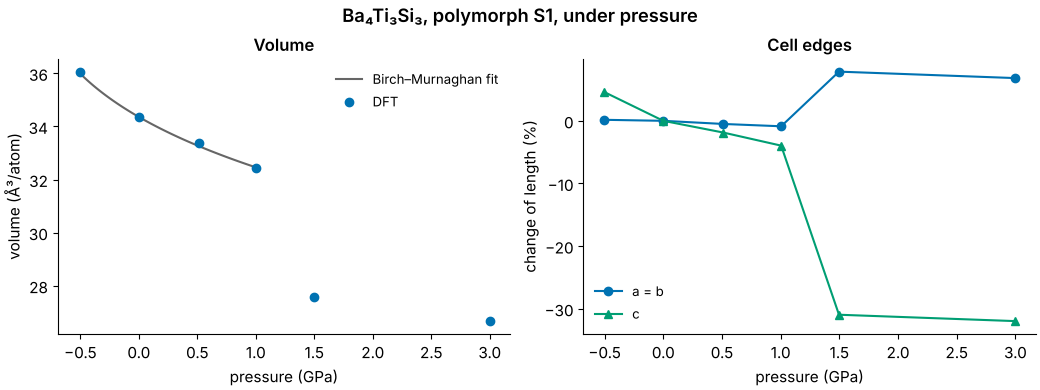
The volume of polymorph S1 against pressure (left), and the change in its cell's edges (right). That is the conventional P4/nmm cell of these runs, whose a, b and c at rest are 4.28, 4.28 and 37.49 Å. At 3.00 GPa the volume is 22.4% smaller than at rest.

### As a strained film

The (0 0 1) planes are the lattice's most widely spaced, with the normal (0.00, 0.00, 1.00), and are the one orientation tried for a film. That plane is stretched or squeezed equally in all directions, as a substrate would hold it, with a positive misfit for a stretch, while the atoms, the thickness and the tilt of the cell's third axis relax. The cell is bulk crystal, with no surface or interface.

At a misfit of -3.0% the points were:

```
point 1
DAV:  47    -0.367351600684E+03   -0.32756E-06   -0.25040E-06  4980   0.105E-02
   1 F= -.36735160E+03 E0= -.36735160E+03  d E =0.000000E+00
  in kB      15.65758    15.65758    -5.49761     0.00000     0.00000     0.00000
  largest force 102.2 meV/Å
point 2
DAV:  22    -0.367388031577E+03   -0.20473E-06   -0.28466E-06  4905   0.107E-02
   1 F= -.36738803E+03 E0= -.36738803E+03  d E =0.000000E+00
  in kB      16.43640    16.43640    -3.74174     0.00000     0.00000     0.00000
  largest force 37.3 meV/Å
point 3
DAV:  22    -0.367400819378E+03   -0.74514E-06   -0.11593E-06  5115   0.867E-03
   1 F= -.36740082E+03 E0= -.36740082E+03  d E =0.000000E+00
  in kB      17.40305    17.40305    -0.86871     0.00000     0.00000    -0.00000
  largest force 35.5 meV/Å
point 4
DAV:  17    -0.367410133226E+03    0.15427E-06   -0.31908E-06  5040   0.120E-02
   1 F= -.36741013E+03 E0= -.36741013E+03  d E =0.000000E+00
  in kB      16.80299    16.80299    -1.32978     0.00000     0.00000    -0.00000
  largest force 25.0 meV/Å
point 5
DAV:  23    -0.367421324296E+03    0.22967E-06   -0.76388E-07  4230   0.755E-03
   1 F= -.36742132E+03 E0= -.36742132E+03  d E =0.000000E+00
  in kB      15.51758    15.51758    -2.80188     0.00000     0.00000    -0.00000
  largest force 29.7 meV/Å
point 6
DAV:  20    -0.367423632107E+03   -0.41380E-06   -0.27957E-06  5850   0.102E-02
   1 F= -.36742363E+03 E0= -.36742363E+03  d E =0.000000E+00
  in kB      15.49907    15.49907    -2.80825     0.00000     0.00000    -0.00000
  largest force 16.0 meV/Å
point 7
DAV:  16    -0.367423503856E+03   -0.35288E-09   -0.31276E-06  4815   0.820E-03
   1 F= -.36742350E+03 E0= -.36742350E+03  d E =0.000000E+00
  in kB      15.75782    15.75782    -2.20397     0.00000     0.00000     0.00000
  largest force 5.0 meV/Å
```

The last point's cell, positions and forces are:

```
  volume of cell :      672.46
      direct lattice vectors                 reciprocal lattice vectors
     4.152583700  0.000000000  0.000000000     0.240813930  0.000000000  0.000000000
     0.000000000  4.152583700  0.000000000     0.000000000  0.240813930  0.000000000
     0.000000000  0.000000000 38.997071920     0.000000000  0.000000000  0.025642951

 POSITION                                       TOTAL-FORCE (eV/Angst)
 -----------------------------------------------------------------------------------
      2.07629      0.00000     10.39968         0.000000     -0.000000     -0.000196
      2.07629      0.00000     31.62692         0.000000      0.000000      0.000449
      0.00000      2.07629      7.37015         0.000000     -0.000000     -0.000449
      0.00000      2.07629     28.59739        -0.000000     -0.000000      0.000196
      2.07629      0.00000     21.00577         0.000000     -0.000000     -0.003998
      0.00000      2.07629     17.99130        -0.000000      0.000000      0.003998
      2.07629      2.07629     19.49854         0.000000     -0.000000      0.000000
      0.00000      0.00000     19.49854        -0.000000     -0.000000      0.000000
      0.00000      0.00000      8.88818         0.000000     -0.000000      0.003810
      0.00000      0.00000     30.10889         0.000000     -0.000000     -0.003810
      2.07629      2.07629     30.10889        -0.000000     -0.000000     -0.003810
      2.07629      2.07629      8.88818        -0.000000      0.000000      0.003810
      2.07629      0.00000     37.19910        -0.000000      0.000000     -0.002890
      2.07629      0.00000     16.30632         0.000000      0.000000      0.001339
      2.07629      0.00000     26.92124         0.000000     -0.000000     -0.001068
      2.07629      0.00000      5.67631        -0.000000      0.000000     -0.005020
      0.00000      2.07629     22.69076        -0.000000     -0.000000     -0.001339
      0.00000      2.07629      1.79797        -0.000000      0.000000      0.002890
      0.00000      2.07629     33.32076        -0.000000     -0.000000      0.005020
      0.00000      2.07629     12.07583        -0.000000      0.000000      0.001068
 -----------------------------------------------------------------------------------
    total drift:                                0.000000     -0.000000      0.000000
```

At a misfit of -1.5% the points were:

```
point 1
DAV:  60    -0.367589146469E+03    0.56208E-06   -0.21597E-06  4920   0.115E-02
   1 F= -.36758915E+03 E0= -.36758915E+03  d E =0.000000E+00
  in kB       6.10906     6.10906    -2.80031     0.00000     0.00000     0.00000
  largest force 56.3 meV/Å
point 2
DAV:  14    -0.367590686040E+03   -0.15400E-07   -0.96276E-08  3465   0.350E-03
   1 F= -.36759069E+03 E0= -.36759069E+03  d E =0.000000E+00
  in kB       6.48861     6.48861    -1.72525     0.00000     0.00000     0.00000
  largest force 5.9 meV/Å
point 3
DAV:  17    -0.367591894972E+03   -0.19585E-06   -0.22958E-06  4770   0.952E-03
   1 F= -.36759189E+03 E0= -.36759189E+03  d E =0.000000E+00
  in kB       6.14580     6.14580    -2.20737     0.00000     0.00000     0.00000
  largest force 25.8 meV/Å
point 4
DAV:  15    -0.367592186476E+03   -0.44684E-06   -0.16145E-06  4830   0.958E-03
   1 F= -.36759219E+03 E0= -.36759219E+03  d E =0.000000E+00
  in kB       6.11509     6.11509    -2.18882     0.00000     0.00000    -0.00000
  largest force 9.0 meV/Å
```

The last point's cell, positions and forces are:

```
  volume of cell :      677.97
      direct lattice vectors                 reciprocal lattice vectors
     4.216798900  0.000000000  0.000000000     0.237146713  0.000000000  0.000000000
     0.000000000  4.216798900  0.000000000     0.000000000  0.237146713  0.000000000
     0.000000000  0.000000000 38.128000597     0.000000000  0.000000000  0.026227444

 POSITION                                       TOTAL-FORCE (eV/Angst)
 -----------------------------------------------------------------------------------
      2.10840      0.00000     10.02567        -0.000000     -0.000000      0.001519
      2.10840      0.00000     31.05659         0.000000      0.000000      0.000822
      0.00000      2.10840      7.07141         0.000000      0.000000     -0.000822
      0.00000      2.10840     28.10233         0.000000      0.000000     -0.001519
      2.10840      0.00000     20.53427        -0.000000     -0.000000      0.000948
      0.00000      2.10840     17.59373        -0.000000     -0.000000     -0.000948
      2.10840      2.10840     19.06400        -0.000000     -0.000000     -0.000000
      0.00000      0.00000     19.06400        -0.000000      0.000000     -0.000000
      0.00000      0.00000      8.55195        -0.000000      0.000000     -0.002405
      0.00000      0.00000     29.57605         0.000000      0.000000      0.002405
      2.10840      2.10840     29.57605        -0.000000     -0.000000      0.002405
      2.10840      2.10840      8.55195        -0.000000     -0.000000     -0.002405
      2.10840      0.00000     36.40689        -0.000000     -0.000000      0.000993
      2.10840      0.00000     15.91726        -0.000000     -0.000000      0.000649
      2.10840      0.00000     26.42978        -0.000000     -0.000000     -0.001720
      2.10840      0.00000      5.42031        -0.000000     -0.000000      0.009003
      0.00000      2.10840     22.21074         0.000000      0.000000     -0.000649
      0.00000      2.10840      1.72111         0.000000      0.000000     -0.000993
      0.00000      2.10840     32.70769         0.000000      0.000000     -0.009003
      0.00000      2.10840     11.69822        -0.000000     -0.000000      0.001720
 -----------------------------------------------------------------------------------
    total drift:                                0.000000     -0.000000      0.000000
```

At a misfit of +1.5% the points were:

```
point 1
DAV:  43    -0.367575861711E+03   -0.38564E-06   -0.56732E-07  3975   0.956E-03
   1 F= -.36757586E+03 E0= -.36757586E+03  d E =0.000000E+00
  in kB      -8.74417    -8.74417     1.93829     0.00000     0.00000     0.00000
  largest force 91.6 meV/Å
point 2
DAV:  19    -0.367592544694E+03   -0.46264E-06   -0.65674E-07  4545   0.908E-03
   1 F= -.36759254E+03 E0= -.36759254E+03  d E =0.000000E+00
  in kB     -11.65870   -11.65870    -2.71303     0.00000     0.00000     0.00000
  largest force 49.0 meV/Å
point 3
DAV:  15    -0.367594905506E+03   -0.20848E-06   -0.17158E-06  5085   0.109E-02
   1 F= -.36759491E+03 E0= -.36759491E+03  d E =0.000000E+00
  in kB     -11.31486   -11.31486    -2.62909     0.00000     0.00000     0.00000
  largest force 10.7 meV/Å
point 4
DAV:  15    -0.367595423770E+03    0.96721E-07   -0.66989E-06  4680   0.120E-02
   1 F= -.36759542E+03 E0= -.36759542E+03  d E =0.000000E+00
  in kB     -10.63925   -10.63925    -1.88895     0.00000     0.00000     0.00000
  largest force 18.1 meV/Å
point 5
DAV:  15    -0.367595730396E+03    0.29559E-08   -0.51953E-06  5580   0.153E-02
   1 F= -.36759573E+03 E0= -.36759573E+03  d E =0.000000E+00
  in kB     -10.82436   -10.82436    -2.31439     0.00000     0.00000     0.00000
  largest force 7.1 meV/Å
```

The last point's cell, positions and forces are:

```
  volume of cell :      696.39
      direct lattice vectors                 reciprocal lattice vectors
     4.345229300  0.000000000  0.000000000     0.230137452  0.000000000  0.000000000
     0.000000000  4.345229300  0.000000000     0.000000000  0.230137452  0.000000000
     0.000000000  0.000000000 36.883024557     0.000000000  0.000000000  0.027112744

 POSITION                                       TOTAL-FORCE (eV/Angst)
 -----------------------------------------------------------------------------------
      2.17261      0.00000      9.55805        -0.000000      0.000000      0.005833
      2.17261      0.00000     30.11911         0.000000     -0.000000      0.003502
      0.00000      2.17261      6.76391        -0.000000      0.000000     -0.003502
      0.00000      2.17261     27.32498        -0.000000     -0.000000     -0.005833
      2.17261      0.00000     19.83694        -0.000000     -0.000000      0.004581
      0.00000      2.17261     17.04608         0.000000      0.000000     -0.004581
      2.17261      2.17261     18.44151         0.000000      0.000000      0.000000
      0.00000      0.00000     18.44151        -0.000000     -0.000000      0.000000
      0.00000      0.00000      8.16755         0.000000     -0.000000      0.001457
      0.00000      0.00000     28.71547        -0.000000      0.000000     -0.001457
      2.17261      2.17261     28.71547         0.000000      0.000000     -0.001457
      2.17261      2.17261      8.16755         0.000000     -0.000000      0.001457
      2.17261      0.00000     35.21319         0.000000     -0.000000     -0.000527
      2.17261      0.00000     15.38773         0.000000     -0.000000      0.007068
      2.17261      0.00000     25.65855        -0.000000      0.000000      0.004763
      2.17261      0.00000      5.20714        -0.000000      0.000000      0.002849
      0.00000      2.17261     21.49529        -0.000000     -0.000000     -0.007068
      0.00000      2.17261      1.66983         0.000000      0.000000      0.000527
      0.00000      2.17261     31.67588        -0.000000     -0.000000     -0.002849
      0.00000      2.17261     11.22448         0.000000     -0.000000     -0.004763
 -----------------------------------------------------------------------------------
    total drift:                                0.000000     -0.000000      0.000000
```

At a misfit of +3.0% the points were:

```
point 1
DAV:  63    -0.367328290648E+03    0.66993E-08   -0.55148E-06  6540   0.125E-02
   1 F= -.36732829E+03 E0= -.36732829E+03  d E =0.000000E+00
  in kB     -14.33959   -14.33959     6.61872     0.00000     0.00000    -0.00000
  largest force 195.7 meV/Å
point 2
DAV:  18    -0.367390052269E+03   -0.65537E-06   -0.13881E-06  4935   0.132E-02
   1 F= -.36739005E+03 E0= -.36739005E+03  d E =0.000000E+00
  in kB     -18.73015   -18.73015     1.03574     0.00000     0.00000     0.00000
  largest force 59.2 meV/Å
point 3
DAV:  18    -0.367418943783E+03   -0.85800E-06   -0.35872E-06  5670   0.113E-02
   1 F= -.36741894E+03 E0= -.36741894E+03  d E =0.000000E+00
  in kB     -18.15160   -18.15160    -0.29975     0.00000     0.00000     0.00000
  largest force 79.1 meV/Å
point 4
DAV:  19    -0.367431473319E+03    0.12425E-06   -0.65184E-06  6360   0.116E-02
   1 F= -.36743147E+03 E0= -.36743147E+03  d E =0.000000E+00
  in kB     -20.38493   -20.38493    -4.20937     0.00000     0.00000     0.00000
  largest force 35.1 meV/Å
point 5
DAV:  17    -0.367435757345E+03   -0.21889E-06   -0.64232E-07  4605   0.910E-03
   1 F= -.36743576E+03 E0= -.36743576E+03  d E =0.000000E+00
  in kB     -19.43296   -19.43296    -2.83145     0.00000     0.00000    -0.00000
  largest force 10.1 meV/Å
point 6
DAV:  14    -0.367436160191E+03   -0.56023E-07   -0.29472E-07  3465   0.631E-03
   1 F= -.36743616E+03 E0= -.36743616E+03  d E =0.000000E+00
  in kB     -18.98775   -18.98775    -2.33432     0.00000     0.00000     0.00000
  largest force 3.5 meV/Å
point 7
DAV:  19    -0.367435782220E+03   -0.82493E-06   -0.15749E-06  4650   0.751E-03
   1 F= -.36743578E+03 E0= -.36743578E+03  d E =0.000000E+00
  in kB     -18.75080   -18.75080    -2.14138     0.00000     0.00000    -0.00000
  largest force 9.0 meV/Å
point 8
DAV:  70    -0.367435779971E+03    0.99940E-06   -0.86720E-07  3525   0.608E-03
   1 F= -.36743578E+03 E0= -.36743578E+03  d E =0.000000E+00
  in kB     -18.76211   -18.76211    -2.15981     0.00000     0.00000     0.00000
  largest force 9.1 meV/Å
```

The last point's cell, positions and forces are:

```
  volume of cell :      702.51
      direct lattice vectors                 reciprocal lattice vectors
     4.409444500  0.000000000  0.000000000     0.226785936  0.000000000  0.000000000
     0.000000000  4.409444500  0.000000000     0.000000000  0.226785936  0.000000000
     0.000000000  0.000000000 36.131144500     0.000000000  0.000000000  0.027676953

 POSITION                                       TOTAL-FORCE (eV/Angst)
 -----------------------------------------------------------------------------------
      2.20472      0.00000      9.26021         0.000000      0.000000      0.006617
      2.20472      0.00000     29.59057         0.000000      0.000000      0.007621
      0.00000      2.20472      6.54058         0.000000      0.000000     -0.007621
      0.00000      2.20472     26.87094         0.000000      0.000000     -0.006617
      2.20472      0.00000     19.42163        -0.000000     -0.000000      0.003170
      0.00000      2.20472     16.70951         0.000000      0.000000     -0.003170
      2.20472      2.20472     18.06557         0.000000      0.000000     -0.000000
      0.00000      0.00000     18.06557        -0.000000     -0.000000     -0.000000
      0.00000      0.00000      7.91230         0.000000      0.000000      0.009096
      0.00000      0.00000     28.21884         0.000000      0.000000     -0.009096
      2.20472      2.20472     28.21884        -0.000000     -0.000000     -0.009096
      2.20472      2.20472      7.91230         0.000000     -0.000000      0.009096
      2.20472      0.00000     34.51046        -0.000000     -0.000000      0.001692
      2.20472      0.00000     15.05777         0.000000     -0.000000      0.003198
      2.20472      0.00000     25.20819        -0.000000      0.000000      0.008588
      2.20472      0.00000      5.02531         0.000000      0.000000     -0.005071
      0.00000      2.20472     21.07337        -0.000000      0.000000     -0.003198
      0.00000      2.20472      1.62068         0.000000     -0.000000     -0.001692
      0.00000      2.20472     31.10583         0.000000      0.000000      0.005071
      0.00000      2.20472     10.92295         0.000000     -0.000000     -0.008588
 -----------------------------------------------------------------------------------
    total drift:                                0.000000     -0.000000      0.000000
```

The stress that the unstrained cell keeps does work on any strain, which would favour one sign. So the strain energy is the energy less V₀ σ₀:ε, where ε is the whole strain of the relaxed cell. Together, the points are:

| misfit (%) | energy (meV/atom) | strain energy (meV/atom) | mean tension in the plane (GPa) | strain along the normal (%) | space group |
| --- | --- | --- | --- | --- | --- |
| -3.0 | 11.18 | 10.99 | -1.811 | 4.01 | P4/nmm |
| -1.5 | 2.74 | 2.62 | -0.845 | 1.69 | P4/nmm |
| 0.0 | 0.00 | 0.00 | 0.000 | 0.00 | P4/nmm |
| 1.5 | 2.56 | 2.69 | 0.857 | -1.63 | P4/nmm |
| 3.0 | 10.56 | 10.78 | 1.653 | -3.63 | P4/nmm |

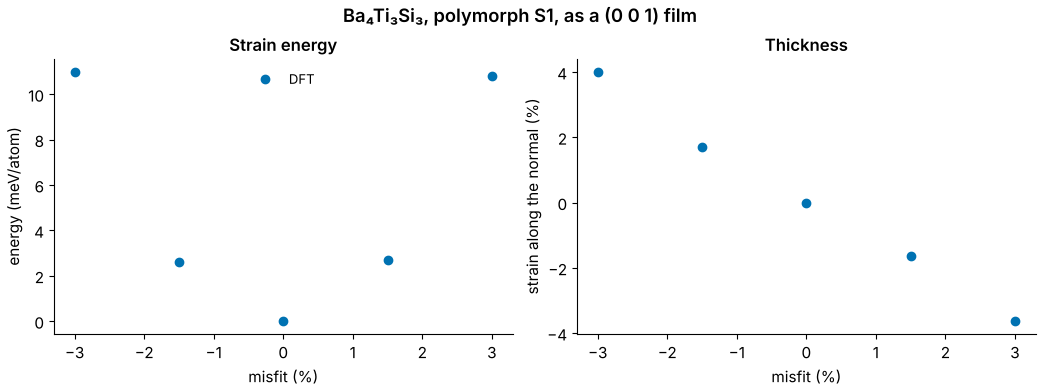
The strain energy of polymorph S1 when its (0 0 1) plane is stretched or squeezed equally in all directions (left), and its strain along the normal (right).

This structure's mechanical stability is undecided, so a strain that broke its symmetry might meet no resistance.

Between 1.00 and 1.50 GPa an atom of Ba moves by 0.57 Å, so the structure has rearranged, and any fits, slopes and changes of lengths use only the points before that.

The crystal follows the Birch–Murnaghan form poorly (K′ is 9.5, and the worst point is 0.06 GPa off), so the fitted values only summarise the points.

### How far to trust it

The error bars are those of the fits, and leave out the functional's error and the effect of temperature. These runs follow this polymorph alone, in its own cell and symmetry, so they would miss most transitions.

## Ideal strength of Ba4Ti3Si3, polymorph S1

The ideal strength is the highest stress that a perfect crystal bears before it gives way. A real one fails at its flaws far sooner, but the ideal strength sets the limit, and shows which bonds go first and whether shear or tension is the easier way to fail.

The runs' final points are from VASP's builds patched-r9 and patched-r10.

These runs have no spin, though the magnetic study finds moments in this polymorph. The error bars leave that out.

The settings and the unstrained structure are those of the elastic constants: VASP with plane waves up to 600 eV and r²SCAN+rVV10, in a cell of 20 atoms with a 10×10×1 k-mesh. In this calculation the cell at rest has no gap, so every cell's levels are filled by linear tetrahedra, whether or not its distortion opens one. There is no spin polarisation or spin–orbit coupling. A load is applied in steps, each to the last one's relaxed cell. One strain is imposed, and the other five and the atoms relax until those stresses match the unstrained cell's, to forces under 10 meV/Å, or 20 after eight points. A relaxation starts from a guess in the open learned potential PET-OMat, where that stays near the start. That guess could break a bond too soon, so where the stress falls by over 3% straight after its highest, the step is done again without it. A load ends once its stress has fallen by about 2% from its highest, or after twelve steps, or at a step that doesn't settle. So only the first peak is found, which may be a slip or a change of structure rather than a fracture. The first pull is across the most widely spaced planes. The shear slides the most widely spaced planes along their shortest repeat, in one sense only. The cell keeps whatever symmetry the load leaves it, so a weaker way of failing that breaks that symmetry, or needs a larger cell, would be missed. The numbers of k-points and of points in the Fourier grids stay as they were, so along a stretch the k-mesh gets finer and the grids coarser.

For each point the listings have VASP's last cycle, its energy in eV and its stress, and then the largest force. The stress is in kbar, in the order xx, yy, zz, xy, yz, zx, and is positive in compression. In the tables it is multiplied by −0.1 and resolved on the load. It is the true stress, and the strain is the engineering one. Normal stresses first have the finite basis's offset taken off, which is 0.275 GPa, with tension positive, times the unstrained volume over the cell's own. The unstrained cell keeps a stress of -0.045 -0.045 -0.046 0.000 0.000 0.000 GPa, with tension positive and in the order xx, yy, zz, yz, xz, xy. Indices are the conventional cell's, and Cartesian directions refer to the frame that has x along a, y along b and z along c. The unstrained cell's last point was:

```
DAV:   7    -0.367647013049E+03   -0.24442E-06   -0.18193E-06  4395   0.793E-03
   1 F= -.36764701E+03 E0= -.36764701E+03  d E =0.000000E+00
  in kB      -2.29477    -2.29477    -2.28507     0.00000     0.00000    -0.00000
```

The last point's cell, and its atoms' positions in Å and forces in eV/Å, follow. The atoms are in the order 6 Si, 6 Ti and 8 Ba.

(This output is printed above, under “Elastic constants of Ba4Ti3Si3, polymorph S1”.)

### The pull along [0 0 1]

In Cartesian axes the pull is along (0.00, 0.00, 1.00). Each step adds a strain of 3% to the last cell. At step 6 the stress fell when the relaxation started from the guess, so that run is set aside, and from that step on the listings are of runs without one.

Step 1:

```
point 1
DAV:  69    -0.367549597589E+03    0.64175E-06   -0.30313E-07  4080   0.712E-03
   1 F= -.36754960E+03 E0= -.36754960E+03  d E =0.000000E+00
  in kB      -3.34953    -3.34953    -7.32660     0.00000     0.00000     0.00000
  largest force 98.1 meV/Å
point 2
DAV:  23    -0.367581518039E+03    0.74142E-06   -0.28383E-06  5640   0.984E-03
   1 F= -.36758152E+03 E0= -.36758152E+03  d E =0.000000E+00
  in kB      -0.86173    -0.86173    -9.33278     0.00000     0.00000     0.00000
  largest force 52.5 meV/Å
point 3
DAV:  25    -0.367608808158E+03   -0.45844E-06   -0.80653E-07  3780   0.747E-03
   1 F= -.36760881E+03 E0= -.36760881E+03  d E =0.000000E+00
  in kB      -2.17167    -2.17167    -8.45615     0.00000     0.00000     0.00000
  largest force 42.6 meV/Å
point 4
DAV:  22    -0.367626601373E+03    0.33611E-07   -0.26071E-06  4485   0.968E-03
   1 F= -.36762660E+03 E0= -.36762660E+03  d E =0.000000E+00
  in kB      -2.15854    -2.15854    -5.91914     0.00000     0.00000    -0.00000
  largest force 21.4 meV/Å
point 5
DAV:  23    -0.367633480583E+03   -0.17080E-06   -0.22747E-06  4485   0.912E-03
   1 F= -.36763348E+03 E0= -.36763348E+03  d E =0.000000E+00
  in kB      -2.11314    -2.11314    -3.53480     0.00000     0.00000     0.00000
  largest force 11.3 meV/Å
point 6
DAV:  16    -0.367633757832E+03    0.78960E-06   -0.77052E-06  7620   0.176E-02
   1 F= -.36763376E+03 E0= -.36763376E+03  d E =0.000000E+00
  in kB      -2.26867    -2.26867    -3.28712     0.00000     0.00000     0.00000
  largest force 3.5 meV/Å
```

The last point's cell, positions and forces are:

```
  volume of cell :      701.64
      direct lattice vectors                 reciprocal lattice vectors
     4.262472873  0.000000000  0.000000000     0.234605599  0.000000000  0.000000000
     0.000000000  4.262472873  0.000000000     0.000000000  0.234605599  0.000000000
     0.000000000  0.000000000 38.618331500     0.000000000  0.000000000  0.025894438

 POSITION                                       TOTAL-FORCE (eV/Angst)
 -----------------------------------------------------------------------------------
      2.13124      0.00000     10.29708         0.000000      0.000000     -0.001645
      2.13124      0.00000     31.21777         0.000000     -0.000000      0.001033
      0.00000      2.13124      7.40056         0.000000      0.000000     -0.001033
      0.00000      2.13124     28.32125        -0.000000     -0.000000      0.001645
      2.13124      0.00000     20.75582         0.000000     -0.000000     -0.001436
      0.00000      2.13124     17.86251        -0.000000      0.000000      0.001436
      2.13124      2.13124     19.30917         0.000000      0.000000     -0.000000
      0.00000      0.00000     19.30917        -0.000000     -0.000000     -0.000000
      0.00000      0.00000      8.84973         0.000000      0.000000     -0.001795
      0.00000      0.00000     29.76861        -0.000000      0.000000      0.001795
      2.13124      2.13124     29.76861         0.000000     -0.000000      0.001795
      2.13124      2.13124      8.84973        -0.000000     -0.000000     -0.001795
      2.13124      0.00000     36.80443         0.000000     -0.000000      0.002436
      2.13124      0.00000     16.19476         0.000000      0.000000     -0.000212
      2.13124      0.00000     26.65452         0.000000      0.000000     -0.003532
      2.13124      0.00000      5.72084        -0.000000      0.000000      0.000317
      0.00000      2.13124     22.42358         0.000000     -0.000000      0.000212
      0.00000      2.13124      1.81390         0.000000      0.000000     -0.002436
      0.00000      2.13124     32.89749        -0.000000      0.000000     -0.000317
      0.00000      2.13124     11.96381         0.000000      0.000000      0.003532
 -----------------------------------------------------------------------------------
    total drift:                                0.000000      0.000000      0.000000
```

Step 2:

```
point 1
DAV:  21    -0.367554139096E+03   -0.47705E-06   -0.31983E-06  5370   0.914E-03
   1 F= -.36755414E+03 E0= -.36755414E+03  d E =0.000000E+00
  in kB      -0.69840    -0.69840    -8.53895     0.00000     0.00000    -0.00000
  largest force 126.1 meV/Å
point 2
DAV:  16    -0.367570811830E+03    0.48584E-06   -0.11349E-06  4410   0.780E-03
   1 F= -.36757081E+03 E0= -.36757081E+03  d E =0.000000E+00
  in kB      -1.41784    -1.41784   -11.04497     0.00000     0.00000    -0.00000
  largest force 55.5 meV/Å
point 3
DAV:  15    -0.367579130035E+03   -0.91780E-06   -0.17950E-06  4875   0.124E-02
   1 F= -.36757913E+03 E0= -.36757913E+03  d E =0.000000E+00
  in kB      -2.66687    -2.66687   -10.90539     0.00000     0.00000     0.00000
  largest force 38.3 meV/Å
point 4
DAV:  13    -0.367580318069E+03    0.66140E-06   -0.88850E-06  5475   0.114E-02
   1 F= -.36758032E+03 E0= -.36758032E+03  d E =0.000000E+00
  in kB      -2.06787    -2.06787   -10.16508     0.00000     0.00000     0.00000
  largest force 22.6 meV/Å
point 5
DAV:  15    -0.367580789819E+03    0.29862E-06   -0.44596E-07  3525   0.752E-03
   1 F= -.36758079E+03 E0= -.36758079E+03  d E =0.000000E+00
  in kB      -2.00785    -2.00785    -9.83375     0.00000     0.00000    -0.00000
  largest force 17.6 meV/Å
point 6
DAV:  11    -0.367581047062E+03    0.29363E-06   -0.19597E-06  4035   0.755E-03
   1 F= -.36758105E+03 E0= -.36758105E+03  d E =0.000000E+00
  in kB      -2.21844    -2.21844    -9.70768     0.00000     0.00000     0.00000
  largest force 9.5 meV/Å
```

The last point's cell, positions and forces are:

```
  volume of cell :      718.46
      direct lattice vectors                 reciprocal lattice vectors
     4.249971765  0.000000000  0.000000000     0.235295681  0.000000000  0.000000000
     0.000000000  4.249971765  0.000000000     0.000000000  0.235295681  0.000000000
     0.000000000  0.000000000 39.776881400     0.000000000  0.000000000  0.025140231

 POSITION                                       TOTAL-FORCE (eV/Angst)
 -----------------------------------------------------------------------------------
      2.12499      0.00000     10.59812        -0.000000     -0.000000      0.001873
      2.12499      0.00000     32.09474        -0.000000      0.000000      0.009475
      0.00000      2.12499      7.68214         0.000000     -0.000000     -0.009475
      0.00000      2.12499     29.17876         0.000000      0.000000     -0.001873
      2.12499      0.00000     21.34722         0.000000     -0.000000      0.003490
      0.00000      2.12499     18.42966         0.000000     -0.000000     -0.003490
      2.12499      2.12499     19.88844        -0.000000      0.000000      0.000000
      0.00000      0.00000     19.88844         0.000000      0.000000     -0.000000
      0.00000      0.00000      9.13935        -0.000000     -0.000000      0.002241
      0.00000      0.00000     30.63753        -0.000000      0.000000     -0.002241
      2.12499      2.12499     30.63753        -0.000000      0.000000     -0.002241
      2.12499      2.12499      9.13935         0.000000     -0.000000      0.002241
      2.12499      0.00000     37.90033        -0.000000     -0.000000      0.003440
      2.12499      0.00000     16.74712         0.000000      0.000000     -0.003162
      2.12499      0.00000     27.49803        -0.000000      0.000000     -0.007664
      2.12499      0.00000      5.97586         0.000000     -0.000000      0.004492
      0.00000      2.12499     23.02976         0.000000     -0.000000      0.003162
      0.00000      2.12499      1.87655         0.000000     -0.000000     -0.003440
      0.00000      2.12499     33.80102        -0.000000     -0.000000     -0.004492
      0.00000      2.12499     12.27885        -0.000000     -0.000000      0.007664
 -----------------------------------------------------------------------------------
    total drift:                                0.000000      0.000000      0.000000
```

Step 3:

```
point 1
DAV:  26    -0.367368625219E+03   -0.49612E-06   -0.49623E-06  6630   0.918E-03
   1 F= -.36736863E+03 E0= -.36736863E+03  d E =0.000000E+00
  in kB     -10.41692   -10.41692   -26.69026     0.00000     0.00000     0.00000
  largest force 222.2 meV/Å
point 2
DAV:  18    -0.367431679651E+03    0.24540E-06   -0.12418E-06  5100   0.768E-03
   1 F= -.36743168E+03 E0= -.36743168E+03  d E =0.000000E+00
  in kB      -2.18790    -2.18790   -16.63213     0.00000    -0.00000     0.00000
  largest force 120.7 meV/Å
point 3
DAV:  15    -0.367432892103E+03   -0.87011E-06   -0.44391E-06  5580   0.908E-03
   1 F= -.36743289E+03 E0= -.36743289E+03  d E =0.000000E+00
  in kB      -1.21170    -1.21170   -16.40749     0.00000    -0.00000     0.00000
  largest force 104.1 meV/Å
point 4
DAV:  12    -0.367434373224E+03    0.82746E-06   -0.15504E-06  4650   0.108E-02
   1 F= -.36743437E+03 E0= -.36743437E+03  d E =0.000000E+00
  in kB      -1.58029    -1.58029   -16.67749     0.00000     0.00000     0.00000
  largest force 79.1 meV/Å
point 5
DAV:  13    -0.367435383167E+03    0.70588E-06   -0.51556E-07  4065   0.787E-03
   1 F= -.36743538E+03 E0= -.36743538E+03  d E =0.000000E+00
  in kB      -1.79411    -1.79411   -16.93497     0.00000     0.00000     0.00000
  largest force 86.5 meV/Å
point 6
DAV:  11    -0.367436965840E+03    0.99210E-06   -0.21077E-06  5295   0.116E-02
   1 F= -.36743697E+03 E0= -.36743697E+03  d E =0.000000E+00
  in kB      -1.73869    -1.73869   -16.68302     0.00000     0.00000     0.00000
  largest force 79.0 meV/Å
point 7
DAV:  19    -0.367436656376E+03   -0.20923E-06   -0.24029E-06  4275   0.855E-03
   1 F= -.36743666E+03 E0= -.36743666E+03  d E =0.000000E+00
  in kB      -1.68531    -1.68531   -14.93647     0.00000     0.00000     0.00000
  largest force 114.2 meV/Å
point 8
DAV:  14    -0.367441055143E+03    0.87517E-06   -0.38897E-06  6165   0.115E-02
   1 F= -.36744106E+03 E0= -.36744106E+03  d E =0.000000E+00
  in kB      -1.93257    -1.93257   -15.67804     0.00000     0.00000     0.00000
  largest force 25.0 meV/Å
point 9
DAV:  12    -0.367441274543E+03   -0.24295E-06   -0.72903E-07  4110   0.113E-02
   1 F= -.36744127E+03 E0= -.36744127E+03  d E =0.000000E+00
  in kB      -2.08481    -2.08481   -15.87098     0.00000    -0.00000     0.00000
  largest force 16.4 meV/Å
```

The last point's cell, positions and forces are:

```
  volume of cell :      736.06
      direct lattice vectors                 reciprocal lattice vectors
     4.238604316  0.000000000  0.000000000     0.235926717  0.000000000  0.000000000
     0.000000000  4.238604316  0.000000000     0.000000000  0.235926717  0.000000000
     0.000000000  0.000000000 40.970187800     0.000000000  0.000000000  0.024407992

 POSITION                                       TOTAL-FORCE (eV/Angst)
 -----------------------------------------------------------------------------------
      2.11930      0.00000     10.90722        -0.000000      0.000000     -0.001740
      2.11930      0.00000     33.00149         0.000000      0.000000      0.004831
      0.00000      2.11930      7.96869         0.000000      0.000000     -0.004831
      0.00000      2.11930     30.06297         0.000000     -0.000000      0.001740
      2.11930      0.00000     21.95409         0.000000      0.000000      0.001840
      0.00000      2.11930     19.01610         0.000000     -0.000000     -0.001840
      2.11930      2.11930     20.48509         0.000000     -0.000000     -0.000000
      0.00000      0.00000     20.48509         0.000000      0.000000      0.000000
      0.00000      0.00000      9.43665         0.000000      0.000000      0.003394
      0.00000      0.00000     31.53354        -0.000000      0.000000     -0.003394
      2.11930      2.11930     31.53354        -0.000000     -0.000000     -0.003394
      2.11930      2.11930      9.43665         0.000000     -0.000000      0.003394
      2.11930      0.00000     39.03076         0.000000      0.000000      0.016385
      2.11930      0.00000     17.32447        -0.000000      0.000000     -0.000034
      2.11930      0.00000     28.37284        -0.000000      0.000000      0.000467
      2.11930      0.00000      6.24075         0.000000     -0.000000      0.011998
      0.00000      2.11930     23.64571         0.000000      0.000000      0.000034
      0.00000      2.11930      1.93943        -0.000000      0.000000     -0.016385
      0.00000      2.11930     34.72944         0.000000      0.000000     -0.011998
      0.00000      2.11930     12.59735        -0.000000     -0.000000     -0.000467
 -----------------------------------------------------------------------------------
    total drift:                                0.000000     -0.000000     -0.000938
```

Step 4:

```
point 1
DAV:  33    -0.367224941603E+03    0.75561E-06   -0.14957E-06  5235   0.128E-02
   1 F= -.36722494E+03 E0= -.36722494E+03  d E =0.000000E+00
  in kB      -2.26379    -2.26379   -19.13688     0.00000     0.00000    -0.00000
  largest force 48.0 meV/Å
point 2
DAV:  15    -0.367226084933E+03    0.32864E-06   -0.26192E-06  4305   0.718E-03
   1 F= -.36722608E+03 E0= -.36722608E+03  d E =0.000000E+00
  in kB      -1.98449    -1.98449   -20.43524     0.00000     0.00000     0.00000
  largest force 16.1 meV/Å
point 3
DAV:  13    -0.367226942607E+03   -0.58756E-06   -0.18483E-06  4560   0.990E-03
   1 F= -.36722694E+03 E0= -.36722694E+03  d E =0.000000E+00
  in kB      -2.03017    -2.03017   -20.16815     0.00000     0.00000    -0.00000
  largest force 6.5 meV/Å
```

The last point's cell, positions and forces are:

```
  volume of cell :      755.01
      direct lattice vectors                 reciprocal lattice vectors
     4.229839994  0.000000000  0.000000000     0.236415562  0.000000000  0.000000000
     0.000000000  4.229839994  0.000000000     0.000000000  0.236415562  0.000000000
     0.000000000  0.000000000 42.199293400     0.000000000  0.000000000  0.023697079

 POSITION                                       TOTAL-FORCE (eV/Angst)
 -----------------------------------------------------------------------------------
      2.11492      0.00000     11.17942         0.000000      0.000000     -0.005988
      2.11492      0.00000     33.98159         0.000000      0.000000     -0.001821
      0.00000      2.11492      8.21770         0.000000     -0.000000      0.001821
      0.00000      2.11492     31.01987        -0.000000     -0.000000      0.005988
      2.11492      0.00000     22.58126        -0.000000     -0.000000     -0.006452
      0.00000      2.11492     19.61803        -0.000000     -0.000000      0.006452
      2.11492      2.11492     21.09965         0.000000      0.000000     -0.000000
      0.00000      0.00000     21.09965        -0.000000     -0.000000     -0.000000
      0.00000      0.00000      9.69638         0.000000     -0.000000     -0.000116
      0.00000      0.00000     32.50291         0.000000      0.000000      0.000116
      2.11492      2.11492     32.50291        -0.000000      0.000000      0.000116
      2.11492      2.11492      9.69638         0.000000     -0.000000     -0.000116
      2.11492      0.00000     40.24354         0.000000     -0.000000     -0.000631
      2.11492      0.00000     17.92965         0.000000     -0.000000      0.003246
      2.11492      0.00000     29.33329         0.000000      0.000000      0.000864
      2.11492      0.00000      6.48538         0.000000      0.000000      0.001004
      0.00000      2.11492     24.26964        -0.000000      0.000000     -0.003246
      0.00000      2.11492      1.95575        -0.000000      0.000000      0.000631
      0.00000      2.11492     35.71391         0.000000     -0.000000     -0.001004
      0.00000      2.11492     12.86600         0.000000     -0.000000     -0.000864
 -----------------------------------------------------------------------------------
    total drift:                                0.000000     -0.000000      0.000000
```

Step 5:

```
point 1
DAV:  37    -0.366959424100E+03    0.60373E-06   -0.42756E-07  4110   0.736E-03
   1 F= -.36695942E+03 E0= -.36695942E+03  d E =0.000000E+00
  in kB      -2.09752    -2.09752   -21.86677     0.00000     0.00000    -0.00000
  largest force 59.5 meV/Å
point 2
DAV:  15    -0.366962144794E+03    0.29433E-06   -0.68081E-07  4365   0.620E-03
   1 F= -.36696214E+03 E0= -.36696214E+03  d E =0.000000E+00
  in kB      -2.04816    -2.04816   -22.02774     0.00000     0.00000    -0.00000
  largest force 9.5 meV/Å
point 3
DAV:  16    -0.366963762674E+03   -0.12162E-06   -0.11501E-06  4350   0.498E-03
   1 F= -.36696376E+03 E0= -.36696376E+03  d E =0.000000E+00
  in kB      -1.90354    -1.90354   -21.75967     0.00000     0.00000     0.00000
  largest force 25.5 meV/Å
point 4
DAV:  19    -0.366967405747E+03    0.32101E-06   -0.40742E-07  4140   0.760E-03
   1 F= -.36696741E+03 E0= -.36696741E+03  d E =0.000000E+00
  in kB      -1.89886    -1.89886   -21.33148     0.00000     0.00000     0.00000
  largest force 16.1 meV/Å
point 5
DAV:  25    -0.366971204657E+03    0.77111E-06   -0.45870E-06  3630   0.328E-03
   1 F= -.36697120E+03 E0= -.36697120E+03  d E =0.000000E+00
  in kB      -2.02220    -2.02220   -20.73359     0.00000     0.00000     0.00000
  largest force 9.8 meV/Å
point 6
DAV:  18    -0.366971313803E+03   -0.49633E-06   -0.47001E-07  3555   0.909E-03
   1 F= -.36697131E+03 E0= -.36697131E+03  d E =0.000000E+00
  in kB      -1.89458    -1.89458   -20.55732     0.00000     0.00000    -0.00000
  largest force 3.9 meV/Å
point 7
DAV:  18    -0.366970790445E+03    0.63904E-06   -0.23722E-06  3990   0.104E-02
   1 F= -.36697079E+03 E0= -.36697079E+03  d E =0.000000E+00
  in kB      -1.92684    -1.92684   -20.73767     0.00000     0.00000     0.00000
  largest force 13.0 meV/Å
point 8
DAV:  15    -0.366971198933E+03   -0.57578E-06   -0.20257E-06  4545   0.746E-03
   1 F= -.36697120E+03 E0= -.36697120E+03  d E =0.000000E+00
  in kB      -1.92778    -1.92778   -20.67449     0.00000     0.00000    -0.00000
  largest force 2.4 meV/Å
```

The last point's cell, positions and forces are:

```
  volume of cell :      776.14
      direct lattice vectors                 reciprocal lattice vectors
     4.225699655  0.000000000  0.000000000     0.236647202  0.000000000  0.000000000
     0.000000000  4.225699655  0.000000000     0.000000000  0.236647202  0.000000000
     0.000000000  0.000000000 43.465272200     0.000000000  0.000000000  0.023006873

 POSITION                                       TOTAL-FORCE (eV/Angst)
 -----------------------------------------------------------------------------------
      2.11285      0.00000     11.24850         0.000000      0.000000      0.002438
      2.11285      0.00000     35.19462         0.000000      0.000000     -0.001285
      0.00000      2.11285      8.27065        -0.000000      0.000000      0.001285
      0.00000      2.11285     32.21678         0.000000      0.000000     -0.002438
      2.11285      0.00000     23.22590         0.000000      0.000000      0.000281
      0.00000      2.11285     20.23937        -0.000000      0.000000     -0.000281
      2.11285      2.11285     21.73264        -0.000000     -0.000000      0.000000
      0.00000      0.00000     21.73264         0.000000      0.000000      0.000000
      0.00000      0.00000      9.75391        -0.000000     -0.000000     -0.002419
      0.00000      0.00000     33.71136        -0.000000     -0.000000      0.002419
      2.11285      2.11285     33.71136        -0.000000      0.000000      0.002419
      2.11285      2.11285      9.75391         0.000000     -0.000000     -0.002419
      2.11285      0.00000     41.51112        -0.000000     -0.000000     -0.001320
      2.11285      0.00000     18.58022         0.000000      0.000000     -0.001083
      2.11285      0.00000     30.55648         0.000000     -0.000000      0.000041
      2.11285      0.00000      6.54128         0.000000      0.000000     -0.000557
      0.00000      2.11285     24.88505        -0.000000     -0.000000      0.001083
      0.00000      2.11285      1.95415         0.000000      0.000000      0.001320
      0.00000      2.11285     36.92400         0.000000      0.000000      0.000557
      0.00000      2.11285     12.90880         0.000000      0.000000     -0.000041
 -----------------------------------------------------------------------------------
    total drift:                                0.000000      0.000000      0.000000
```

Step 6:

```
point 1
DAV:  82    -0.366594973722E+03   -0.57737E-07   -0.49967E-08  3465   0.319E-03
   1 F= -.36659497E+03 E0= -.36659497E+03  d E =0.000000E+00
  in kB      -9.83947    -9.83947   -34.99347     0.00000     0.00000    -0.00000
  largest force 250.7 meV/Å
point 2
DAV:  20    -0.366696120122E+03   -0.37212E-06   -0.15147E-06  4305   0.688E-03
   1 F= -.36669612E+03 E0= -.36669612E+03  d E =0.000000E+00
  in kB      -1.29981    -1.29981   -18.52811     0.00000     0.00000    -0.00000
  largest force 74.3 meV/Å
point 3
DAV:  18    -0.366706368410E+03    0.20167E-06   -0.62279E-07  4200   0.861E-03
   1 F= -.36670637E+03 E0= -.36670637E+03  d E =0.000000E+00
  in kB      -1.49183    -1.49183   -19.67867     0.00000     0.00000     0.00000
  largest force 26.1 meV/Å
point 4
DAV:  22    -0.366719367808E+03    0.31740E-06   -0.40281E-06  3810   0.586E-03
   1 F= -.36671937E+03 E0= -.36671937E+03  d E =0.000000E+00
  in kB      -2.27608    -2.27608   -20.11930     0.00000     0.00000     0.00000
  largest force 78.3 meV/Å
point 5
DAV:  21    -0.366719859214E+03   -0.78051E-06   -0.11682E-06  4650   0.704E-03
   1 F= -.36671986E+03 E0= -.36671986E+03  d E =0.000000E+00
  in kB      -2.29735    -2.29735   -20.20706     0.00000     0.00000    -0.00000
  largest force 65.9 meV/Å
point 6
DAV:  16    -0.366723122209E+03   -0.92082E-06   -0.65163E-07  4350   0.691E-03
   1 F= -.36672312E+03 E0= -.36672312E+03  d E =0.000000E+00
  in kB      -2.15106    -2.15106   -18.95762     0.00000     0.00000     0.00000
  largest force 16.6 meV/Å
point 7
DAV:  20    -0.366727416673E+03    0.85973E-06   -0.11379E-06  3810   0.806E-03
   1 F= -.36672742E+03 E0= -.36672742E+03  d E =0.000000E+00
  in kB      -1.66133    -1.66133   -17.88143     0.00000     0.00000     0.00000
  largest force 18.8 meV/Å
point 8
DAV:  22    -0.366742185870E+03   -0.30525E-06   -0.12034E-06  4905   0.839E-03
   1 F= -.36674219E+03 E0= -.36674219E+03  d E =0.000000E+00
  in kB      -1.17280    -1.17280   -14.49236     0.00000     0.00000    -0.00000
  largest force 64.4 meV/Å
point 9
DAV:  19    -0.366737995749E+03    0.67752E-06   -0.23187E-06  4770   0.931E-03
   1 F= -.36673800E+03 E0= -.36673800E+03  d E =0.000000E+00
  in kB      -1.11369    -1.11369   -13.55190     0.00000     0.00000    -0.00000
  largest force 68.2 meV/Å
point 10
DAV:  22    -0.366745561670E+03   -0.22381E-06   -0.39637E-07  3600   0.497E-03
   1 F= -.36674556E+03 E0= -.36674556E+03  d E =0.000000E+00
  in kB      -1.54637    -1.54637   -14.85420     0.00000     0.00000    -0.00000
  largest force 26.8 meV/Å
point 11
DAV:  18    -0.366746233883E+03    0.31099E-06   -0.19128E-07  4125   0.561E-03
   1 F= -.36674623E+03 E0= -.36674623E+03  d E =0.000000E+00
  in kB      -1.99402    -1.99402   -15.00398     0.00000     0.00000     0.00000
  largest force 9.5 meV/Å
```

The last point's cell, positions and forces are:

```
  volume of cell :      799.86
      direct lattice vectors                 reciprocal lattice vectors
     4.226851934  0.000000000  0.000000000     0.236582690  0.000000000  0.000000000
     0.000000000  4.226851934  0.000000000     0.000000000  0.236582690  0.000000000
     0.000000000  0.000000000 44.769230400     0.000000000  0.000000000  0.022336770

 POSITION                                       TOTAL-FORCE (eV/Angst)
 -----------------------------------------------------------------------------------
      2.11343      0.00000     10.96082        -0.000000      0.000000     -0.002752
      2.11343      0.00000     36.79421         0.000000     -0.000000     -0.009521
      0.00000      2.11343      7.97502        -0.000000      0.000000      0.009521
      0.00000      2.11343     33.80841         0.000000      0.000000      0.002752
      2.11343      0.00000     23.89004         0.000000     -0.000000     -0.002044
      0.00000      2.11343     20.87919        -0.000000      0.000000      0.002044
      2.11343      2.11343     22.38462        -0.000000      0.000000     -0.000000
      0.00000      0.00000     22.38462        -0.000000     -0.000000      0.000000
      0.00000      0.00000      9.45523         0.000000     -0.000000      0.000050
      0.00000      0.00000     35.31400        -0.000000      0.000000     -0.000050
      2.11343      2.11343     35.31400        -0.000000     -0.000000     -0.000050
      2.11343      2.11343      9.45523         0.000000     -0.000000      0.000050
      2.11343      0.00000     42.84981         0.000000      0.000000     -0.001723
      2.11343      0.00000     19.26743         0.000000      0.000000      0.002142
      2.11343      0.00000     32.19440        -0.000000      0.000000      0.002455
      2.11343      0.00000      6.25311        -0.000000     -0.000000      0.003385
      0.00000      2.11343     25.50180        -0.000000     -0.000000     -0.002142
      0.00000      2.11343      1.91942        -0.000000     -0.000000      0.001723
      0.00000      2.11343     38.51612         0.000000      0.000000     -0.003385
      0.00000      2.11343     12.57483         0.000000     -0.000000     -0.002455
 -----------------------------------------------------------------------------------
    total drift:                                0.000000     -0.000000      0.000000
```

The table follows the longest of each kind of bond that the unstrained crystal has, which are the contacts within 1.2 times an atom's nearest distance and under 1 Å longer than the sum of the covalent radii. Together, the steps are:

| strain (%) | stress (GPa) | energy (meV/atom) | volume (Å³/atom) | space group | longest Ba–Si (Å) | longest Ba–Ti (Å) | longest Si–Ti (Å) | longest Ti–Ti (Å) |
| --- | --- | --- | --- | --- | --- | --- | --- | --- |
| 0.00 | -0.046 | 0.00 | 34.357 | P4/nmm | 3.456 | 3.767 | 2.579 | 3.027 |
| 3.00 | 0.060 | 0.66 | 35.082 | P4/nmm | 3.450 | 3.786 | 2.577 | 3.014 |
| 6.09 | 0.708 | 3.30 | 35.923 | P4/nmm | 3.456 | 3.811 | 2.578 | 3.005 |
| 9.27 | 1.331 | 10.29 | 36.803 | P4/nmm | 3.460 | 3.835 | 2.580 | 2.997 |
| 12.55 | 1.767 | 21.00 | 37.751 | P4/nmm | 3.456 | 3.845 | 2.583 | 2.991 |
| 15.93 | 1.824 | 33.79 | 38.807 | P4/nmm | 3.452 | 3.845 | 2.588 | 2.988 |
| 19.41 | 1.265 | 45.04 | 39.993 | P4/nmm | 3.449 | 3.837 | 2.595 | 2.989 |

In the relaxed steps the other five stresses stay within 0.009 GPa of the unstrained cell's. The first step's rise in stress over its strain is 3.5 GPa. The work of a step is the mean of stress times volume at its two ends, times its logarithmic strain, summed over the components. Up to step 5 that comes to 33.1 meV per atom, against a rise in energy of 33.8.

The highest stress is 1.82 GPa, at step 5, so the peak lies at a strain between 12.6 and 19.4%. If the curve bends downwards, no step rises by more than the one before it, so the peak is at most 2 × 1.767 − 1.331 = 2.20 GPa. The strength is then 1.82 to 2.20 GPa. At step 6 the bond that has stretched most in proportion, which need not be the longest, is Ba–Ti, from 3.72 Å at rest to 3.84.

### The pull along [0 1 0]

In Cartesian axes the pull is along (0.00, 1.00, 0.00). Each step adds a strain of 3% to the last cell. At step 5 the stress fell when the relaxation started from the guess, so that run is set aside, and from that step on the listings are of runs without one.

Step 1:

```
point 1
DAV:  69    -0.367529812246E+03   -0.75590E-06   -0.24407E-06  6984   0.156E-02
   1 F= -.36752981E+03 E0= -.36752981E+03  d E =0.000000E+00
  in kB      -2.23838   -15.90513     1.96193     0.00000     0.00000     0.00000
  largest force 88.2 meV/Å
point 2
DAV:  19    -0.367546480617E+03   -0.69229E-06   -0.61600E-06  7290   0.162E-02
   1 F= -.36754648E+03 E0= -.36754648E+03  d E =0.000000E+00
  in kB      -2.47398   -19.20732    -2.56671     0.00000     0.00000     0.00000
  largest force 42.9 meV/Å
point 3
DAV:  16    -0.367548518237E+03   -0.35836E-06   -0.50957E-06  7200   0.158E-02
   1 F= -.36754852E+03 E0= -.36754852E+03  d E =0.000000E+00
  in kB      -2.44652   -18.44913    -2.12975     0.00000     0.00000     0.00000
  largest force 23.1 meV/Å
point 4
DAV:  18    -0.367548667733E+03    0.61101E-06   -0.30031E-06  6723   0.148E-02
   1 F= -.36754867E+03 E0= -.36754867E+03  d E =0.000000E+00
  in kB      -1.92424   -18.30843    -2.15889     0.00000     0.00000     0.00000
  largest force 32.7 meV/Å
point 5
DAV:  10    -0.367549169292E+03    0.75881E-06   -0.37967E-06  7101   0.207E-02
   1 F= -.36754917E+03 E0= -.36754917E+03  d E =0.000000E+00
  in kB      -2.21538   -18.54553    -2.25329     0.00000     0.00000     0.00000
  largest force 3.5 meV/Å
```

The last point's cell, positions and forces are:

```
  volume of cell :      695.84
      direct lattice vectors                 reciprocal lattice vectors
     4.265934319  0.000000000  0.000000000     0.234415236  0.000000000  0.000000000
     0.000000000  4.409444500  0.000000000     0.000000000  0.226785936  0.000000000
     0.000000000  0.000000000 36.992118374     0.000000000  0.000000000  0.027032785

 POSITION                                       TOTAL-FORCE (eV/Angst)
 -----------------------------------------------------------------------------------
      2.13297      0.00000      9.61173         0.000000      0.000000      0.002671
      2.13297      0.00000     30.18398        -0.000000      0.000000      0.001955
      0.00000      2.20472      6.80814         0.000000     -0.000000     -0.001955
      0.00000      2.20472     27.38039        -0.000000      0.000000     -0.002671
      2.13297      0.00000     19.89648         0.000000     -0.000000      0.002153
      0.00000      2.20472     17.09564         0.000000      0.000000     -0.002153
      2.13297      2.20472     18.53319        -0.000000      0.000000      0.001668
      0.00000      0.00000     18.45892         0.000000     -0.000000     -0.001668
      0.00000      0.00000      8.18394        -0.000000     -0.000000     -0.001157
      0.00000      0.00000     28.74578        -0.000000     -0.000000      0.001353
      2.13297      2.20472     28.80818         0.000000      0.000000      0.001157
      2.13297      2.20472      8.24634         0.000000     -0.000000     -0.001353
      2.13297      0.00000     35.31174        -0.000000      0.000000      0.000353
      2.13297      0.00000     15.43568         0.000000     -0.000000      0.001618
      2.13297      0.00000     25.71442         0.000000      0.000000      0.002376
      2.13297      0.00000      5.23978         0.000000      0.000000      0.003499
      0.00000      2.20472     21.55644        -0.000000      0.000000     -0.001618
      0.00000      2.20472      1.68038         0.000000     -0.000000     -0.000353
      0.00000      2.20472     31.75234         0.000000      0.000000     -0.003499
      0.00000      2.20472     11.27770         0.000000     -0.000000     -0.002376
 -----------------------------------------------------------------------------------
    total drift:                                0.000000     -0.000000      0.000000
```

Step 2:

```
point 1
DAV:  32    -0.367230828485E+03    0.86881E-06   -0.12095E-05  6813   0.398E-02
   1 F= -.36723083E+03 E0= -.36723083E+03  d E =0.000000E+00
  in kB      -2.01095   -32.30891     0.81128     0.00000     0.00000     0.00000
  largest force 90.2 meV/Å
point 2
DAV:  18    -0.367235873130E+03   -0.31081E-06   -0.57373E-06  6894   0.142E-02
   1 F= -.36723587E+03 E0= -.36723587E+03  d E =0.000000E+00
  in kB      -2.09277   -35.39681    -3.98934     0.00000     0.00000     0.00000
  largest force 47.9 meV/Å
point 3
DAV:  20    -0.367235652779E+03   -0.20277E-06   -0.50654E-06  8028   0.139E-02
   1 F= -.36723565E+03 E0= -.36723565E+03  d E =0.000000E+00
  in kB      -2.06641   -34.74703    -2.33893     0.00000     0.00000     0.00000
  largest force 42.8 meV/Å
point 4
DAV:  17    -0.367238717709E+03   -0.56857E-06   -0.37872E-06  7164   0.173E-02
   1 F= -.36723872E+03 E0= -.36723872E+03  d E =0.000000E+00
  in kB      -2.36551   -33.94534    -1.55715     0.00000     0.00000     0.00000
  largest force 34.2 meV/Å
point 5
DAV:  13    -0.367239396031E+03   -0.19628E-06   -0.19231E-06  6741   0.134E-02
   1 F= -.36723940E+03 E0= -.36723940E+03  d E =0.000000E+00
  in kB      -2.23338   -34.47363    -2.34172     0.00000     0.00000     0.00000
  largest force 3.0 meV/Å
```

The last point's cell, positions and forces are:

```
  volume of cell :      702.28
      direct lattice vectors                 reciprocal lattice vectors
     4.255285186  0.000000000  0.000000000     0.235001876  0.000000000  0.000000000
     0.000000000  4.541727800  0.000000000     0.000000000  0.220180522  0.000000000
     0.000000000  0.000000000 36.337911937     0.000000000  0.000000000  0.027519468

 POSITION                                       TOTAL-FORCE (eV/Angst)
 -----------------------------------------------------------------------------------
      2.12764      0.00000      9.36868        -0.000000     -0.000000     -0.002800
      2.12764      0.00000     29.70015        -0.000000      0.000000     -0.001724
      0.00000      2.27086      6.63776        -0.000000     -0.000000      0.001724
      0.00000      2.27086     26.96923        -0.000000      0.000000      0.002800
      2.12764      0.00000     19.53104        -0.000000      0.000000     -0.002527
      0.00000      2.27086     16.80687         0.000000     -0.000000      0.002527
      2.12764      2.27086     18.23697        -0.000000     -0.000000     -0.003035
      0.00000      0.00000     18.10094         0.000000      0.000000      0.003035
      0.00000      0.00000      7.94674         0.000000      0.000000      0.002624
      0.00000      0.00000     28.26269         0.000000     -0.000000      0.001480
      2.12764      2.27086     28.39118        -0.000000     -0.000000     -0.002624
      2.12764      2.27086      8.07522         0.000000     -0.000000     -0.001480
      2.12764      0.00000     34.69333         0.000000     -0.000000      0.000524
      2.12764      0.00000     15.15096         0.000000     -0.000000     -0.002769
      2.12764      0.00000     25.30581        -0.000000     -0.000000     -0.000732
      2.12764      0.00000      5.10143         0.000000      0.000000     -0.000451
      0.00000      2.27086     21.18695        -0.000000      0.000000      0.002769
      0.00000      2.27086      1.64458        -0.000000      0.000000     -0.000524
      0.00000      2.27086     31.23648        -0.000000      0.000000      0.000451
      0.00000      2.27086     11.03211         0.000000      0.000000      0.000732
 -----------------------------------------------------------------------------------
    total drift:                                0.000000      0.000000      0.000000
```

Step 3:

```
point 1
DAV:  69    -0.366719262077E+03    0.32458E-06   -0.71265E-06  8739   0.177E-02
   1 F= -.36671926E+03 E0= -.36671926E+03  d E =0.000000E+00
  in kB      -1.59640   -48.87017    -1.24557     0.00000     0.00000     0.00000
  largest force 86.6 meV/Å
point 2
DAV:  17    -0.366724719319E+03    0.15997E-06   -0.65326E-06  7326   0.192E-02
   1 F= -.36672472E+03 E0= -.36672472E+03  d E =0.000000E+00
  in kB      -1.94235   -50.58234    -3.04455     0.00000     0.00000     0.00000
  largest force 24.6 meV/Å
point 3
DAV:  19    -0.366731399759E+03   -0.25096E-06   -0.36741E-06  6894   0.144E-02
   1 F= -.36673140E+03 E0= -.36673140E+03  d E =0.000000E+00
  in kB      -2.69692   -49.96292    -3.36724     0.00000     0.00000     0.00000
  largest force 24.7 meV/Å
point 4
DAV:  23    -0.366737736634E+03   -0.57206E-06   -0.70322E-07  6318   0.103E-02
   1 F= -.36673774E+03 E0= -.36673774E+03  d E =0.000000E+00
  in kB      -2.25406   -47.78744    -1.91856     0.00000     0.00000     0.00000
  largest force 24.2 meV/Å
point 5
DAV:  20    -0.366745809838E+03   -0.81638E-06   -0.64801E-06  7542   0.167E-02
   1 F= -.36674581E+03 E0= -.36674581E+03  d E =0.000000E+00
  in kB      -1.98492   -46.51859    -2.33683     0.00000     0.00000     0.00000
  largest force 25.6 meV/Å
point 6
DAV:  20    -0.366752571029E+03   -0.90571E-06   -0.51357E-06  7128   0.217E-02
   1 F= -.36675257E+03 E0= -.36675257E+03  d E =0.000000E+00
  in kB      -1.93805   -45.37102    -2.52404     0.00000     0.00000     0.00000
  largest force 32.6 meV/Å
point 7
DAV:  21    -0.366760023463E+03    0.82447E-06   -0.87854E-06  9594   0.181E-02
   1 F= -.36676002E+03 E0= -.36676002E+03  d E =0.000000E+00
  in kB      -2.09320   -44.23206    -2.48487     0.00000     0.00000     0.00000
  largest force 31.8 meV/Å
point 8
DAV:  20    -0.366766018627E+03   -0.77755E-06   -0.59735E-06  7146   0.162E-02
   1 F= -.36676602E+03 E0= -.36676602E+03  d E =0.000000E+00
  in kB      -2.13500   -42.35395    -2.37676     0.00000     0.00000     0.00000
  largest force 37.4 meV/Å
point 9
DAV:  16    -0.366767374480E+03   -0.74646E-06   -0.54098E-06  7470   0.189E-02
   1 F= -.36676737E+03 E0= -.36676737E+03  d E =0.000000E+00
  in kB      -2.27597   -41.47855    -2.08688     0.00000     0.00000     0.00000
  largest force 20.8 meV/Å
point 10
DAV:  15    -0.366768209510E+03    0.38346E-06   -0.40137E-06  6876   0.176E-02
   1 F= -.36676821E+03 E0= -.36676821E+03  d E =0.000000E+00
  in kB      -2.63385   -41.53629    -2.76832     0.00000     0.00000     0.00000
  largest force 20.1 meV/Å
point 11
DAV:  14    -0.366768461756E+03   -0.44317E-06   -0.18513E-06  6633   0.111E-02
   1 F= -.36676846E+03 E0= -.36676846E+03  d E =0.000000E+00
  in kB      -2.36424   -41.29789    -2.31685     0.00000     0.00000     0.00000
  largest force 3.6 meV/Å
```

The last point's cell, positions and forces are:

```
  volume of cell :      670.89
      direct lattice vectors                 reciprocal lattice vectors
     4.344963858  0.000000000  0.000000000     0.230151512  0.000000000  0.000000000
     0.000000000  4.677979600  0.000000000     0.000000000  0.213767499  0.000000000
     0.000000000  0.000000000 33.007010608     0.000000000  0.000000000  0.030296594

 POSITION                                       TOTAL-FORCE (eV/Angst)
 -----------------------------------------------------------------------------------
      2.17248      0.00000      7.83058        -0.000000     -0.000000     -0.000706
      2.17248      0.00000     27.76385        -0.000000     -0.000000      0.000902
      0.00000      2.33899      5.24316         0.000000      0.000000     -0.000902
      0.00000      2.33899     25.17643         0.000000      0.000000      0.000706
      2.17248      0.00000     17.78480        -0.000000     -0.000000      0.000033
      0.00000      2.33899     15.22221        -0.000000      0.000000     -0.000033
      2.17248      2.33899     16.57602         0.000000     -0.000000     -0.001239
      0.00000      0.00000     16.43099        -0.000000      0.000000      0.001239
      0.00000      0.00000      6.49886         0.000000     -0.000000      0.000417
      0.00000      0.00000     26.37179        -0.000000      0.000000      0.000070
      2.17248      2.33899     26.50815        -0.000000      0.000000     -0.000417
      2.17248      2.33899      6.63522         0.000000     -0.000000     -0.000070
      2.17248      0.00000     31.57203        -0.000000     -0.000000      0.002617
      2.17248      0.00000     13.57650         0.000000     -0.000000      0.003598
      2.17248      0.00000     23.49518         0.000000     -0.000000     -0.001898
      2.17248      0.00000      3.93823        -0.000000      0.000000      0.000925
      0.00000      2.33899     19.43051        -0.000000     -0.000000     -0.003598
      0.00000      2.33899      1.43498        -0.000000     -0.000000     -0.002617
      0.00000      2.33899     29.06878         0.000000     -0.000000     -0.000925
      0.00000      2.33899      9.51183        -0.000000      0.000000      0.001898
 -----------------------------------------------------------------------------------
    total drift:                                0.000000     -0.000000      0.000000
```

Step 4:

```
point 1
DAV:  68    -0.366169756409E+03   -0.66051E-07   -0.18495E-06  6561   0.138E-02
   1 F= -.36616976E+03 E0= -.36616976E+03  d E =0.000000E+00
  in kB      -3.31453   -51.94760     0.81393     0.00000     0.00000     0.00000
  largest force 121.8 meV/Å
point 2
DAV:  16    -0.366190718023E+03   -0.91452E-06   -0.84760E-06  7263   0.221E-02
   1 F= -.36619072E+03 E0= -.36619072E+03  d E =0.000000E+00
  in kB      -2.89854   -56.26956    -1.95764     0.00000     0.00000     0.00000
  largest force 77.3 meV/Å
point 3
DAV:  13    -0.366194621953E+03    0.18430E-06   -0.89847E-06  7677   0.235E-02
   1 F= -.36619462E+03 E0= -.36619462E+03  d E =0.000000E+00
  in kB      -2.13793   -55.79835    -1.97105     0.00000     0.00000     0.00000
  largest force 11.9 meV/Å
point 4
DAV:  12    -0.366194927217E+03    0.62197E-06   -0.26182E-06  6912   0.166E-02
   1 F= -.36619493E+03 E0= -.36619493E+03  d E =0.000000E+00
  in kB      -2.19724   -55.87786    -2.03355     0.00000     0.00000     0.00000
  largest force 14.8 meV/Å
point 5
DAV:  13    -0.366195657269E+03   -0.37355E-06   -0.58089E-06  6903   0.183E-02
   1 F= -.36619566E+03 E0= -.36619566E+03  d E =0.000000E+00
  in kB      -2.42409   -55.96469    -2.31787     0.00000     0.00000     0.00000
  largest force 16.5 meV/Å
point 6
DAV:  13    -0.366195955155E+03    0.58427E-06   -0.10083E-06  6246   0.113E-02
   1 F= -.36619596E+03 E0= -.36619596E+03  d E =0.000000E+00
  in kB      -2.47773   -55.92327    -2.39268     0.00000     0.00000     0.00000
  largest force 2.7 meV/Å
```

The last point's cell, positions and forces are:

```
  volume of cell :      678.79
      direct lattice vectors                 reciprocal lattice vectors
     4.369907824  0.000000000  0.000000000     0.228837779  0.000000000  0.000000000
     0.000000000  4.818319000  0.000000000     0.000000000  0.207541261  0.000000000
     0.000000000  0.000000000 32.238148982     0.000000000  0.000000000  0.031019151

 POSITION                                       TOTAL-FORCE (eV/Angst)
 -----------------------------------------------------------------------------------
      2.18495      0.00000      7.59773         0.000000      0.000000     -0.002607
      2.18495      0.00000     27.10503        -0.000000      0.000000     -0.002153
      0.00000      2.40916      5.13312        -0.000000      0.000000      0.002153
      0.00000      2.40916     24.64042        -0.000000      0.000000      0.002607
      2.18495      0.00000     17.33382         0.000000      0.000000     -0.001608
      0.00000      2.40916     14.90433        -0.000000     -0.000000      0.001608
      2.18495      2.40916     16.22168        -0.000000     -0.000000      0.001204
      0.00000      0.00000     16.01647         0.000000     -0.000000     -0.001204
      0.00000      0.00000      6.30136         0.000000      0.000000     -0.001116
      0.00000      0.00000     25.76212         0.000000      0.000000      0.001827
      2.18495      2.40916     25.93679        -0.000000     -0.000000      0.001116
      2.18495      2.40916      6.47603        -0.000000     -0.000000     -0.001827
      2.18495      0.00000     30.80966        -0.000000     -0.000000     -0.002297
      2.18495      0.00000     13.27370         0.000000     -0.000000     -0.002682
      2.18495      0.00000     22.97601         0.000000     -0.000000      0.001249
      2.18495      0.00000      3.83913         0.000000      0.000000     -0.002128
      0.00000      2.40916     18.96445        -0.000000      0.000000      0.002682
      0.00000      2.40916      1.42849         0.000000     -0.000000      0.002297
      0.00000      2.40916     28.39902         0.000000      0.000000      0.002128
      0.00000      2.40916      9.26214        -0.000000     -0.000000     -0.001249
 -----------------------------------------------------------------------------------
    total drift:                                0.000000     -0.000000      0.000000
```

Step 5:

```
point 1
DAV:  20    -0.365376341608E+03   -0.75423E-06   -0.75379E-06  6804   0.133E-02
   1 F= -.36537634E+03 E0= -.36537634E+03  d E =0.000000E+00
  in kB      -6.79004   -77.68085   -10.24575     0.00000     0.00000     0.00000
  largest force 179.2 meV/Å
point 2
DAV:  18    -0.365432147594E+03   -0.77637E-06   -0.42083E-06  6867   0.168E-02
   1 F= -.36543215E+03 E0= -.36543215E+03  d E =0.000000E+00
  in kB      -0.52692   -71.28480    -3.88614     0.00000     0.00000     0.00000
  largest force 43.8 meV/Å
point 3
DAV:  17    -0.365442451270E+03   -0.90836E-06   -0.55641E-06  6948   0.176E-02
   1 F= -.36544245E+03 E0= -.36544245E+03  d E =0.000000E+00
  in kB      -1.53521   -69.37872    -2.49393     0.00000     0.00000     0.00000
  largest force 49.9 meV/Å
point 4
DAV:  13    -0.365444446393E+03   -0.88035E-06   -0.47674E-06  7164   0.200E-02
   1 F= -.36544445E+03 E0= -.36544445E+03  d E =0.000000E+00
  in kB      -2.41787   -68.42789    -2.54241     0.00000     0.00000     0.00000
  largest force 12.2 meV/Å
point 5
DAV:  14    -0.365444495392E+03   -0.73724E-07   -0.37608E-07  5697   0.725E-03
   1 F= -.36544450E+03 E0= -.36544450E+03  d E =0.000000E+00
  in kB      -2.16037   -68.18194    -2.58827     0.00000     0.00000     0.00000
  largest force 8.3 meV/Å
point 6
DAV:  18    -0.365419801969E+03   -0.58701E-06   -0.46779E-06  6966   0.139E-02
   1 F= -.36541980E+03 E0= -.36541980E+03  d E =0.000000E+00
  in kB      -2.82304   -65.87993    -1.48027     0.00000     0.00000     0.00000
  largest force 129.6 meV/Å
point 7
DAV:  17    -0.365444733234E+03   -0.61828E-06   -0.53736E-06  7065   0.199E-02
   1 F= -.36544473E+03 E0= -.36544473E+03  d E =0.000000E+00
  in kB      -2.29962   -68.06163    -2.67497     0.00000     0.00000     0.00000
  largest force 11.9 meV/Å
point 8
DAV:  12    -0.365444830544E+03   -0.81521E-06   -0.72743E-06  7281   0.187E-02
   1 F= -.36544483E+03 E0= -.36544483E+03  d E =0.000000E+00
  in kB      -2.23776   -67.72481    -2.35738     0.00000     0.00000     0.00000
  largest force 20.6 meV/Å
point 9
DAV:  12    -0.365445106450E+03   -0.45202E-06   -0.24238E-06  6453   0.168E-02
   1 F= -.36544511E+03 E0= -.36544511E+03  d E =0.000000E+00
  in kB      -2.29041   -67.66907    -2.38964     0.00000     0.00000     0.00000
  largest force 13.4 meV/Å
```

The last point's cell, positions and forces are:

```
  volume of cell :      685.00
      direct lattice vectors                 reciprocal lattice vectors
     4.453921138  0.000000000  0.000000000     0.224521263  0.000000000  0.000000000
     0.000000000  4.962868600  0.000000000     0.000000000  0.201496368  0.000000000
     0.000000000  0.000000000 30.989348096     0.000000000  0.000000000  0.032269153

 POSITION                                       TOTAL-FORCE (eV/Angst)
 -----------------------------------------------------------------------------------
      2.22696      0.00000      7.24183        -0.000000     -0.000000      0.005895
      2.22696      0.00000     26.03023         0.000000      0.000000      0.005778
      0.00000      2.48143      4.95912        -0.000000      0.000000     -0.005778
      0.00000      2.48143     23.74752        -0.000000     -0.000000     -0.005895
      2.22696      0.00000     16.60629         0.000000      0.000000      0.006072
      0.00000      2.48143     14.38306        -0.000000      0.000000     -0.006072
      2.22696      2.48143     15.59892         0.000000      0.000000      0.013442
      0.00000      0.00000     15.39043        -0.000000     -0.000000     -0.013442
      0.00000      0.00000      6.00719        -0.000000      0.000000      0.001313
      0.00000      0.00000     24.78753        -0.000000      0.000000     -0.005207
      2.22696      2.48143     24.98216         0.000000     -0.000000     -0.001313
      2.22696      2.48143      6.20182         0.000000     -0.000000      0.005207
      2.22696      0.00000     29.58343        -0.000000      0.000000      0.006690
      2.22696      0.00000     12.79897         0.000000     -0.000000     -0.005338
      2.22696      0.00000     22.13338        -0.000000      0.000000     -0.003782
      2.22696      0.00000      3.65427        -0.000000     -0.000000     -0.010231
      0.00000      2.48143     18.19038         0.000000      0.000000      0.005338
      0.00000      2.48143      1.40592         0.000000     -0.000000     -0.006690
      0.00000      2.48143     27.33507         0.000000      0.000000      0.010231
      0.00000      2.48143      8.85597         0.000000     -0.000000      0.003782
 -----------------------------------------------------------------------------------
    total drift:                                0.000000      0.000000      0.000000
```

Step 6:

```
point 1
DAV:  54    -0.364476970349E+03    0.72694E-07   -0.86602E-06  9441   0.156E-02
   1 F= -.36447697E+03 E0= -.36447697E+03  d E =0.000000E+00
  in kB      -6.09983   -87.57055    -8.79745     0.00000     0.00000     0.00000
  largest force 121.6 meV/Å
point 2
DAV:  17    -0.364511224107E+03   -0.58423E-06   -0.38583E-06  6705   0.159E-02
   1 F= -.36451122E+03 E0= -.36451122E+03  d E =0.000000E+00
  in kB      -1.18731   -84.17835    -4.61505     0.00000     0.00000     0.00000
  largest force 66.4 meV/Å
point 3
DAV:  18    -0.364529043662E+03    0.15365E-06   -0.50785E-06  7083   0.121E-02
   1 F= -.36452904E+03 E0= -.36452904E+03  d E =0.000000E+00
  in kB      -0.63126   -82.72780    -3.77466     0.00000     0.00000     0.00000
  largest force 84.3 meV/Å
point 4
DAV:  17    -0.364555116102E+03   -0.64701E-06   -0.48606E-06  7263   0.143E-02
   1 F= -.36455512E+03 E0= -.36455512E+03  d E =0.000000E+00
  in kB      -0.31649   -81.78608    -3.74105     0.00000     0.00000     0.00000
  largest force 85.5 meV/Å
point 5
DAV:  18    -0.364595863836E+03   -0.51697E-07   -0.23388E-06  6723   0.130E-02
   1 F= -.36459586E+03 E0= -.36459586E+03  d E =0.000000E+00
  in kB      -1.03282   -81.53644    -5.26675     0.00000     0.00000     0.00000
  largest force 108.1 meV/Å
point 6
DAV:  17    -0.364657733794E+03   -0.63714E-06   -0.35548E-06  7101   0.136E-02
   1 F= -.36465773E+03 E0= -.36465773E+03  d E =0.000000E+00
  in kB      -0.94203   -81.24258    -6.93930     0.00000     0.00000     0.00000
  largest force 160.2 meV/Å
point 7
DAV:  16    -0.364730814963E+03   -0.44664E-06   -0.54381E-06  7074   0.136E-02
   1 F= -.36473081E+03 E0= -.36473081E+03  d E =0.000000E+00
  in kB      -1.18227   -80.86215    -6.75296     0.00000     0.00000     0.00000
  largest force 193.1 meV/Å
point 8
DAV:  16    -0.364816183441E+03   -0.41545E-06   -0.79765E-06  7758   0.158E-02
   1 F= -.36481618E+03 E0= -.36481618E+03  d E =0.000000E+00
  in kB      -1.24136   -80.43820    -5.91670     0.00000     0.00000     0.00000
  largest force 249.5 meV/Å
point 9
DAV:  16    -0.364914221014E+03   -0.21133E-06   -0.39682E-06  6804   0.190E-02
   1 F= -.36491422E+03 E0= -.36491422E+03  d E =0.000000E+00
  in kB      -0.96817   -80.12452    -5.10838     0.00000     0.00000     0.00000
  largest force 291.5 meV/Å
point 10
DAV:  16    -0.365049711570E+03   -0.18843E-06   -0.75431E-06  7137   0.182E-02
   1 F= -.36504971E+03 E0= -.36504971E+03  d E =0.000000E+00
  in kB      -0.48098   -79.81478    -4.01411     0.00000     0.00000     0.00000
  largest force 339.3 meV/Å
point 11
DAV:  18    -0.365202336916E+03    0.47310E-06   -0.24780E-06  6786   0.150E-02
   1 F= -.36520234E+03 E0= -.36520234E+03  d E =0.000000E+00
  in kB       0.09827   -79.77945    -3.39871     0.00000     0.00000     0.00000
  largest force 354.9 meV/Å
point 12
DAV:  16    -0.365396575688E+03   -0.85099E-06   -0.81196E-06  7317   0.242E-02
   1 F= -.36539658E+03 E0= -.36539658E+03  d E =0.000000E+00
  in kB      -0.36042   -79.75509    -2.50696     0.00000     0.00000     0.00000
  largest force 360.9 meV/Å
point 13
DAV:  17    -0.365557303890E+03   -0.46478E-06   -0.40394E-06  7002   0.178E-02
   1 F= -.36555730E+03 E0= -.36555730E+03  d E =0.000000E+00
  in kB      -4.46171   -80.64620    -5.59516     0.00000     0.00000     0.00000
  largest force 374.0 meV/Å
point 14
DAV:  16    -0.365713106664E+03   -0.14729E-06   -0.58939E-06  7209   0.155E-02
   1 F= -.36571311E+03 E0= -.36571311E+03  d E =0.000000E+00
  in kB      -4.00792   -80.55657    -2.21730     0.00000     0.00000     0.00000
  largest force 368.6 meV/Å
point 15
DAV:  19    -0.365850335285E+03   -0.59099E-06   -0.32117E-06  6939   0.173E-02
   1 F= -.36585034E+03 E0= -.36585034E+03  d E =0.000000E+00
  in kB      -5.65673   -81.09319    -5.28668     0.00000     0.00000     0.00000
  largest force 344.6 meV/Å
point 16
DAV:  19    -0.365970458142E+03   -0.48706E-06   -0.33121E-06  7047   0.147E-02
   1 F= -.36597046E+03 E0= -.36597046E+03  d E =0.000000E+00
  in kB      -6.94289   -80.28928    -1.70321     0.00000     0.00000     0.00000
  largest force 263.2 meV/Å
point 17
DAV:  19    -0.366044690453E+03   -0.96185E-06   -0.46904E-06  7803   0.187E-02
   1 F= -.36604469E+03 E0= -.36604469E+03  d E =0.000000E+00
  in kB      -0.18945   -79.98839    -5.51688     0.00000     0.00000     0.00000
  largest force 163.4 meV/Å
point 18
DAV:  17    -0.366076844348E+03   -0.78548E-06   -0.78984E-06  7524   0.177E-02
   1 F= -.36607684E+03 E0= -.36607684E+03  d E =0.000000E+00
  in kB      -9.75333   -78.75617    -4.83042     0.00000     0.00000     0.00000
  largest force 108.3 meV/Å
```

The last point's cell, positions and forces are:

```
  volume of cell :      613.45
      direct lattice vectors                 reciprocal lattice vectors
     4.715524047  0.000000000  0.000000000     0.212065507  0.000000000  0.000000000
     0.000000000  5.111754700  0.000000000     0.000000000  0.195627541  0.000000000
     0.000000000  0.000000000 25.449618160     0.000000000  0.000000000  0.039293320

 POSITION                                       TOTAL-FORCE (eV/Angst)
 -----------------------------------------------------------------------------------
      2.35776      0.00000      6.83709        -0.000000      0.000000     -0.023606
      2.35776      0.00000     20.59196         0.000000      0.000000     -0.037359
      0.00000      2.55588      4.85766         0.000000     -0.000000      0.037359
      0.00000      2.55588     18.61252        -0.000000     -0.000000      0.023606
      2.35776      0.00000     13.70629         0.000000      0.000000     -0.081128
      0.00000      2.55588     11.74333         0.000000     -0.000000      0.081128
      2.35776      2.55588     12.76510        -0.000000     -0.000000     -0.035529
      0.00000      0.00000     12.68452         0.000000      0.000000      0.035529
      0.00000      0.00000      5.79136         0.000000     -0.000000      0.027471
      0.00000      0.00000     19.54722        -0.000000     -0.000000      0.108333
      2.35776      2.55588     19.65825        -0.000000      0.000000     -0.027471
      2.35776      2.55588      5.90240         0.000000      0.000000     -0.108333
      2.35776      0.00000     24.00883         0.000000     -0.000000      0.015863
      2.35776      0.00000     10.27399        -0.000000     -0.000000     -0.033950
      2.35776      0.00000     17.12720         0.000000     -0.000000     -0.032040
      2.35776      0.00000      3.46391        -0.000000     -0.000000      0.087696
      0.00000      2.55588     15.17563        -0.000000     -0.000000      0.033950
      0.00000      2.55588      1.44079        -0.000000      0.000000     -0.015863
      0.00000      2.55588     21.98570         0.000000      0.000000     -0.087696
      0.00000      2.55588      8.32242         0.000000     -0.000000      0.032040
 -----------------------------------------------------------------------------------
    total drift:                                0.000000     -0.000000      0.000000
```

The table follows the longest of each kind of bond that the unstrained crystal has, which are the contacts within 1.2 times an atom's nearest distance and under 1 Å longer than the sum of the covalent radii. Together, the steps are:

| strain (%) | stress (GPa) | energy (meV/atom) | volume (Å³/atom) | space group | longest Ba–Si (Å) | longest Ba–Ti (Å) | longest Si–Ti (Å) | longest Ti–Ti (Å) |
| --- | --- | --- | --- | --- | --- | --- | --- | --- |
| 0.00 | -0.045 | 0.00 | 34.357 | P4/nmm | 3.456 | 3.767 | 2.579 | 3.027 |
| 3.00 | 1.583 | 4.89 | 34.792 | Pmmn | 3.491 | 3.802 | 2.599 | 3.069 |
| 6.09 | 3.179 | 20.38 | 35.114 | Pmmn | 3.529 | 3.831 | 2.621 | 3.115 |
| 9.27 | 3.849 | 43.93 | 33.544 | Pmmn | 3.608 | 3.814 | 2.655 | 3.196 |
| 12.55 | 5.314 | 72.55 | 33.940 | Pmmn | 3.654 | 3.817 | 2.677 | 3.259 |
| 15.93 | 6.492 | 110.10 | 34.250 | Pmmn | 3.704 | 3.778 | 2.694 | 3.341 |
| 19.41 | 7.568 | 78.51 | 30.673 | Pmmn | 3.781 | 3.597 | 2.724 | 3.479 |

At step 6 the atoms were still moving when the relaxation stopped, with a force of 108 meV/Å, so that row is no relaxed state. In the relaxed steps the other five stresses stay within 0.015 GPa of the unstrained cell's. The first step's rise in stress over its strain is 54.3 GPa. The work of a step is the mean of stress times volume at its two ends, times its logarithmic strain, summed over the components. Up to step 5 that comes to 109.6 meV per atom, against a rise in energy of 110.1.

The stress was at its highest in the last relaxed step, and the next step did not settle, so that stress, 6.49 GPa at a strain of 15.9%, is only a lower bound on this path's strength. By the last relaxed step a new bond has formed, Ba–Si, from 4.47 Å at rest to 3.59, so the structure is rearranging and not only stretching. A contact that was no bond at rest counts as a new one once it comes from beyond 1.25 to within 1.15 times its atom's nearest distance at rest, or from beyond 1.5 to within 1.2, if it is then under 1 Å longer than the sum of the covalent radii.

### The shear on (0 0 1) along [0 1 0]

In Cartesian axes the plane's normal is (0.00, 0.00, 1.00), and the side that it faces slides along (0.00, 1.00, 0.00). Each step adds a strain of 4% to the last cell. Step 4, where the stress falls, started without a guess.

Step 1:

```
point 1
DAV:  33    -0.367623012787E+03    0.29610E-05   -0.27079E-05  6381   0.390E-02
   1 F= -.36762301E+03 E0= -.36762301E+03  d E =0.000000E+00
  in kB      -1.83006    -2.93913    -2.07790     0.00000    -0.36933     0.00000
  largest force 41.0 meV/Å
point 2
DAV:  19    -0.367626097468E+03    0.51765E-06   -0.13032E-06  6147   0.151E-02
   1 F= -.36762610E+03 E0= -.36762610E+03  d E =0.000000E+00
  in kB      -2.63609    -2.39249    -2.86787     0.00000    -1.50260     0.00000
  largest force 14.6 meV/Å
point 3
DAV:  18    -0.367626505838E+03    0.30432E-07   -0.32414E-06  6849   0.163E-02
   1 F= -.36762651E+03 E0= -.36762651E+03  d E =0.000000E+00
  in kB      -2.47818    -1.93548    -2.05346     0.00000    -1.70681     0.00000
  largest force 21.4 meV/Å
point 4
DAV:  14    -0.367628339466E+03   -0.13944E-07   -0.14261E-07  5076   0.503E-03
   1 F= -.36762834E+03 E0= -.36762834E+03  d E =0.000000E+00
  in kB      -2.23443    -2.08992    -1.95112     0.00000    -1.41092     0.00000
  largest force 9.8 meV/Å
point 5
DAV:  24    -0.367634080885E+03   -0.49876E-06   -0.34097E-06  7749   0.171E-02
   1 F= -.36763408E+03 E0= -.36763408E+03  d E =0.000000E+00
  in kB      -1.63789    -2.26406    -1.59818     0.00000    -0.63745     0.00000
  largest force 36.2 meV/Å
point 6
DAV:  21    -0.367637986189E+03   -0.36947E-06   -0.74969E-06  8163   0.196E-02
   1 F= -.36763799E+03 E0= -.36763799E+03  d E =0.000000E+00
  in kB      -1.58065    -2.57268    -2.19278     0.00000    -0.58844     0.00000
  largest force 25.5 meV/Å
point 7
DAV:  17    -0.367639662170E+03   -0.41483E-06   -0.33373E-06  7254   0.156E-02
   1 F= -.36763966E+03 E0= -.36763966E+03  d E =0.000000E+00
  in kB      -2.28006    -2.47143    -2.40946     0.00000    -0.98211     0.00000
  largest force 9.6 meV/Å
point 8
DAV:  15    -0.367639947303E+03   -0.18519E-06   -0.41151E-06  6840   0.149E-02
   1 F= -.36763995E+03 E0= -.36763995E+03  d E =0.000000E+00
  in kB      -2.40893    -2.29987    -2.43174     0.00000    -1.09127     0.00000
  largest force 4.6 meV/Å
```

The last point's cell, positions and forces are:

```
  volume of cell :      687.93
      direct lattice vectors                 reciprocal lattice vectors
     4.281511838  0.000000000  0.000000000     0.233562358  0.000000000  0.000000000
     0.000000000  4.277453814  0.000000000     0.000000000  0.233783939 -0.009326302
     0.000000000  1.498493804 37.562988887     0.000000000  0.000000000  0.026621950

 POSITION                                       TOTAL-FORCE (eV/Angst)
 -----------------------------------------------------------------------------------
      2.14076      4.60026      9.82409         0.000000      0.001250      0.000586
      2.14076      5.45487     30.61141        -0.000000     -0.000631      0.001172
      0.00000      2.45980      6.95158        -0.000000      0.000631     -0.001172
      0.00000      3.31442     27.73890         0.000000     -0.001250     -0.000586
      2.14076      5.02850     20.21737         0.000000      0.000277     -0.001013
      0.00000      2.88617     17.34562        -0.000000     -0.000277      0.001013
      2.14076      2.88839     18.78538         0.000000     -0.000327     -0.000569
      0.00000      5.02629     18.77761        -0.000000      0.000327      0.000569
      0.00000      4.59990      8.39019        -0.000000     -0.003574      0.002962
      0.00000      1.17703     29.17268        -0.000000      0.002359      0.001539
      2.14076      3.31478     29.17280        -0.000000      0.003574     -0.002962
      2.14076      2.46019      8.39031        -0.000000     -0.002359     -0.001539
      2.14076      1.50019     35.85607        -0.000000      0.001313     -0.002120
      2.14076      0.73260     15.68189         0.000000      0.001484      0.002199
      2.14076      1.16241     26.07384        -0.000000     -0.000460     -0.001213
      2.14076      0.31085      5.35492        -0.000000      0.001363     -0.002982
      0.00000      2.90462     21.88110        -0.000000     -0.001484     -0.002199
      0.00000      2.13703      1.70692         0.000000     -0.001313      0.002120
      0.00000      3.32637     32.20806        -0.000000     -0.001363      0.002982
      0.00000      2.47481     11.48915         0.000000      0.000460      0.001213
 -----------------------------------------------------------------------------------
    total drift:                                0.000000      0.000000      0.000000
```

Step 2:

```
point 1
DAV:  35    -0.367602402767E+03   -0.43826E-06   -0.65953E-06  6552   0.160E-02
   1 F= -.36760240E+03 E0= -.36760240E+03  d E =0.000000E+00
  in kB      -2.20917    -3.60442    -2.97054     0.00000    -1.32081     0.00000
  largest force 23.2 meV/Å
point 2
DAV:  17    -0.367604680158E+03    0.19884E-06   -0.58590E-06  6975   0.167E-02
   1 F= -.36760468E+03 E0= -.36760468E+03  d E =0.000000E+00
  in kB      -2.28958    -2.16637    -2.29921     0.00000    -1.84653     0.00000
  largest force 7.6 meV/Å
point 3
DAV:  19    -0.367605663918E+03   -0.38166E-06   -0.35546E-06  7389   0.172E-02
   1 F= -.36760566E+03 E0= -.36760566E+03  d E =0.000000E+00
  in kB      -2.36669    -1.91621    -2.17978     0.00000    -2.17765     0.00000
  largest force 13.0 meV/Å
point 4
DAV:  16    -0.367606240980E+03   -0.42472E-06   -0.35302E-06  6750   0.155E-02
   1 F= -.36760624E+03 E0= -.36760624E+03  d E =0.000000E+00
  in kB      -2.16421    -2.09083    -1.92154     0.00000    -2.05269     0.00000
  largest force 12.3 meV/Å
point 5
DAV:  22    -0.367600373725E+03   -0.86742E-06   -0.44406E-06  7740   0.193E-02
   1 F= -.36760037E+03 E0= -.36760037E+03  d E =0.000000E+00
  in kB      -1.47056    -3.33412    -1.41408     0.00000    -1.41620     0.00000
  largest force 78.2 meV/Å
point 6
DAV:  21    -0.367606721024E+03    0.15312E-06   -0.94277E-06  8613   0.243E-02
   1 F= -.36760672E+03 E0= -.36760672E+03  d E =0.000000E+00
  in kB      -1.98763    -2.52223    -1.93701     0.00000    -1.78639     0.00000
  largest force 21.2 meV/Å
point 7
DAV:  15    -0.367607165550E+03    0.57652E-06   -0.17356E-06  6120   0.182E-02
   1 F= -.36760717E+03 E0= -.36760717E+03  d E =0.000000E+00
  in kB      -2.02151    -2.62047    -1.98770     0.00000    -1.77028     0.00000
  largest force 23.0 meV/Å
point 8
DAV:  16    -0.367608419045E+03   -0.21050E-06   -0.24221E-06  6723   0.163E-02
   1 F= -.36760842E+03 E0= -.36760842E+03  d E =0.000000E+00
  in kB      -2.22211    -2.64033    -2.42134     0.00000    -1.82882     0.00000
  largest force 14.6 meV/Å
point 9
DAV:  16    -0.367608948845E+03   -0.56436E-07   -0.46076E-06  6813   0.172E-02
   1 F= -.36760895E+03 E0= -.36760895E+03  d E =0.000000E+00
  in kB      -2.23783    -2.29610    -2.32471     0.00000    -2.00552     0.00000
  largest force 12.0 meV/Å
```

The last point's cell, positions and forces are:

```
  volume of cell :      688.22
      direct lattice vectors                 reciprocal lattice vectors
     4.284300223  0.000000000  0.000000000     0.233410347  0.000000000  0.000000000
     0.000000000  4.267458030 -0.000000000     0.000000000  0.234331537 -0.018638292
    -0.000000000  2.994000443 37.642330028    -0.000000000  0.000000000  0.026565837

 POSITION                                       TOTAL-FORCE (eV/Angst)
 -----------------------------------------------------------------------------------
      2.14215      4.80828      9.84816        -0.000000      0.000064      0.007098
      2.14215      2.45765     30.67065        -0.000000     -0.000194      0.001947
      0.00000      2.67008      6.97168         0.000000      0.000194     -0.001947
      0.00000      4.58691     27.79417         0.000000     -0.000064     -0.007098
      2.14215      5.76830     20.26045        -0.000000      0.000396     -0.004298
      0.00000      3.62689     17.38188        -0.000000     -0.000396      0.004298
      2.14215      3.63151     18.82057        -0.000000      0.000611      0.000184
      0.00000      5.76367     18.82176         0.000000     -0.000611     -0.000184
      0.00000      4.80573      8.41300        -0.000000      0.003062     -0.001199
      0.00000      2.45607     29.23185        -0.000000     -0.003940     -0.000690
      2.14215      4.58946     29.22933         0.000000     -0.003062      0.001199
      2.14215      2.67166      8.41048         0.000000      0.003940      0.000690
      2.14215      2.97067     35.92614         0.000000     -0.001837     -0.001875
      2.14215      1.46901     15.72296        -0.000000      0.001193      0.005884
      2.14215      2.43079     26.13443         0.000000      0.001167     -0.000797
      2.14215      0.52121      5.37979        -0.000000     -0.001371     -0.011874
      0.00000      3.65872     21.91937         0.000000     -0.001193     -0.005884
      0.00000      2.15706      1.71619        -0.000000      0.001837      0.001875
      0.00000      4.60652     32.26254         0.000000      0.001371      0.011874
      0.00000      2.69694     11.50790        -0.000000     -0.001167      0.000797
 -----------------------------------------------------------------------------------
    total drift:                                0.000000     -0.000000      0.000000
```

Step 3:

```
point 1
DAV:  33    -0.367462967057E+03   -0.25809E-05   -0.95312E-06  6696   0.391E-02
   1 F= -.36746297E+03 E0= -.36746297E+03  d E =0.000000E+00
  in kB      -2.15160    -2.16829    -1.19030     0.00000   -15.01054     0.00000
  largest force 328.1 meV/Å
point 2
DAV:  24    -0.367561960660E+03   -0.97875E-06   -0.90630E-06  6795   0.127E-02
   1 F= -.36756196E+03 E0= -.36756196E+03  d E =0.000000E+00
  in kB      -1.95441    -1.80736    -2.71458     0.00000    -0.97643     0.00000
  largest force 56.4 meV/Å
point 3
DAV:  20    -0.367558404902E+03   -0.85955E-06   -0.80072E-06  7587   0.164E-02
   1 F= -.36755840E+03 E0= -.36755840E+03  d E =0.000000E+00
  in kB      -2.01467    -2.57956    -1.32573     0.00000    -2.55802     0.00000
  largest force 50.8 meV/Å
point 4
DAV:  20    -0.367566097708E+03   -0.31593E-06   -0.34529E-06  6894   0.123E-02
   1 F= -.36756610E+03 E0= -.36756610E+03  d E =0.000000E+00
  in kB      -2.66425    -2.47485    -2.43989     0.00000    -3.31923     0.00000
  largest force 24.9 meV/Å
point 5
DAV:  17    -0.367566225047E+03    0.41759E-06   -0.45662E-06  6795   0.135E-02
   1 F= -.36756623E+03 E0= -.36756623E+03  d E =0.000000E+00
  in kB      -2.15317    -2.33893    -2.27148     0.00000    -2.93111     0.00000
  largest force 13.6 meV/Å
point 6
DAV:  16    -0.367566687172E+03   -0.66739E-06   -0.16897E-06  6318   0.125E-02
   1 F= -.36756669E+03 E0= -.36756669E+03  d E =0.000000E+00
  in kB      -2.29960    -2.27607    -2.30247     0.00000    -2.71456     0.00000
  largest force 3.9 meV/Å
```

The last point's cell, positions and forces are:

```
  volume of cell :      689.89
      direct lattice vectors                 reciprocal lattice vectors
     4.285987272  0.000000000  0.000000000     0.233318472  0.000000000 -0.000000000
    -0.000000000  4.254746442 -0.000000000     0.000000000  0.235031632 -0.027871577
     0.000000000  4.486290277 37.831376940    -0.000000000  0.000000000  0.026433085

 POSITION                                       TOTAL-FORCE (eV/Angst)
 -----------------------------------------------------------------------------------
      2.14299      5.12399      9.91105        -0.000000      0.001897      0.002676
      2.14299      7.87967     30.80365         0.000000      0.002582      0.002864
      0.00000      2.98874      7.02773         0.000000     -0.002582     -0.002864
      0.00000      5.74442     27.92033         0.000000     -0.001897     -0.002676
      2.14299      6.50148     20.35766         0.000000      0.002804      0.000704
      0.00000      4.36693     17.47372         0.000000     -0.002804     -0.000704
      2.14299      4.37144     18.91281        -0.000000     -0.001493     -0.001276
      0.00000      6.49697     18.91857         0.000000      0.001493      0.001276
      0.00000      5.11997      8.47390        -0.000000      0.001336     -0.000832
      0.00000      3.61995     29.36553        -0.000000      0.002570      0.000122
      2.14299      5.74844     29.35748         0.000000     -0.001336      0.000832
      2.14299      2.99372      8.46585        -0.000000     -0.002570     -0.000122
      2.14299      4.40912     36.10357         0.000000     -0.000025     -0.000688
      2.14299      2.21782     15.82002        -0.000000     -0.000458     -0.000391
      2.14299      3.59480     26.26541         0.000000      0.000492     -0.001207
      2.14299      0.83627      5.42907        -0.000000     -0.000501     -0.001938
      0.00000      4.39584     22.01136         0.000000      0.000458      0.000391
      0.00000      2.20455      1.72781         0.000000      0.000025      0.000688
      0.00000      5.77739     32.40231         0.000000      0.000501      0.001938
      0.00000      3.01886     11.56597         0.000000     -0.000492      0.001207
 -----------------------------------------------------------------------------------
    total drift:                                0.000000      0.000000      0.000000
```

Step 4:

```
point 1
DAV:  71    -0.367407698896E+03    0.54749E-06   -0.55652E-06  7551   0.175E-02
   1 F= -.36740770E+03 E0= -.36740770E+03  d E =0.000000E+00
  in kB      -2.16392    -2.20571    -1.19845     0.00000   -15.74843     0.00000
  largest force 328.1 meV/Å
point 2
DAV:  27    -0.367515955550E+03   -0.36682E-06   -0.77962E-06  6858   0.120E-02
   1 F= -.36751596E+03 E0= -.36751596E+03  d E =0.000000E+00
  in kB      -1.59876    -1.52745    -2.24645     0.00000    -1.01858     0.00000
  largest force 58.2 meV/Å
point 3
DAV:  20    -0.367520501804E+03    0.78104E-06   -0.11727E-06  6048   0.130E-02
   1 F= -.36752050E+03 E0= -.36752050E+03  d E =0.000000E+00
  in kB      -2.63937    -2.30740    -1.65398     0.00000    -2.29475     0.00000
  largest force 28.6 meV/Å
point 4
DAV:  17    -0.367521936146E+03   -0.60410E-06   -0.30013E-06  6156   0.129E-02
   1 F= -.36752194E+03 E0= -.36752194E+03  d E =0.000000E+00
  in kB      -2.23573    -2.53729    -2.71985     0.00000    -2.82473     0.00000
  largest force 17.5 meV/Å
point 5
DAV:  21    -0.367524175836E+03   -0.13693E-06   -0.96925E-07  6129   0.113E-02
   1 F= -.36752418E+03 E0= -.36752418E+03  d E =0.000000E+00
  in kB      -2.07737    -2.45739    -2.88039     0.00000    -2.82699     0.00000
  largest force 30.9 meV/Å
point 6
DAV:  23    -0.367531118954E+03   -0.57666E-06   -0.48293E-06  7866   0.172E-02
   1 F= -.36753112E+03 E0= -.36753112E+03  d E =0.000000E+00
  in kB      -1.87673    -2.05018    -2.77682     0.00000    -2.28663     0.00000
  largest force 29.3 meV/Å
point 7
DAV:  31    -0.367541067305E+03    0.49204E-06   -0.17445E-06  5940   0.828E-03
   1 F= -.36754107E+03 E0= -.36754107E+03  d E =0.000000E+00
  in kB      -2.18433    -2.18892    -2.56172     0.00000    -1.49815     0.00000
  largest force 19.4 meV/Å
point 8
DAV:  31    -0.367550198352E+03    0.54690E-06   -0.18058E-06  6705   0.145E-02
   1 F= -.36755020E+03 E0= -.36755020E+03  d E =0.000000E+00
  in kB      -2.23388    -2.16956    -2.43834     0.00000    -0.71226     0.00000
  largest force 9.1 meV/Å
point 9
DAV:  31    -0.367559098115E+03    0.87893E-06   -0.11826E-06  6111   0.109E-02
   1 F= -.36755910E+03 E0= -.36755910E+03  d E =0.000000E+00
  in kB      -2.35845    -2.30422    -2.20143     0.00000     0.05848     0.00000
  largest force 18.2 meV/Å
point 10
DAV:  14    -0.367567327549E+03   -0.11823E-06   -0.37945E-06  5724   0.704E-03
   1 F= -.36756733E+03 E0= -.36756733E+03  d E =0.000000E+00
  in kB      -2.60663    -2.65289    -2.63835     0.00000     0.70763     0.00000
  largest force 16.0 meV/Å
point 11
DAV:  26    -0.367575460939E+03   -0.31200E-06   -0.15732E-06  7236   0.117E-02
   1 F= -.36757546E+03 E0= -.36757546E+03  d E =0.000000E+00
  in kB      -2.39550    -2.28550    -2.05629     0.00000     1.03765     0.00000
  largest force 26.2 meV/Å
point 12
DAV:  28    -0.367584337228E+03   -0.41228E-06   -0.21378E-06  6201   0.143E-02
   1 F= -.36758434E+03 E0= -.36758434E+03  d E =0.000000E+00
  in kB      -2.40833    -2.25042    -2.02977     0.00000     1.40244     0.00000
  largest force 20.7 meV/Å
point 13
DAV:  16    -0.367592566898E+03   -0.93856E-06   -0.88269E-06  7209   0.824E-03
   1 F= -.36759257E+03 E0= -.36759257E+03  d E =0.000000E+00
  in kB      -2.06672    -2.15608    -1.76873     0.00000     1.68065     0.00000
  largest force 14.3 meV/Å
point 14
DAV:  27    -0.367601443512E+03   -0.69084E-06   -0.19467E-06  7344   0.117E-02
   1 F= -.36760144E+03 E0= -.36760144E+03  d E =0.000000E+00
  in kB      -2.52872    -2.58680    -2.78180     0.00000     1.68423     0.00000
  largest force 16.4 meV/Å
point 15
DAV:  26    -0.367610549100E+03   -0.44256E-07   -0.18092E-06  6660   0.143E-02
   1 F= -.36761055E+03 E0= -.36761055E+03  d E =0.000000E+00
  in kB      -2.26304    -2.66720    -2.93626     0.00000     1.51522     0.00000
  largest force 19.9 meV/Å
point 16
DAV:  14    -0.367616839922E+03   -0.21575E-06   -0.42776E-07  5697   0.106E-02
   1 F= -.36761684E+03 E0= -.36761684E+03  d E =0.000000E+00
  in kB      -2.11722    -2.61232    -2.82627     0.00000     1.76646     0.00000
  largest force 19.3 meV/Å
point 17
DAV:  25    -0.367620876409E+03   -0.69930E-06   -0.21997E-06  7254   0.147E-02
   1 F= -.36762088E+03 E0= -.36762088E+03  d E =0.000000E+00
  in kB      -2.17668    -2.30720    -2.19537     0.00000     1.95500     0.00000
  largest force 21.1 meV/Å
point 18
DAV:  20    -0.367622247345E+03    0.38395E-06   -0.53163E-06  7074   0.145E-02
   1 F= -.36762225E+03 E0= -.36762225E+03  d E =0.000000E+00
  in kB      -2.17120    -2.07005    -2.02715     0.00000     1.86981     0.00000
  largest force 9.6 meV/Å
```

The last point's cell, positions and forces are:

```
  volume of cell :      687.57
      direct lattice vectors                 reciprocal lattice vectors
     4.282615427  0.000000000  0.000000000     0.233502171 -0.000000000  0.000000000
     0.000000000  4.271170397  0.000000000     0.000000000  0.234127864 -0.037513057
    -0.000000000  6.022704599 37.589124374     0.000000000 -0.000000000  0.026603440

 POSITION                                       TOTAL-FORCE (eV/Angst)
 -----------------------------------------------------------------------------------
      2.14131      3.68691      9.84267         0.000000      0.003255     -0.002870
      2.14131      6.60238     30.62260         0.000000      0.000853     -0.002219
     -0.00000      1.55591      6.96652        -0.000000     -0.000853      0.002219
     -0.00000      4.47138     27.74645        -0.000000     -0.003255      0.002870
      2.14131      7.27942     20.23077        -0.000000      0.000981      0.004866
     -0.00000      5.15004     17.35835         0.000000     -0.000981     -0.004866
      2.14131      5.14655     18.79634         0.000000     -0.001562     -0.009457
     -0.00000      3.01174     18.79278        -0.000000      0.001562      0.009457
     -0.00000      3.68889      8.40518        -0.000000      0.000114      0.005614
     -0.00000      6.60424     29.18204        -0.000000      0.005491      0.004856
      2.14131      8.74057     29.18395         0.000000     -0.000114     -0.005614
      2.14131      1.55405      8.40708         0.000000     -0.005491     -0.004856
      2.14131      6.04687     35.87573         0.000000      0.005708     -0.003456
      2.14131      3.03526     15.69807         0.000000     -0.001628     -0.001339
      2.14131      6.62597     26.08451        -0.000000     -0.000476      0.003619
      2.14131      3.70867      5.37289         0.000000      0.001521     -0.000890
     -0.00000      5.12303     21.89105        -0.000000      0.001628      0.001339
     -0.00000      2.11142      1.71339        -0.000000     -0.005708      0.003456
     -0.00000      8.72079     32.21623        -0.000000     -0.001521      0.000890
     -0.00000      5.80349     11.50461         0.000000      0.000476     -0.003619
 -----------------------------------------------------------------------------------
    total drift:                                0.000000      0.000000      0.000000
```

The table follows the longest of each kind of bond that the unstrained crystal has, which are the contacts within 1.2 times an atom's nearest distance and under 1 Å longer than the sum of the covalent radii. Together, the steps are:

| strain (%) | stress (GPa) | energy (meV/atom) | volume (Å³/atom) | space group | longest Ba–Si (Å) | longest Ba–Ti (Å) | longest Si–Ti (Å) | longest Ti–Ti (Å) |
| --- | --- | --- | --- | --- | --- | --- | --- | --- |
| 0.00 | 0.000 | 0.00 | 34.357 | P4/nmm | 3.456 | 3.767 | 2.579 | 3.027 |
| 4.00 | 0.109 | 0.35 | 34.396 | P21/m | 3.462 | 3.779 | 2.580 | 3.027 |
| 7.99 | 0.201 | 1.90 | 34.411 | P21/m | 3.464 | 3.778 | 2.580 | 3.025 |
| 11.97 | 0.271 | 4.02 | 34.494 | P21/m | 3.457 | 3.769 | 2.581 | 3.021 |
| 16.06 | -0.187 | 1.24 | 34.379 | P21/m | 3.463 | 3.777 | 2.581 | 3.025 |

In the relaxed steps the other five stresses stay within 0.026 GPa of the unstrained cell's. The first step's rise in stress over its strain is 2.7 GPa. The work of a step is the mean of stress times volume at its two ends, times its logarithmic strain, summed over the components. Up to step 3 that comes to 3.8 meV per atom, against a rise in energy of 4.0.

The highest stress is 0.27 GPa, at step 3, so the peak lies at a strain between 8.0 and 16.1%. If the curve bends downwards, no step rises by more than the one before it, so the peak is at most 2 × 0.271 − 0.201 = 0.34 GPa. The strength is then 0.27 to 0.34 GPa. At step 4 the bond that has stretched most in proportion, which need not be the longest, is Ba–Ti, from 3.77 Å at rest to 3.78.

### All the loads

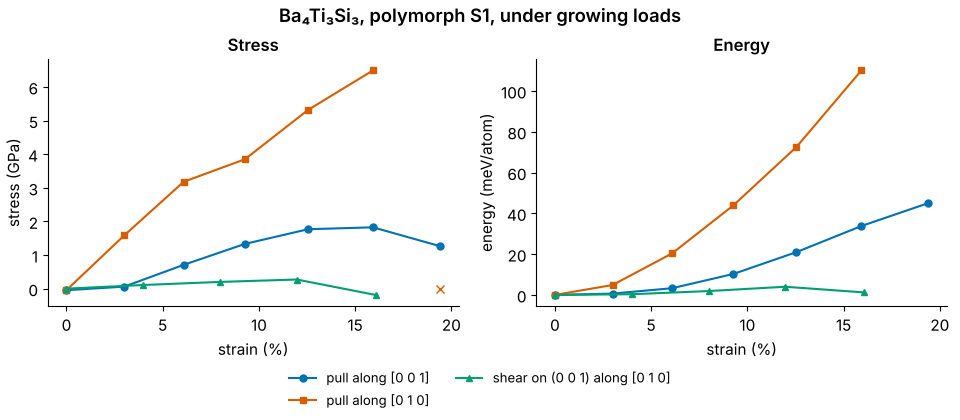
The stress (left) and the energy (right) of polymorph S1 along each load, with the other strains and the atoms relaxed at every step. A curve's peak, which lies near its highest point, is its ideal strength. A curve that ends without a peak gives only a lower bound on its strength. A cross at zero stress marks the strain of a further step, which isn't drawn since its atoms didn't settle.

This structure's mechanical stability is undecided, so a strain that broke its symmetry might meet no resistance. In the pull along [0 1 0], the atoms were still moving when the last step stopped, with a force of 108 meV/Å. By then the volume had changed by -10.4% in that step and one Ba–Si contact had come from 4.47 Å at rest to a bond's 3.37, so the structure may have been changing into another. These strengths are for a perfect crystal at 0 K, with its symmetry kept, and along these loads alone. The weakest direction may be another, and vibrations and flaws would lower them all. Their ranges come from the steps' size alone, and leave out the k-mesh and the functional's error.

## Vibrations at the zone centre, in DFT: polymorph S1 of Ba4Ti3Si3

### The relaxed cell

Frequencies are curvatures of the energy at its minimum, and a low one moves a lot with a small error in the structure. So the cell and the atoms were relaxed again with the settings that give the forces: r²SCAN+rVV10 in our DFT code, with projector-augmented waves up to 500 eV and a mesh of 8×8×1 k-points through Γ. All the runs here are without spin polarisation or spin–orbit coupling, so what follows holds for the unpolarised crystal only. Our DFT code's steps follow, between which the energy can also shift slightly as the basis follows the cell. The aim was forces under 0.004 eV/Å and stresses under 0.01 GPa.

| Step | Energy above the lowest (meV/atom) | Largest force component (eV/Å) | Pressure (GPa) |
| --- | --- | --- | --- |
| 1 | 0.107 | 0.0355 | -0.010 |
| 2 | 0.025 | 0.0075 | 0.008 |
| 3 | 0.009 | 0.0048 | 0.012 |
| 4 | 0.001 | 0.0010 | -0.003 |
| 5 | 0.000 | 0.0009 | 0.000 |

The volume went from 34.471 to 34.559 Å³ per atom. The total energy at rest is -3327.9422 eV per atom, which compares only with runs of the same build and settings. The space group is P4/nmm and the point group 4/mmm. The primitive cell that it returned, averaged over that symmetry, has these vectors, as rows in Å. They fix the Cartesian axes x, y and z of every tensor below:

```
 4.2779   0.0000   0.0000
 0.0000   4.2779   0.0000
 0.0000   0.0000  37.7679
```

These are also the axes a, b and c to which the modes' labels refer.

| Atom | Fractional coordinates in the primitive cell |
| --- | --- |
| Si1 | 0.50000 0.00000 0.26249 |
| Si2 | 0.50000 0.00000 0.81371 |
| Si3 | 0.00000 0.50000 0.18629 |
| Si4 | 0.00000 0.50000 0.73751 |
| Si5 | 0.50000 0.00000 0.53804 |
| Si6 | 0.00000 0.50000 0.46196 |
| Ti1 | 0.50000 0.50000 0.50000 |
| Ti2 | 0.00000 0.00000 0.50000 |
| Ti3 | 0.00000 0.00000 0.22447 |
| Ti4 | 0.00000 0.00000 0.77553 |
| Ti5 | 0.50000 0.50000 0.77553 |
| Ti6 | 0.50000 0.50000 0.22447 |
| Ba1 | 0.50000 0.00000 0.95439 |
| Ba2 | 0.50000 0.00000 0.41800 |
| Ba3 | 0.50000 0.00000 0.69351 |
| Ba4 | 0.50000 0.00000 0.14351 |
| Ba5 | 0.00000 0.50000 0.58200 |
| Ba6 | 0.00000 0.50000 0.04561 |
| Ba7 | 0.00000 0.50000 0.85649 |
| Ba8 | 0.00000 0.50000 0.30649 |

These runs are without spin, though the magnetic study finds moments on Ti in this polymorph, so the structure and the frequencies lack their effect, which is in no error bar.

On the 8×8×1 k-mesh, r²SCAN+rVV10 gives this structure no gap. The levels are filled as a metal's, with a Gaussian smearing of 0.1 eV, and the frequencies can depend on both that width and the mesh. The response to an electric field wasn't calculated, as that is done here only for gaps above 0.3 eV.

### Displaced cells and force constants

Each atom that symmetry doesn't relate to an earlier one was moved by 0.015 Å, in as many directions as its site's symmetry needs, and in both senses unless symmetry turns one into the other. That takes 18 cells, where there would be 120 without symmetry. Our DFT code returned these energies in eV (at zero smearing) and forces along x, y and z in eV/Å, with the shifts in Å:

```
at rest; energy -66558.844844
Si1 0.00000 0.00000 -0.00013
Si2 0.00000 0.00000 0.00087
Si3 0.00000 0.00000 -0.00087
Si4 0.00000 0.00000 0.00013
Si5 0.00000 0.00000 -0.00006
Si6 0.00000 0.00000 0.00006
Ti1 0.00000 0.00000 0.00000
Ti2 0.00000 0.00000 0.00000
Ti3 0.00000 0.00000 0.00002
Ti4 0.00000 0.00000 -0.00002
Ti5 0.00000 0.00000 -0.00002
Ti6 0.00000 0.00000 0.00002
Ba1 0.00000 0.00000 -0.00020
Ba2 0.00000 0.00000 0.00022
Ba3 0.00000 0.00000 0.00028
Ba4 0.00000 0.00000 0.00060
Ba5 0.00000 0.00000 -0.00022
Ba6 0.00000 0.00000 0.00020
Ba7 0.00000 0.00000 -0.00060
Ba8 0.00000 0.00000 -0.00028

Si1 moved by 0.00169 0.00000 0.01490; energy -66558.843793
Si1 -0.01351 0.00000 -0.10277
Si2 0.00000 0.00000 0.00095
Si3 0.00037 0.00000 0.00309
Si4 0.00000 0.00000 0.00011
Si5 0.00000 0.00000 0.00032
Si6 -0.00002 0.00000 -0.00203
Ti1 0.00000 0.00000 0.00070
Ti2 0.00001 0.00000 0.00070
Ti3 0.00994 0.00000 0.04344
Ti4 0.00000 0.00000 -0.00006
Ti5 0.00000 0.00000 -0.00006
Ti6 0.00096 0.00000 0.04347
Ba1 0.00000 0.00000 0.00000
Ba2 -0.00002 0.00000 0.00151
Ba3 0.00000 0.00000 0.00035
Ba4 0.00003 0.00000 -0.00152
Ba5 0.00000 0.00000 -0.00046
Ba6 -0.00001 0.00000 0.00024
Ba7 0.00000 0.00000 -0.00062
Ba8 0.00226 0.00000 0.01264

Si1 moved by -0.00169 0.00000 -0.01490; energy -66558.844338
Si1 0.01411 0.00000 0.10369
Si2 0.00000 0.00000 0.00078
Si3 -0.00036 0.00000 -0.00491
Si4 0.00000 0.00000 0.00016
Si5 0.00000 0.00000 -0.00044
Si6 0.00002 0.00000 0.00205
Ti1 -0.00001 0.00000 -0.00069
Ti2 0.00000 0.00000 -0.00069
Ti3 -0.01072 0.00000 -0.04412
Ti4 0.00000 0.00000 0.00001
Ti5 0.00000 0.00000 0.00002
Ti6 -0.00091 0.00000 -0.04410
Ba1 0.00000 0.00000 -0.00039
Ba2 0.00002 0.00000 -0.00111
Ba3 0.00000 0.00000 0.00021
Ba4 -0.00003 0.00000 0.00283
Ba5 0.00000 0.00000 0.00003
Ba6 0.00001 0.00000 0.00017
Ba7 0.00000 0.00000 -0.00059
Ba8 -0.00213 0.00000 -0.01292

Si2 moved by 0.00169 0.00000 0.01490; energy -66558.843734
Si1 0.00000 0.00000 -0.00005
Si2 -0.01347 0.00000 -0.09728
Si3 -0.00001 0.00000 -0.00103
Si4 0.00037 0.00000 0.00407
Si5 0.00000 0.00000 0.00035
Si6 -0.00001 0.00000 0.00013
Ti1 0.00000 0.00000 -0.00016
Ti2 0.00001 0.00000 -0.00016
Ti3 0.00000 0.00000 0.00009
Ti4 0.00972 0.00000 0.04195
Ti5 0.00084 0.00000 0.04197
Ti6 0.00000 0.00000 0.00009
Ba1 -0.00010 0.00000 -0.00126
Ba2 0.00000 0.00000 0.00019
Ba3 0.00004 0.00000 -0.00043
Ba4 -0.00001 0.00000 0.00044
Ba5 -0.00001 0.00000 -0.00014
Ba6 0.00003 0.00000 -0.00100
Ba7 0.00260 0.00000 0.01256
Ba8 0.00000 0.00000 -0.00032

Si2 moved by -0.00169 0.00000 -0.01490; energy -66558.844457
Si1 0.00000 0.00000 -0.00022
Si2 0.01406 0.00000 0.10040
Si3 0.00001 0.00000 -0.00070
Si4 -0.00036 0.00000 -0.00393
Si5 0.00000 0.00000 -0.00046
Si6 0.00000 0.00000 -0.00002
Ti1 -0.00001 0.00000 0.00016
Ti2 0.00000 0.00000 0.00016
Ti3 0.00000 0.00000 -0.00005
Ti4 -0.01049 0.00000 -0.04292
Ti5 -0.00080 0.00000 -0.04289
Ti6 0.00000 0.00000 -0.00005
Ba1 0.00010 0.00000 0.00074
Ba2 0.00000 0.00000 0.00024
Ba3 -0.00004 0.00000 0.00117
Ba4 0.00001 0.00000 0.00077
Ba5 0.00001 0.00000 -0.00030
Ba6 -0.00003 0.00000 0.00137
Ba7 -0.00246 0.00000 -0.01326
Ba8 0.00000 0.00000 -0.00023

Si5 moved by 0.00169 0.00000 0.01490; energy -66558.843859
Si1 0.00000 0.00000 0.00025
Si2 0.00000 0.00000 0.00128
Si3 0.00000 0.00000 -0.00079
Si4 -0.00002 0.00000 -0.00195
Si5 -0.01350 0.00000 -0.10413
Si6 0.00041 0.00000 0.00476
Ti1 0.00090 0.00000 0.04313
Ti2 0.00994 0.00000 0.04311
Ti3 0.00000 0.00000 -0.00006
Ti4 0.00000 0.00000 0.00062
Ti5 0.00001 0.00000 0.00062
Ti6 0.00000 0.00000 -0.00006
Ba1 0.00000 0.00000 -0.00019
Ba2 0.00002 0.00000 -0.00046
Ba3 -0.00002 0.00000 0.00159
Ba4 0.00000 0.00000 0.00051
Ba5 0.00228 0.00000 0.01263
Ba6 0.00000 0.00000 0.00018
Ba7 0.00000 0.00000 -0.00073
Ba8 0.00000 0.00000 -0.00030

Si5 moved by -0.00169 0.00000 -0.01490; energy -66558.844247
Si1 0.00000 0.00000 -0.00052
Si2 0.00000 0.00000 0.00046
Si3 0.00001 0.00000 -0.00094
Si4 0.00002 0.00000 0.00212
Si5 0.01410 0.00000 0.10515
Si6 -0.00040 0.00000 -0.00472
Ti1 -0.00085 0.00000 -0.04379
Ti2 -0.01072 0.00000 -0.04381
Ti3 0.00000 0.00000 0.00011
Ti4 0.00000 0.00000 -0.00066
Ti5 -0.00001 0.00000 -0.00065
Ti6 0.00000 0.00000 0.00011
Ba1 0.00000 0.00000 -0.00021
Ba2 -0.00002 0.00000 0.00102
Ba3 0.00002 0.00000 -0.00106
Ba4 0.00000 0.00000 0.00069
Ba5 -0.00215 0.00000 -0.01278
Ba6 0.00000 0.00000 0.00022
Ba7 0.00000 0.00000 -0.00046
Ba8 0.00000 0.00000 -0.00027

Ti1 moved by 0.00169 0.00000 0.01490; energy -66558.844056
Si1 0.00001 0.00000 0.00057
Si2 0.00000 0.00000 0.00070
Si3 0.00000 0.00000 -0.00103
Si4 0.00000 0.00000 0.00082
Si5 0.00085 0.00000 0.04403
Si6 0.00994 0.00000 0.04287
Ti1 -0.01563 0.00000 -0.10492
Ti2 0.00397 0.00000 -0.01111
Ti3 0.00000 0.00000 0.00018
Ti4 0.00000 0.00000 0.00014
Ti5 0.00000 0.00000 0.00001
Ti6 0.00000 0.00000 0.00004
Ba1 0.00000 0.00000 -0.00016
Ba2 0.00004 0.00000 0.01446
Ba3 0.00000 0.00000 -0.00029
Ba4 0.00000 0.00000 0.00061
Ba5 0.00082 0.00000 0.01425
Ba6 0.00000 0.00000 0.00024
Ba7 0.00000 0.00000 -0.00059
Ba8 0.00000 0.00000 -0.00082

Ti1 moved by -0.00169 0.00000 -0.01490; energy -66558.844055
Si1 -0.00001 0.00000 -0.00082
Si2 0.00000 0.00000 0.00103
Si3 0.00000 0.00000 -0.00070
Si4 0.00000 0.00000 -0.00057
Si5 -0.00090 0.00000 -0.04290
Si6 -0.01071 0.00000 -0.04405
Ti1 0.01645 0.00000 0.10497
Ti2 -0.00400 0.00000 0.01111
Ti3 0.00000 0.00000 -0.00014
Ti4 0.00000 0.00000 -0.00018
Ti5 0.00000 0.00000 -0.00004
Ti6 -0.00001 0.00000 -0.00001
Ba1 0.00000 0.00000 -0.00024
Ba2 -0.00002 0.00000 -0.01425
Ba3 0.00000 0.00000 0.00082
Ba4 0.00000 0.00000 0.00059
Ba5 -0.00081 0.00000 -0.01446
Ba6 0.00000 0.00000 0.00016
Ba7 0.00000 0.00000 -0.00061
Ba8 0.00000 0.00000 0.00029

Ti3 moved by 0.00168 0.00168 0.01481; energy -66558.843845
Si1 0.01064 0.00090 0.04406
Si2 0.00000 0.00000 0.00093
Si3 0.00083 0.00966 0.04051
Si4 0.00000 0.00000 0.00010
Si5 0.00000 0.00000 -0.00015
Si6 0.00001 0.00000 0.00069
Ti1 -0.00001 -0.00001 0.00016
Ti2 0.00001 0.00001 0.00003
Ti3 -0.01639 -0.01530 -0.10323
Ti4 0.00000 -0.00001 0.00031
Ti5 0.00000 0.00000 -0.00001
Ti6 0.00401 0.00397 -0.00735
Ba1 -0.00001 -0.00001 -0.00037
Ba2 0.00000 0.00000 -0.00039
Ba3 0.00000 0.00000 0.00027
Ba4 0.00084 -0.00003 0.01248
Ba5 0.00000 0.00000 -0.00012
Ba6 0.00002 0.00001 -0.00075
Ba7 0.00000 0.00000 -0.00088
Ba8 0.00004 0.00080 0.01374

Ti3 moved by -0.00168 -0.00168 -0.01481; energy -66558.844248
Si1 -0.00988 -0.00095 -0.04295
Si2 0.00000 0.00000 0.00080
Si3 -0.00080 -0.01042 -0.04382
Si4 0.00000 0.00000 0.00017
Si5 0.00000 0.00000 0.00003
Si6 -0.00001 0.00000 -0.00059
Ti1 0.00000 0.00000 -0.00016
Ti2 0.00000 0.00000 -0.00002
Ti3 0.01557 0.01613 0.10394
Ti4 0.00000 -0.00001 -0.00035
Ti5 0.00000 0.00000 -0.00004
Ti6 -0.00397 -0.00401 0.00737
Ba1 0.00001 0.00001 -0.00001
Ba2 0.00000 0.00000 0.00081
Ba3 0.00000 0.00000 0.00029
Ba4 -0.00085 0.00004 -0.01186
Ba5 0.00000 0.00000 -0.00031
Ba6 -0.00002 -0.00001 0.00119
Ba7 0.00000 0.00000 -0.00034
Ba8 -0.00005 -0.00079 -0.01412

Ba1 moved by 0.00169 0.00000 0.01490; energy -66558.844662
Si1 0.00000 0.00000 0.00006
Si2 -0.00010 0.00000 -0.00009
Si3 0.00003 0.00000 -0.00206
Si4 -0.00001 0.00000 0.00016
Si5 0.00000 0.00000 -0.00005
Si6 0.00000 0.00000 0.00004
Ti1 0.00000 0.00000 0.00004
Ti2 0.00000 0.00000 0.00004
Ti3 -0.00001 0.00000 -0.00016
Ti4 0.00001 0.00000 -0.00099
Ti5 0.00002 0.00000 -0.00099
Ti6 -0.00001 0.00000 -0.00015
Ba1 -0.00034 0.00000 -0.01831
Ba2 0.00000 0.00000 0.00020
Ba3 0.00001 0.00000 0.00037
Ba4 0.00003 0.00000 0.00002
Ba5 0.00000 0.00000 -0.00029
Ba6 0.00025 0.00000 0.01254
Ba7 0.00012 0.00000 0.00981
Ba8 0.00000 0.00000 -0.00019

Ba1 moved by -0.00169 0.00000 -0.01490; energy -66558.844764
Si1 0.00000 0.00000 -0.00033
Si2 0.00010 0.00000 0.00191
Si3 -0.00003 0.00000 0.00031
Si4 0.00001 0.00000 0.00010
Si5 0.00000 0.00000 -0.00007
Si6 0.00000 0.00000 0.00008
Ti1 -0.00001 0.00000 -0.00004
Ti2 0.00001 0.00000 -0.00004
Ti3 0.00002 0.00000 0.00021
Ti4 -0.00001 0.00000 0.00096
Ti5 -0.00003 0.00000 0.00096
Ti6 0.00001 0.00000 0.00021
Ba1 0.00033 0.00000 0.01792
Ba2 0.00000 0.00000 0.00023
Ba3 -0.00001 0.00000 0.00018
Ba4 -0.00003 0.00000 0.00114
Ba5 0.00000 0.00000 -0.00015
Ba6 -0.00024 0.00000 -0.01196
Ba7 -0.00012 0.00000 -0.01125
Ba8 0.00000 0.00000 -0.00037

Ba2 moved by 0.00169 0.00000 0.01490; energy -66558.844479
Si1 -0.00002 0.00000 0.00122
Si2 0.00000 0.00000 0.00084
Si3 -0.00001 0.00000 -0.00079
Si4 0.00000 0.00000 -0.00010
Si5 0.00002 0.00000 -0.00078
Si6 0.00228 0.00000 0.01293
Ti1 0.00002 0.00000 0.01444
Ti2 0.00084 0.00000 0.01445
Ti3 0.00001 0.00000 -0.00058
Ti4 0.00000 0.00000 0.00008
Ti5 0.00000 0.00000 0.00008
Ti6 0.00000 0.00000 -0.00058
Ba1 0.00000 0.00000 -0.00022
Ba2 -0.00322 0.00000 -0.04530
Ba3 0.00000 0.00000 0.00011
Ba4 0.00001 0.00000 0.00047
Ba5 -0.00006 0.00000 0.00012
Ba6 0.00000 0.00000 0.00013
Ba7 0.00000 0.00000 -0.00056
Ba8 0.00013 0.00000 0.00406

Ba2 moved by -0.00169 0.00000 -0.01490; energy -66558.844537
Si1 0.00002 0.00000 -0.00140
Si2 0.00000 0.00000 0.00089
Si3 0.00001 0.00000 -0.00094
Si4 0.00000 0.00000 0.00038
Si5 -0.00002 0.00000 0.00069
Si6 -0.00215 0.00000 -0.01249
Ti1 -0.00003 0.00000 -0.01427
Ti2 -0.00079 0.00000 -0.01427
Ti3 0.00000 0.00000 0.00062
Ti4 0.00000 0.00000 -0.00012
Ti5 0.00000 0.00000 -0.00012
Ti6 0.00000 0.00000 0.00063
Ba1 0.00000 0.00000 -0.00018
Ba2 0.00305 0.00000 0.04510
Ba3 0.00000 0.00000 0.00044
Ba4 -0.00001 0.00000 0.00074
Ba5 0.00006 0.00000 -0.00054
Ba6 0.00000 0.00000 0.00027
Ba7 0.00000 0.00000 -0.00065
Ba8 -0.00014 0.00000 -0.00478

Ba3 moved by 0.00169 0.00000 0.01490; energy -66558.844402
Si1 0.00000 0.00000 -0.00007
Si2 0.00004 0.00000 0.00008
Si3 0.00000 0.00000 -0.00091
Si4 0.00226 0.00000 0.01309
Si5 -0.00002 0.00000 0.00131
Si6 0.00000 0.00000 0.00005
Ti1 -0.00001 0.00000 -0.00055
Ti2 0.00001 0.00000 -0.00055
Ti3 0.00000 0.00000 0.00001
Ti4 0.00082 0.00000 0.01407
Ti5 0.00004 0.00000 0.01407
Ti6 0.00000 0.00000 0.00001
Ba1 0.00001 0.00000 -0.00011
Ba2 0.00000 0.00000 0.00005
Ba3 -0.00322 0.00000 -0.04572
Ba4 0.00000 0.00000 0.00062
Ba5 0.00013 0.00000 0.00411
Ba6 0.00000 0.00000 0.00030
Ba7 -0.00007 0.00000 0.00044
Ba8 0.00000 0.00000 -0.00031

Ba3 moved by -0.00169 0.00000 -0.01490; energy -66558.844604
Si1 0.00000 0.00000 -0.00021
Si2 -0.00004 0.00000 0.00169
Si3 0.00000 0.00000 -0.00082
Si4 -0.00213 0.00000 -0.01247
Si5 0.00002 0.00000 -0.00134
Si6 0.00000 0.00000 0.00007
Ti1 0.00000 0.00000 0.00055
Ti2 0.00000 0.00000 0.00055
Ti3 0.00000 0.00000 0.00004
Ti4 -0.00078 0.00000 -0.01396
Ti5 -0.00004 0.00000 -0.01396
Ti6 0.00000 0.00000 0.00004
Ba1 -0.00001 0.00000 -0.00030
Ba2 0.00000 0.00000 0.00038
Ba3 0.00305 0.00000 0.04562
Ba4 0.00000 0.00000 0.00058
Ba5 -0.00014 0.00000 -0.00473
Ba6 0.00000 0.00000 0.00011
Ba7 0.00007 0.00000 -0.00163
Ba8 0.00000 0.00000 -0.00024

Ba4 moved by 0.00169 0.00000 0.01490; energy -66558.844632
Si1 0.00003 0.00000 -0.00226
Si2 -0.00001 0.00000 0.00070
Si3 0.00260 0.00000 0.01215
Si4 0.00000 0.00000 0.00012
Si5 0.00000 0.00000 -0.00015
Si6 0.00000 0.00000 -0.00007
Ti1 -0.00001 0.00000 0.00001
Ti2 0.00000 0.00000 0.00001
Ti3 0.00087 0.00000 0.01242
Ti4 0.00000 0.00000 -0.00030
Ti5 0.00000 0.00000 -0.00029
Ti6 -0.00003 0.00000 0.01242
Ba1 0.00003 0.00000 -0.00073
Ba2 0.00001 0.00000 0.00008
Ba3 0.00000 0.00000 0.00030
Ba4 -0.00352 0.00000 -0.04534
Ba5 0.00000 0.00000 -0.00017
Ba6 0.00011 0.00000 0.01066
Ba7 -0.00002 0.00000 -0.00031
Ba8 -0.00007 0.00000 0.00077

Ba4 moved by -0.00169 0.00000 -0.01490; energy -66558.844407
Si1 -0.00003 0.00000 0.00208
Si2 0.00001 0.00000 0.00103
Si3 -0.00246 0.00000 -0.01367
Si4 0.00000 0.00000 0.00015
Si5 0.00000 0.00000 0.00003
Si6 0.00000 0.00000 0.00020
Ti1 0.00000 0.00000 -0.00001
Ti2 0.00001 0.00000 -0.00001
Ti3 -0.00083 0.00000 -0.01208
Ti4 0.00000 0.00000 0.00025
Ti5 -0.00001 0.00000 0.00025
Ti6 0.00003 0.00000 -0.01208
Ba1 -0.00003 0.00000 0.00038
Ba2 -0.00001 0.00000 0.00035
Ba3 0.00000 0.00000 0.00026
Ba4 0.00335 0.00000 0.04573
Ba5 0.00000 0.00000 -0.00026
Ba6 -0.00012 0.00000 -0.01039
Ba7 0.00002 0.00000 -0.00090
Ba8 0.00007 0.00000 -0.00130
```

The force constants are Φ(iα, jβ) = −ΔF(jβ)/Δu(iα), with the forces at rest taken off. In the first cell the force on Si1 changes by -0.10351 eV/Å along its shift, so its spring that way is 0.10351/0.015 = 6.901 eV/Å² from this one sense. The two senses are averaged, and symmetry supplies the other atoms.

An exact Φ is symmetric, and each row sums to zero over the atoms, since moving the whole crystal costs nothing. The raw one is asymmetric by 0.00011 eV/Å² in root mean square and 0.00098 at most, and its sums miss zero by up to 0.0044. Both faults were taken out. That repair, weighted by the masses and applied to a mode's eigenvector, measures the mode's noise, which is taken as no less than the root-mean-square asymmetry divided by the mode's mean mass, weighted by the squared displacements. For the lowest mode its size is 3.69e-06 eV/Å²/amu, which is worth 521.47 × √3.69e-06 = 1.0 cm⁻¹. A mode whose frequency is under its own noise can't be told from zero.

Each site's own block of Φ gives the springs that hold it when all other atoms stand still, and the frequencies at which it would rattle alone:

| Site | Atoms | Principal springs (eV/Å²) | Lone frequencies (cm⁻¹) |
| --- | --- | --- | --- |
| Si1 | 2 | 6.93 8.18 8.18 | 259 281 281 |
| Si2 | 2 | 6.63 8.16 8.16 | 253 281 281 |
| Si5 | 2 | 7.02 8.18 8.18 | 261 281 281 |
| Ti1 | 2 | 7.04 9.50 9.50 | 200 232 232 |
| Ti3 | 4 | 6.99 9.37 9.52 | 199 231 233 |
| Ba1 | 2 | 0.20 0.20 1.22 | 20 20 49 |
| Ba2 | 2 | 1.86 1.86 3.03 | 61 61 77 |
| Ba3 | 2 | 1.86 1.86 3.06 | 61 61 78 |
| Ba4 | 2 | 2.03 2.03 3.05 | 63 63 78 |

### The modes

Dividing Φ by the square roots of the two masses gives the dynamical matrix, whose eigenvalues are the squared frequencies. Three are the crystal's rigid translations, which leaves 57 optical modes. The matrix was first split by the point group's representations, so that each mode has a label however close two frequencies lie. By symmetry the optical modes are 8A1g + 2B1g + 10Eg, allowed in Raman spectra alone; 8A2u + 9Eu, allowed in infrared spectra alone; B2u, allowed in neither.

For the highest mode the eigenvalue is 0.4296 eV/Å²/amu, and 521.47 × √0.4296 = 341.8 cm⁻¹. The number of atoms that take part is the inverse of the sum of the squares of their shares of the kinetic energy.

| Mode | cm⁻¹ | THz | Symmetry | Allowed in | Atoms taking part | Kinetic energy and motion |
| --- | --- | --- | --- | --- | --- | --- |
| 1 | 5.7 | 0.17 | Eg | Raman | 8.5 | Ba 63%, Ti 23% |
| 2 | 8.8 | 0.26 | Eu | infrared | 6.9 | Ba 75%, Ti 15% |
| 3 | 12.5 | 0.37 | Eu | infrared | 7.0 | Ba 81% |
| 4 | 16.9 | 0.51 | A1g | Raman | 9.4 | Ba 63%, Ti 23% |
| 5 | 21.1 | 0.63 | A2u | infrared | 5.8 | Ba 83% |
| 6 | 26.0 | 0.78 | Eg | Raman | 2.0 | Ba 100% |
| 7 | 31.6 | 0.95 | A2u | infrared | 12.1 | Ba 70%, Ti 19% |
| 8 | 55.4 | 1.66 | Eg | Raman | 3.9 | Ba 99% |
| 9 | 57.1 | 1.71 | Eu | infrared | 4.1 | Ba 99% |
| 10 | 57.4 | 1.72 | Eg | Raman | 6.1 | Ba 99% |
| 11 | 59.7 | 1.79 | A1g | Raman | 3.2 | Ba 98% |
| 12 | 75.1 | 2.25 | A1g | Raman | 3.3 | Ba 99% |
| 13 | 77.9 | 2.34 | A2u | infrared | 4.3 | Ba 99% |
| 14 | 81.4 | 2.44 | A1g | Raman | 7.0 | Ba 100% |
| 15 | 98.9 | 2.96 | Eu | infrared | 5.7 | Ti 45%, Ba 36%, Si 19% |
| 16 | 100.9 | 3.03 | Eg | Raman | 10.8 | Ti 45%, Ba 37%, Si 19% |
| 17 | 101.0 | 3.03 | Eu | infrared | 11.3 | Ti 45%, Ba 37%, Si 19% |
| 18 | 118.6 | 3.55 | A2u | infrared | 12.3 | Ba 40%, Ti 36%, Si 23% |
| 19 | 119.8 | 3.59 | A1g | Raman | 11.6 | Ba 41%, Ti 36%, Si 24% |
| 20 | 125.0 | 3.75 | A2u | infrared | 6.2 | Ti 38%, Ba 37%, Si 25% |
| 21 | 180.3 | 5.41 | Eg | Raman | 4.0 | Ti 58%, Si 41% |
| 22 | 181.1 | 5.43 | Eg | Raman | 8.1 | Ti 59%, Si 41% |
| 23 | 181.2 | 5.43 | Eu | infrared | 7.9 | Ti 59%, Si 41% |
| 24 | 189.1 | 5.67 | B1g | Raman | 2.0 | Ti 100% |
| 25 | 191.8 | 5.75 | B1g | Raman | 4.0 | Ti 100% |
| 26 | 192.4 | 5.77 | B2u | silent | 4.0 | Ti 100% |
| 27 | 260.5 | 7.81 | A1g | Raman | 5.0 | Si 99%; stretches Ti–Si |
| 28 | 261.8 | 7.85 | A2u | infrared | 4.0 | Si 99%; stretches Ti–Si |
| 29 | 267.8 | 8.03 | A1g | Raman | 2.6 | Si 99%; stretches Ti–Si |
| 30 | 311.0 | 9.32 | A2u | infrared | 8.8 | Si 61%, Ti 38%; stretches Ti–Si |
| 31 | 311.6 | 9.34 | A1g | Raman | 7.5 | Si 62%, Ti 38%; stretches Ti–Si |
| 32 | 315.1 | 9.45 | A2u | infrared | 4.5 | Si 62%, Ti 38%; stretches Ti–Si |
| 33 | 332.8 | 9.98 | Eg | Raman | 6.8 | Si 68%, Ti 32%; stretches Ti–Si |
| 34 | 332.8 | 9.98 | Eu | infrared | 7.3 | Si 68%, Ti 32%; stretches Ti–Si |
| 35 | 333.6 | 10.00 | Eu | infrared | 3.8 | Si 67%, Ti 33%; stretches Ti–Si |
| 36 | 340.7 | 10.22 | Eg | Raman | 7.8 | Si 58%, Ti 41%; stretches Ti–Si |
| 37 | 340.9 | 10.22 | Eu | infrared | 7.5 | Si 59%, Ti 41%; stretches Ti–Si |
| 38 | 341.8 | 10.25 | Eg | Raman | 4.1 | Si 58%, Ti 41%; stretches Ti–Si |

The eigenvectors of the lowest and highest modes follow, weighted by mass and of unit length, with one partner of any degenerate set:

| Atom | 6 cm⁻¹ (Eg) | 9 cm⁻¹ (Eu) | 12 cm⁻¹ (Eu) | 341 cm⁻¹ (Eu) | 342 cm⁻¹ (Eg) |
| --- | --- | --- | --- | --- | --- |
| Si1 | -0.052 0.176 0.000 | -0.012 -0.040 0.000 | 0.110 0.046 0.000 | 0.427 0.009 0.000 | -0.061 0.004 0.000 |
| Si2 | 0.052 -0.178 0.000 | -0.012 -0.041 0.000 | 0.110 0.046 0.000 | -0.332 -0.007 0.000 | -0.043 0.003 0.000 |
| Si3 | -0.052 0.178 0.000 | -0.012 -0.041 0.000 | 0.110 0.046 0.000 | -0.332 -0.007 0.000 | 0.043 -0.003 0.000 |
| Si4 | 0.052 -0.176 0.000 | -0.012 -0.040 0.000 | 0.110 0.046 0.000 | 0.427 0.009 0.000 | 0.061 -0.004 0.000 |
| Si5 | 0.000 -0.001 0.000 | 0.058 0.196 0.000 | -0.081 -0.033 0.000 | 0.008 0.000 0.000 | 0.534 -0.033 0.000 |
| Si6 | 0.000 0.001 0.000 | 0.058 0.196 0.000 | -0.081 -0.033 0.000 | 0.008 0.000 0.000 | -0.534 0.033 0.000 |
| Ti1 | 0.000 0.000 0.000 | 0.076 0.256 0.000 | -0.105 -0.043 0.000 | -0.006 0.000 0.000 | 0.450 0.028 0.000 |
| Ti2 | 0.000 0.000 0.000 | 0.076 0.256 0.000 | -0.105 -0.043 0.000 | -0.006 0.000 0.000 | -0.450 -0.028 0.000 |
| Ti3 | -0.068 0.231 0.000 | -0.016 -0.053 0.000 | 0.143 0.059 0.000 | -0.355 0.006 0.000 | 0.050 0.002 0.000 |
| Ti4 | 0.068 -0.230 0.000 | -0.016 -0.053 0.000 | 0.144 0.059 0.000 | 0.283 -0.008 0.000 | 0.037 0.003 0.000 |
| Ti5 | 0.068 -0.231 0.000 | -0.016 -0.053 0.000 | 0.143 0.059 0.000 | -0.355 0.006 0.000 | -0.050 -0.002 0.000 |
| Ti6 | -0.068 0.230 0.000 | -0.016 -0.053 0.000 | 0.144 0.059 0.000 | 0.283 -0.008 0.000 | -0.037 -0.003 0.000 |
| Ba1 | 0.002 -0.006 0.000 | -0.116 -0.389 0.000 | -0.459 -0.190 0.000 | 0.000 0.000 0.000 | 0.000 0.000 0.000 |
| Ba2 | -0.005 0.015 0.000 | 0.126 0.424 0.000 | -0.169 -0.070 0.000 | 0.000 0.000 0.000 | 0.033 -0.002 0.000 |
| Ba3 | 0.111 -0.378 0.000 | -0.021 -0.071 0.000 | 0.237 0.098 0.000 | -0.025 -0.001 0.000 | -0.003 0.000 0.000 |
| Ba4 | -0.113 0.384 0.000 | -0.031 -0.105 0.000 | 0.221 0.091 0.000 | 0.025 0.001 0.000 | -0.003 0.000 0.000 |
| Ba5 | 0.005 -0.015 0.000 | 0.126 0.424 0.000 | -0.169 -0.070 0.000 | 0.000 0.000 0.000 | -0.033 0.002 0.000 |
| Ba6 | -0.002 0.006 0.000 | -0.116 -0.389 0.000 | -0.459 -0.190 0.000 | 0.000 0.000 0.000 | 0.000 0.000 0.000 |
| Ba7 | 0.113 -0.384 0.000 | -0.031 -0.105 0.000 | 0.221 0.091 0.000 | 0.025 0.001 0.000 | 0.003 0.000 0.000 |
| Ba8 | -0.111 0.378 0.000 | -0.021 -0.071 0.000 | 0.237 0.098 0.000 | -0.025 -0.001 0.000 | 0.003 0.000 0.000 |

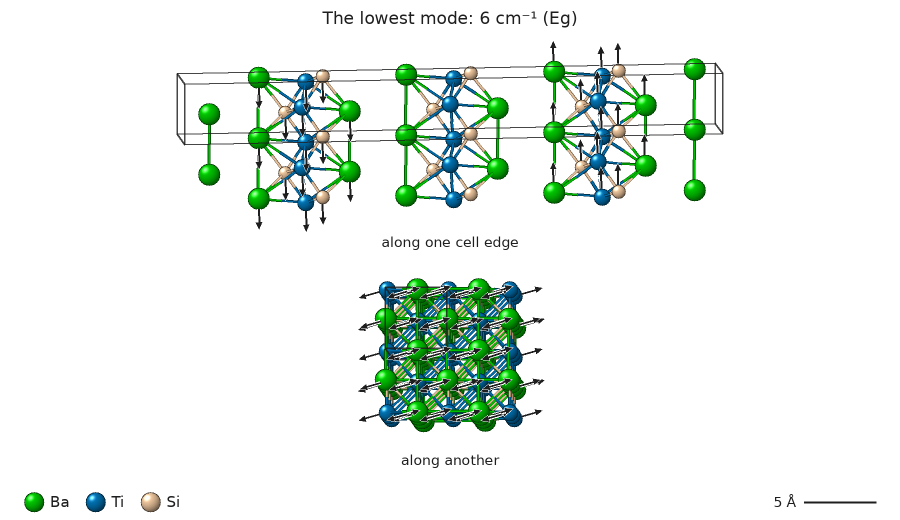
The lowest mode of polymorph S1 of Ba4Ti3Si3, at 6 cm⁻¹ (Eg). Its kinetic energy and motion: Ba 63%, Ti 23%. One of its partners is drawn. The arrows give the atoms' displacements, much enlarged and seen along two edges of the cell. Those under 15% of the largest are left out.

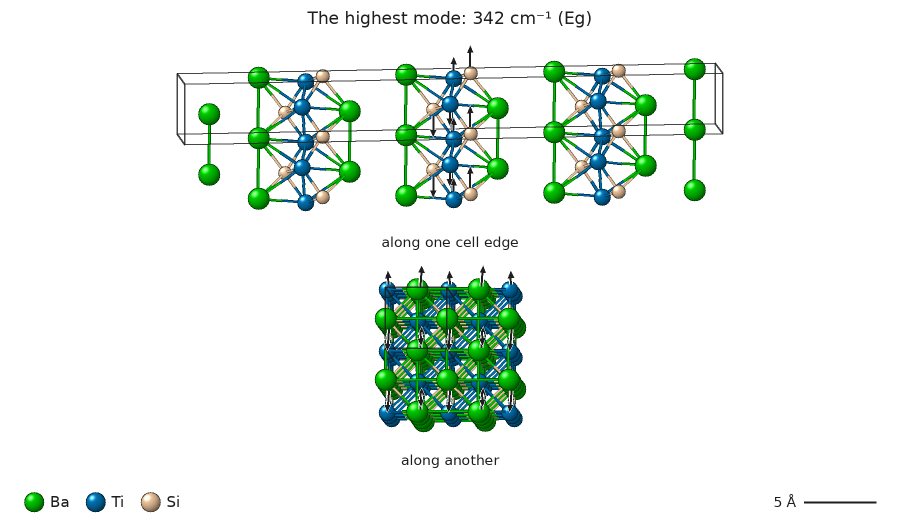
The highest mode of polymorph S1 of Ba4Ti3Si3, at 342 cm⁻¹ (Eg). Its kinetic energy and motion: Si 58%, Ti 41%; stretches Ti–Si. One of its partners is drawn. The arrows give the atoms' displacements, much enlarged and seen along two edges of the cell. Those under 15% of the largest are left out.

### Convergence and error bars

To test the settings, a mode was frozen in, by 0.03 Å for the atom that moves most, in both senses. The table has its normal coordinate Q in Å √amu, and the returned forces projected on it, in eV/(Å √amu). The frequency is 521.47 times the root of (F₋ − F₊)/2Q.

| Mode | k-mesh | Cutoff (eV) | Q | F₊ | F₋ | cm⁻¹ |
| --- | --- | --- | --- | --- | --- | --- |
| 6 cm⁻¹ (Eg) | 8×8×1 | 500 | 0.85766 | -0.000117 | 0.000119 | 6.12 |
| 6 cm⁻¹ (Eg) | 12×12×2 | 500 | 0.85766 | -0.000124 | 0.000126 | 6.29 |
| 6 cm⁻¹ (Eg) | 8×8×1 | 650 | 0.85766 | -0.000118 | 0.000117 | 6.11 |
| 342 cm⁻¹ (Eg) | 8×8×1 | 500 | 0.29710 | -0.127776 | 0.127776 | 341.98 |
| 342 cm⁻¹ (Eg) | 12×12×2 | 500 | 0.29710 | -0.127156 | 0.127155 | 341.15 |
| 342 cm⁻¹ (Eg) | 8×8×1 | 650 | 0.29710 | -0.127733 | 0.127733 | 341.93 |

So the mode at 6 cm⁻¹ (Eg) moves by 0.17 for the finer mesh, 0.01 for the higher cutoff, 0.41 for freezing the mode in place of single atoms and 0.09 for the noise in the force constants, which add in quadrature to ±0.5 cm⁻¹.

So the mode at 342 cm⁻¹ (Eg) moves by 0.83 for the finer mesh, 0.06 for the higher cutoff, 0.19 for freezing the mode in place of single atoms and 0.01 for the noise in the force constants, which add in quadrature to ±0.9 cm⁻¹.

The error bars are numerical, and rounded up. They leave out the functional's own error, which is usually the larger, and all effects of temperature.

### Against the learned potential

The search for structures calculated the same modes in its learned interatomic potential, which is neither PET-MAD nor PET-OMat, and returned the frequencies in the last column.

| Place | DFT (cm⁻¹) | Potential (cm⁻¹) |
| --- | --- | --- |
| 1 | 6 | 13 |
| 2 | 6 | 13 |
| 3 | 9 | 14 |
| 4 | 9 | 14 |
| 5 | 12 | 18 |
| 6 | 12 | 20 |
| 7 | 17 | 23 |
| 8 | 21 | 23 |
| 9 | 26 | 33 |
| 10 | 26 | 40 |
| 11 | 32 | 40 |
| 12 | 55 | 59 |
| 13 | 55 | 59 |
| 14 | 57 | 62 |
| 15 | 57 | 62 |
| 16 | 57 | 63 |
| 17 | 57 | 63 |
| 18 | 60 | 63 |
| 19 | 75 | 76 |
| 20 | 78 | 80 |
| 21 | 81 | 83 |
| 22 | 99 | 105 |
| 23 | 99 | 105 |
| 24 | 101 | 107 |
| 25 | 101 | 107 |
| 26 | 101 | 107 |
| 27 | 101 | 107 |
| 28 | 119 | 125 |
| 29 | 120 | 127 |
| 30 | 125 | 127 |
| 31 | 180 | 178 |
| 32 | 180 | 178 |
| 33 | 181 | 179 |
| 34 | 181 | 181 |
| 35 | 181 | 181 |
| 36 | 181 | 182 |
| 37 | 189 | 182 |
| 38 | 192 | 182 |
| 39 | 192 | 182 |
| 40 | 261 | 249 |
| 41 | 262 | 251 |
| 42 | 268 | 254 |
| 43 | 311 | 303 |
| 44 | 312 | 304 |
| 45 | 315 | 307 |
| 46 | 333 | 321 |
| 47 | 333 | 321 |
| 48 | 333 | 321 |
| 49 | 333 | 321 |
| 50 | 334 | 323 |
| 51 | 334 | 323 |
| 52 | 341 | 333 |
| 53 | 341 | 333 |
| 54 | 341 | 333 |
| 55 | 341 | 333 |
| 56 | 342 | 334 |
| 57 | 342 | 334 |

Paired in order of frequency, the learned potential's 57 optical modes differ from DFT's by 7 cm⁻¹ in root mean square (4.6% of DFT's mean frequency), and by 14 at most. Above 100 cm⁻¹ the potential is 2.3% lower at the median. Its lowest is 13 cm⁻¹ and its highest 334. Each method is on its own relaxed cell.

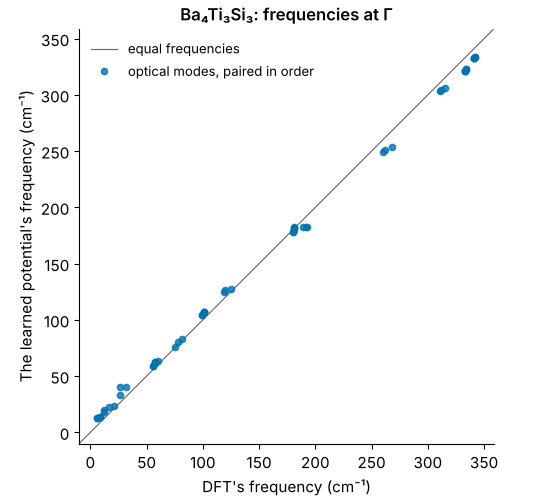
The optical frequencies at Γ of polymorph S1 of Ba4Ti3Si3, in the learned potential against DFT, paired in order of frequency and not by symmetry. An imaginary frequency is drawn as negative.


```
Our DFT code, r²SCAN+rVV10, a relaxation of the cell and the atoms: 20 atoms (P4/nmm at rest), 8×8×1 k-points, 500 eV, 6 s on one NVIDIA H100 GPU
Our DFT code, r²SCAN+rVV10, the forces and stress at rest: 20 atoms (P4/nmm at rest), 8×8×1 k-points, 500 eV, 4 s on one NVIDIA H100 GPU
Our DFT code, r²SCAN+rVV10, the forces of a displaced cell: 20 atoms (P4/nmm at rest), 8×8×1 k-points, 500 eV, 4 s (median of 18 runs) on one NVIDIA H100 GPU
Our DFT code, r²SCAN+rVV10, the forces of a frozen mode: 20 atoms (P4/nmm at rest), 8×8×1 k-points, 500 eV, 4 s (median of 4 runs) on one NVIDIA H100 GPU
Our DFT code, r²SCAN+rVV10, the forces of a frozen mode: 20 atoms (P4/nmm at rest), 12×12×2 k-points, 500 eV, 6 s (median of 4 runs) on one NVIDIA H100 GPU
Our DFT code, r²SCAN+rVV10, the forces of a frozen mode: 20 atoms (P4/nmm at rest), 8×8×1 k-points, 650 eV, 4 s (median of 4 runs) on one NVIDIA H100 GPU
```

### Limits

Only Γ was calculated, so these modes say nothing of distortions that enlarge the cell. They are harmonic, at 0 K.

## Isotope shifts of the vibrations: polymorph S1 of Ba4Ti3Si3

The modes are from r²SCAN+rVV10, in our DFT code. The log of the vibrations tells of the spins.

Changing an isotope changes the masses and leaves the force constants alone, so the shifts show which atoms each line belongs to. The dynamical matrix was built again from the force constants that were calculated for the vibrations at Γ, with each of the elements below in turn given another mass, and modes were paired by the overlap of their eigenvectors. A star marks a pair whose squared overlap is under 0.7, where the new mass mixes neighbouring modes and the shift means little. The masses are physical constants.

| Element | Usual mass (amu) | Substituted mass (amu) |
| --- | --- | --- |
| Si | 28.085 | 29.974 |
| Ti | 47.867 | 49.945 |
| Ba | 137.327 | 133.905 |

| cm⁻¹ | Symmetry | Si's share (%), and shift with ³⁰Si (cm⁻¹) | Ti's share (%), and shift with ⁵⁰Ti (cm⁻¹) | Ba's share (%), and shift with ¹³⁴Ba (cm⁻¹) |
| --- | --- | --- | --- | --- |
| 5.7 | Eg | 14, -0.03 | 23, -0.03 | 63, 0.05 |
| 8.8 | Eu | 9, -0.03 | 15, -0.03 | 75, 0.08 |
| 12.5 | Eu | 7, -0.03 | 12, -0.03 | 81, 0.13 |
| 16.9 | A1g | 14, -0.08 | 23, -0.09 | 63, 0.13 |
| 21.1 | A2u | 6, -0.04 | 11, -0.05 | 83, 0.22 |
| 26.0 | Eg | 0, 0.00 | 0, 0.00 | 100, 0.33 |
| 31.6 | A2u | 11, -0.12 | 19, -0.13 | 70, 0.28 |
| 55.4 | Eg | 1, -0.02 | 0, 0.00 | 99, 0.70 |
| 57.1 | Eu | 1, -0.02 | 0, 0.00 | 99, 0.72 |
| 57.4 | Eg | 1, -0.02 | 0, 0.00 | 99, 0.72 |
| 59.7 | A1g | 1, -0.02 | 1, -0.02 | 98, 0.74 |
| 75.1 | A1g | 1, -0.02 | 1, -0.01 | 99, 0.94 |
| 77.9 | A2u | 1, -0.01 | 0, 0.00 | 99, 0.98 |
| 81.4 | A1g | 0, -0.01 | 0, 0.00 | 100, 1.03 |
| 98.9 | Eu | 19, -0.63 | 45, -0.93 | 36, 0.46 |
| 100.9 | Eg | 19, -0.62 | 45, -0.96 | 37, 0.47 |
| 101.0 | Eu | 19, -0.62 | 45, -0.95 | 37, 0.48 |
| 118.6 | A2u | 23, -0.92 | 36, -0.92 | 40, 0.61 |
| 119.8 | A1g | 24, -0.93 | 36, -0.92 | 41, 0.62 |
| 125.0 | A2u | 25, -1.04 | 38, -1.02 | 37, 0.58 |
| 180.3 | Eg | 41, -2.46 | 58, -2.26 | 1, 0.02 |
| 181.1 | Eg | 41, -2.46 | 59, -2.27 | 1, 0.02 |
| 181.2 | Eu | 41, -2.46 | 59, -2.27 | 1, 0.02 |
| 189.1 | B1g | 0, 0.00 | 100, -3.98 | 0, 0.00 |
| 191.8 | B1g | 0, 0.00 | 100, -4.03 | 0, 0.00 |
| 192.4 | B2u | 0, 0.00 | 100, -4.05 | 0, 0.00 |
| 260.5 | A1g | 99, -8.30 | 0, 0.00 | 0, 0.01 |
| 261.8 | A2u | 99, -8.33 | 0, -0.01 | 0, 0.02 |
| 267.8 | A1g | 99, -8.52 | 0, -0.01 | 0, 0.01 |
| 311.0 | A2u | 61, -6.07 | 38, -2.49 | 0, 0.00 |
| 311.6 | A1g | 62, -6.10 | 38, -2.49 | 0, 0.00 |
| 315.1 | A2u | 62, -6.17 | 38, -2.51 | 0, 0.00 |
| 332.8 | Eg | 68, -7.16 | 32, -2.23 | 0, 0.01 |
| 332.8 | Eu | 68, -7.16 | 32, -2.23 | 0, 0.01 |
| 333.6 | Eu | 67, -7.15 | 33, -2.26 | 0, 0.01 |
| 340.7 | Eg | 58, -6.27 | 41, -2.91 | 0, 0.01 |
| 340.9 | Eu | 59, -6.28 | 41, -2.91 | 0, 0.01 |
| 341.8 | Eg | 58, -6.28 | 41, -2.93 | 0, 0.01 |

For a small change of mass, or a mode that the element dominates, and unless the mode mixes with a near one of its own symmetry, a shift is close to ω[√(1 − s(1 − m/m′)) − 1], where m and m′ are the two masses and s is the element's share of the kinetic energy. That is exact for a diatomic molecule, and for any mode to first order in the change of mass. For the mode at 268 cm⁻¹ (A1g) with ³⁰Si that is 267.8 × [√(1 − 0.994 × 0.0630) − 1] = -8.52 cm⁻¹, against -8.52 from the whole matrix. The shifts are harmonic, and leave out the change of volume and the disorder of a mixture of isotopes.

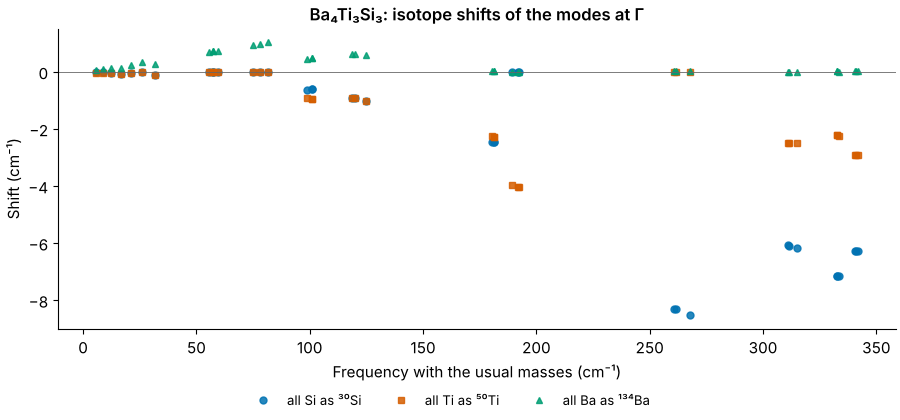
How far each real mode at Γ of polymorph S1 of Ba4Ti3Si3 moves when all atoms of one element are given another isotope's mass.

## The vibrations under pressure: polymorph S1 of Ba4Ti3Si3

The modes are from r²SCAN+rVV10, in our DFT code. The log of the vibrations tells of the spins.

Pressure shortens bonds and usually raises their frequencies, and a mode that falls instead may point to a coming distortion. The elastic constants and the atoms' shifts under strain, from strained cells, gave the cell and the atoms for a small pressure of each sign. Each of those cells then had its force constants calculated as the relaxed one had, by displacements of 0.015 Å in r²SCAN+rVV10, in our DFT code.

The relaxed cell was strained in each of the six ways, in both senses, with the atoms held at their fractional places. The stress in GPa, positive in tension, and the forces in eV/Å are from r²SCAN+rVV10 on a mesh of 9×9×1 k-points. Shears are engineering strains, and tensors are listed as xx, yy, zz, yz, xz and xy. Our DFT code returned:

```
strain xx +1%
stress 0.9055 0.2496 0.2453 0.0000 0.0000 0.0000
Si1 0.00000 0.00000 -0.05887
Si2 0.00000 0.00000 -0.04391
Si3 0.00000 0.00000 0.04391
Si4 0.00000 0.00000 0.05887
Si5 0.00000 0.00000 -0.06205
Si6 0.00000 0.00000 0.06205
Ti1 0.00000 0.00000 -0.06139
Ti2 0.00000 0.00000 0.06139
Ti3 0.00000 0.00000 0.06511
Ti4 0.00000 0.00000 0.05669
Ti5 0.00000 0.00000 -0.06511
Ti6 0.00000 0.00000 -0.05669
Ba1 0.00000 0.00000 0.00361
Ba2 0.00000 0.00000 0.01929
Ba3 0.00000 0.00000 0.01806
Ba4 0.00000 0.00000 0.02390
Ba5 0.00000 0.00000 -0.01929
Ba6 0.00000 0.00000 -0.00361
Ba7 0.00000 0.00000 -0.02390
Ba8 0.00000 0.00000 -0.01806

strain xx -1%
stress -0.8431 -0.1612 -0.4174 0.0000 0.0000 0.0000
Si1 0.00000 0.00000 0.09251
Si2 0.00000 0.00000 0.09608
Si3 0.00000 0.00000 -0.09608
Si4 0.00000 0.00000 -0.09251
Si5 0.00000 0.00000 0.08517
Si6 0.00000 0.00000 -0.08517
Ti1 0.00000 0.00000 0.06769
Ti2 0.00000 0.00000 -0.06769
Ti3 0.00000 0.00000 -0.05849
Ti4 0.00000 0.00000 -0.07566
Ti5 0.00000 0.00000 0.05849
Ti6 0.00000 0.00000 0.07566
Ba1 0.00000 0.00000 0.00342
Ba2 0.00000 0.00000 -0.04325
Ba3 0.00000 0.00000 -0.04308
Ba4 0.00000 0.00000 -0.05390
Ba5 0.00000 0.00000 0.04325
Ba6 0.00000 0.00000 -0.00342
Ba7 0.00000 0.00000 0.05390
Ba8 0.00000 0.00000 0.04308

strain yy +1%
stress 0.2496 0.9055 0.2453 0.0000 0.0000 0.0000
Si1 0.00000 0.00000 -0.05887
Si2 0.00000 0.00000 -0.04390
Si3 0.00000 0.00000 0.04390
Si4 0.00000 0.00000 0.05887
Si5 0.00000 0.00000 -0.06205
Si6 0.00000 0.00000 0.06205
Ti1 0.00000 0.00000 0.06139
Ti2 0.00000 0.00000 -0.06139
Ti3 0.00000 0.00000 -0.05669
Ti4 0.00000 0.00000 -0.06511
Ti5 0.00000 0.00000 0.05669
Ti6 0.00000 0.00000 0.06511
Ba1 0.00000 0.00000 0.00360
Ba2 0.00000 0.00000 0.01929
Ba3 0.00000 0.00000 0.01805
Ba4 0.00000 0.00000 0.02391
Ba5 0.00000 0.00000 -0.01929
Ba6 0.00000 0.00000 -0.00360
Ba7 0.00000 0.00000 -0.02391
Ba8 0.00000 0.00000 -0.01805

strain yy -1%
stress -0.1612 -0.8431 -0.4174 0.0000 0.0000 0.0000
Si1 0.00000 0.00000 0.09250
Si2 0.00000 0.00000 0.09608
Si3 0.00000 0.00000 -0.09608
Si4 0.00000 0.00000 -0.09250
Si5 0.00000 0.00000 0.08517
Si6 0.00000 0.00000 -0.08517
Ti1 0.00000 0.00000 -0.06769
Ti2 0.00000 0.00000 0.06769
Ti3 0.00000 0.00000 0.07566
Ti4 0.00000 0.00000 0.05849
Ti5 0.00000 0.00000 -0.07566
Ti6 0.00000 0.00000 -0.05849
Ba1 0.00000 0.00000 0.00342
Ba2 0.00000 0.00000 -0.04325
Ba3 0.00000 0.00000 -0.04307
Ba4 0.00000 0.00000 -0.05387
Ba5 0.00000 0.00000 0.04325
Ba6 0.00000 0.00000 -0.00342
Ba7 0.00000 0.00000 0.05387
Ba8 0.00000 0.00000 0.04307

strain zz +1%
stress 0.3710 0.3710 0.4191 0.0000 0.0000 0.0000
Si1 0.00000 0.00000 -0.05629
Si2 0.00000 0.00000 -0.06326
Si3 0.00000 0.00000 0.06326
Si4 0.00000 0.00000 0.05629
Si5 0.00000 0.00000 -0.06503
Si6 0.00000 0.00000 0.06503
Ti1 0.00000 0.00000 0.00000
Ti2 0.00000 0.00000 0.00000
Ti3 0.00000 0.00000 0.01999
Ti4 0.00000 0.00000 -0.01999
Ti5 0.00000 0.00000 -0.01999
Ti6 0.00000 0.00000 0.01999
Ba1 0.00000 0.00000 0.00794
Ba2 0.00000 0.00000 0.05180
Ba3 0.00000 0.00000 0.05375
Ba4 0.00000 0.00000 0.02633
Ba5 0.00000 0.00000 -0.05180
Ba6 0.00000 0.00000 -0.00794
Ba7 0.00000 0.00000 -0.02633
Ba8 0.00000 0.00000 -0.05375

strain zz -1%
stress -0.2890 -0.2890 -0.5877 0.0000 0.0000 0.0000
Si1 0.00000 0.00000 0.08530
Si2 0.00000 0.00000 0.10999
Si3 0.00000 0.00000 -0.10999
Si4 0.00000 0.00000 -0.08530
Si5 0.00000 0.00000 0.08325
Si6 0.00000 0.00000 -0.08325
Ti1 0.00000 0.00000 0.00000
Ti2 0.00000 0.00000 0.00000
Ti3 0.00000 0.00000 -0.00624
Ti4 0.00000 0.00000 0.00624
Ti5 0.00000 0.00000 0.00624
Ti6 0.00000 0.00000 -0.00624
Ba1 0.00000 0.00000 -0.00151
Ba2 0.00000 0.00000 -0.07599
Ba3 0.00000 0.00000 -0.07895
Ba4 0.00000 0.00000 -0.05790
Ba5 0.00000 0.00000 0.07599
Ba6 0.00000 0.00000 0.00151
Ba7 0.00000 0.00000 0.05790
Ba8 0.00000 0.00000 0.07895

strain yz +2%
stress 0.0431 0.0232 -0.0869 0.6437 0.0000 0.0000
Si1 0.00000 -0.16404 0.01697
Si2 0.00000 -0.15769 0.02639
Si3 0.00000 0.15769 -0.02639
Si4 0.00000 0.16404 -0.01697
Si5 0.00000 -0.16411 0.01184
Si6 0.00000 0.16411 -0.01184
Ti1 0.00000 0.13148 -0.00179
Ti2 0.00000 -0.13148 0.00179
Ti3 0.00000 -0.12552 0.00809
Ti4 0.00000 -0.13180 -0.00399
Ti5 0.00000 0.12552 -0.00809
Ti6 0.00000 0.13180 0.00399
Ba1 0.00000 0.01142 0.00280
Ba2 0.00000 0.06642 -0.01422
Ba3 0.00000 0.06740 -0.01477
Ba4 0.00000 0.07073 -0.01652
Ba5 0.00000 -0.06642 0.01422
Ba6 0.00000 -0.01142 -0.00280
Ba7 0.00000 -0.07073 0.01652
Ba8 0.00000 -0.06740 0.01477

strain yz -2%
stress 0.0431 0.0232 -0.0869 -0.6437 0.0000 0.0000
Si1 0.00000 0.16404 0.01697
Si2 0.00000 0.15769 0.02639
Si3 0.00000 -0.15769 -0.02639
Si4 0.00000 -0.16404 -0.01697
Si5 0.00000 0.16411 0.01184
Si6 0.00000 -0.16411 -0.01184
Ti1 0.00000 -0.13148 -0.00179
Ti2 0.00000 0.13148 0.00179
Ti3 0.00000 0.12552 0.00809
Ti4 0.00000 0.13180 -0.00399
Ti5 0.00000 -0.12552 -0.00809
Ti6 0.00000 -0.13180 0.00399
Ba1 0.00000 -0.01142 0.00280
Ba2 0.00000 -0.06642 -0.01422
Ba3 0.00000 -0.06740 -0.01477
Ba4 0.00000 -0.07073 -0.01652
Ba5 0.00000 0.06642 0.01422
Ba6 0.00000 0.01142 -0.00280
Ba7 0.00000 0.07073 0.01652
Ba8 0.00000 0.06740 0.01477

strain xz +2%
stress 0.0232 0.0431 -0.0869 0.0000 0.6437 0.0000
Si1 -0.16404 0.00000 0.01697
Si2 -0.15769 0.00000 0.02639
Si3 0.15769 0.00000 -0.02639
Si4 0.16404 0.00000 -0.01697
Si5 -0.16411 0.00000 0.01184
Si6 0.16411 0.00000 -0.01184
Ti1 -0.13148 0.00000 0.00179
Ti2 0.13148 0.00000 -0.00179
Ti3 0.13180 0.00000 0.00399
Ti4 0.12552 0.00000 -0.00809
Ti5 -0.13180 0.00000 -0.00399
Ti6 -0.12552 0.00000 0.00809
Ba1 0.01142 0.00000 0.00280
Ba2 0.06642 0.00000 -0.01422
Ba3 0.06740 0.00000 -0.01476
Ba4 0.07073 0.00000 -0.01651
Ba5 -0.06642 0.00000 0.01422
Ba6 -0.01142 0.00000 -0.00280
Ba7 -0.07073 0.00000 0.01651
Ba8 -0.06740 0.00000 0.01476

strain xz -2%
stress 0.0232 0.0431 -0.0869 0.0000 -0.6437 0.0000
Si1 0.16404 0.00000 0.01697
Si2 0.15769 0.00000 0.02639
Si3 -0.15769 0.00000 -0.02639
Si4 -0.16404 0.00000 -0.01697
Si5 0.16411 0.00000 0.01184
Si6 -0.16411 0.00000 -0.01184
Ti1 0.13148 0.00000 0.00179
Ti2 -0.13148 0.00000 -0.00179
Ti3 -0.13180 0.00000 0.00399
Ti4 -0.12552 0.00000 -0.00809
Ti5 0.13180 0.00000 -0.00399
Ti6 0.12552 0.00000 0.00809
Ba1 -0.01142 0.00000 0.00280
Ba2 -0.06642 0.00000 -0.01421
Ba3 -0.06740 0.00000 -0.01477
Ba4 -0.07073 0.00000 -0.01651
Ba5 0.06642 0.00000 0.01421
Ba6 0.01142 0.00000 -0.00280
Ba7 0.07073 0.00000 0.01651
Ba8 0.06740 0.00000 0.01477

strain xy +2%
stress 0.0475 0.0475 -0.0884 0.0000 0.0000 0.1873
Si1 0.00000 0.00000 0.01314
Si2 0.00000 0.00000 0.02479
Si3 0.00000 0.00000 -0.02479
Si4 0.00000 0.00000 -0.01314
Si5 0.00000 0.00000 0.00898
Si6 0.00000 0.00000 -0.00898
Ti1 0.00000 0.00000 0.00000
Ti2 0.00000 0.00000 0.00000
Ti3 0.00000 0.00000 0.00746
Ti4 0.00000 0.00000 -0.00746
Ti5 0.00000 0.00000 -0.00746
Ti6 0.00000 0.00000 0.00746
Ba1 0.00000 0.00000 0.00547
Ba2 0.00000 0.00000 -0.01452
Ba3 0.00000 0.00000 -0.01535
Ba4 0.00000 0.00000 -0.01739
Ba5 0.00000 0.00000 0.01452
Ba6 0.00000 0.00000 -0.00547
Ba7 0.00000 0.00000 0.01739
Ba8 0.00000 0.00000 0.01535

strain xy -2%
stress 0.0475 0.0475 -0.0884 0.0000 0.0000 -0.1873
Si1 0.00000 0.00000 0.01313
Si2 0.00000 0.00000 0.02479
Si3 0.00000 0.00000 -0.02479
Si4 0.00000 0.00000 -0.01313
Si5 0.00000 0.00000 0.00898
Si6 0.00000 0.00000 -0.00898
Ti1 0.00000 0.00000 0.00000
Ti2 0.00000 0.00000 0.00000
Ti3 0.00000 0.00000 0.00746
Ti4 0.00000 0.00000 -0.00746
Ti5 0.00000 0.00000 -0.00746
Ti6 0.00000 0.00000 0.00746
Ba1 0.00000 0.00000 0.00547
Ba2 0.00000 0.00000 -0.01451
Ba3 0.00000 0.00000 -0.01536
Ba4 0.00000 0.00000 -0.01738
Ba5 0.00000 0.00000 0.01451
Ba6 0.00000 0.00000 -0.00547
Ba7 0.00000 0.00000 0.01738
Ba8 0.00000 0.00000 0.01536
```

### The squeezed cell

Its vectors, as rows in Å, are:

```
 4.2764   0.0000   0.0000
 0.0000   4.2764   0.0000
 0.0000   0.0000  37.3408
```

It returned this stress in GPa, positive in tension:

```
-0.1246   0.0000   0.0000
 0.0000  -0.1246   0.0000
 0.0000   0.0000  -0.1444
```

So its pressure is +0.1310 GPa from the relaxed cell's 0.0001, at a volume -1.20% from it. The largest force left on an atom is 4.8 meV/Å. Its displaced cells returned these forces in eV/Å, with the shifts in Å:

```
at rest
Si1 0.00000 0.00000 -0.00147
Si2 0.00000 0.00000 0.00056
Si3 0.00000 0.00000 -0.00056
Si4 0.00000 0.00000 0.00147
Si5 0.00000 0.00000 -0.00061
Si6 0.00000 0.00000 0.00061
Ti1 0.00000 0.00000 0.00000
Ti2 0.00000 0.00000 0.00000
Ti3 0.00000 0.00000 0.00478
Ti4 0.00000 0.00000 -0.00478
Ti5 0.00000 0.00000 -0.00478
Ti6 0.00000 0.00000 0.00478
Ba1 0.00000 0.00000 -0.00030
Ba2 0.00000 0.00000 0.00378
Ba3 0.00000 0.00000 0.00356
Ba4 0.00000 0.00000 0.00126
Ba5 0.00000 0.00000 -0.00378
Ba6 0.00000 0.00000 0.00030
Ba7 0.00000 0.00000 -0.00126
Ba8 0.00000 0.00000 -0.00356

Si1 moved by 0.00171 0.00000 0.01490
Si1 -0.01369 0.00000 -0.10370
Si2 0.00000 0.00000 0.00060
Si3 0.00036 0.00000 0.00312
Si4 0.00000 0.00000 0.00148
Si5 0.00000 0.00000 -0.00020
Si6 -0.00002 0.00000 -0.00163
Ti1 0.00000 0.00000 0.00073
Ti2 0.00001 0.00000 0.00073
Ti3 0.01008 0.00000 0.04822
Ti4 -0.00001 0.00000 -0.00482
Ti5 -0.00002 0.00000 -0.00482
Ti6 0.00098 0.00000 0.04824
Ba1 0.00000 0.00000 -0.00010
Ba2 -0.00002 0.00000 0.00495
Ba3 0.00000 0.00000 0.00362
Ba4 0.00004 0.00000 -0.00083
Ba5 0.00000 0.00000 -0.00402
Ba6 -0.00001 0.00000 0.00057
Ba7 0.00000 0.00000 -0.00133
Ba8 0.00231 0.00000 0.00919

Si1 moved by -0.00171 0.00000 -0.01490
Si1 0.01429 0.00000 0.10196
Si2 0.00000 0.00000 0.00053
Si3 -0.00036 0.00000 -0.00433
Si4 0.00000 0.00000 0.00146
Si5 0.00000 0.00000 -0.00101
Si6 0.00002 0.00000 0.00275
Ti1 -0.00001 0.00000 -0.00072
Ti2 0.00000 0.00000 -0.00072
Ti3 -0.01084 0.00000 -0.03938
Ti4 0.00000 0.00000 -0.00474
Ti5 -0.00002 0.00000 -0.00474
Ti6 -0.00091 0.00000 -0.03936
Ba1 0.00000 0.00000 -0.00049
Ba2 0.00002 0.00000 0.00256
Ba3 0.00000 0.00000 0.00349
Ba4 -0.00004 0.00000 0.00345
Ba5 0.00000 0.00000 -0.00352
Ba6 0.00002 0.00000 0.00004
Ba7 0.00000 0.00000 -0.00120
Ba8 -0.00217 0.00000 -0.01603

Si2 moved by 0.00171 0.00000 0.01490
Si1 0.00000 0.00000 -0.00144
Si2 -0.01367 0.00000 -0.09686
Si3 -0.00001 0.00000 -0.00052
Si4 0.00036 0.00000 0.00513
Si5 0.00000 0.00000 -0.00016
Si6 -0.00001 0.00000 0.00067
Ti1 0.00000 0.00000 -0.00017
Ti2 0.00000 0.00000 -0.00017
Ti3 0.00002 0.00000 0.00483
Ti4 0.00977 0.00000 0.03677
Ti5 0.00081 0.00000 0.03679
Ti6 0.00001 0.00000 0.00483
Ba1 -0.00011 0.00000 -0.00249
Ba2 0.00000 0.00000 0.00375
Ba3 0.00004 0.00000 0.00320
Ba4 -0.00001 0.00000 0.00120
Ba5 -0.00001 0.00000 -0.00373
Ba6 0.00004 0.00000 -0.00078
Ba7 0.00276 0.00000 0.01274
Ba8 0.00000 0.00000 -0.00358

Si2 moved by -0.00171 0.00000 -0.01490
Si1 0.00000 0.00000 -0.00151
Si2 0.01426 0.00000 0.09940
Si3 0.00001 0.00000 -0.00061
Si4 -0.00036 0.00000 -0.00231
Si5 0.00000 0.00000 -0.00104
Si6 0.00001 0.00000 0.00054
Ti1 -0.00001 0.00000 0.00017
Ti2 0.00000 0.00000 0.00016
Ti3 0.00002 0.00000 0.00473
Ti4 -0.01056 0.00000 -0.04727
Ti5 -0.00080 0.00000 -0.04724
Ti6 0.00000 0.00000 0.00473
Ba1 0.00010 0.00000 0.00172
Ba2 0.00000 0.00000 0.00380
Ba3 -0.00005 0.00000 0.00411
Ba4 0.00001 0.00000 0.00134
Ba5 0.00001 0.00000 -0.00383
Ba6 -0.00004 0.00000 0.00136
Ba7 -0.00261 0.00000 -0.01472
Ba8 0.00000 0.00000 -0.00353

Si5 moved by 0.00171 0.00000 0.01490
Si1 0.00000 0.00000 -0.00106
Si2 0.00000 0.00000 0.00101
Si3 0.00000 0.00000 -0.00050
Si4 -0.00002 0.00000 -0.00077
Si5 -0.01368 0.00000 -0.10454
Si6 0.00041 0.00000 0.00523
Ti1 0.00090 0.00000 0.04318
Ti2 0.01006 0.00000 0.04316
Ti3 0.00002 0.00000 0.00469
Ti4 -0.00001 0.00000 -0.00410
Ti5 -0.00001 0.00000 -0.00410
Ti6 0.00001 0.00000 0.00469
Ba1 0.00000 0.00000 -0.00030
Ba2 0.00002 0.00000 0.00310
Ba3 -0.00002 0.00000 0.00470
Ba4 0.00000 0.00000 0.00116
Ba5 0.00233 0.00000 0.00910
Ba6 0.00000 0.00000 0.00028
Ba7 0.00000 0.00000 -0.00136
Ba8 0.00000 0.00000 -0.00356

Si5 moved by -0.00171 0.00000 -0.01490
Si1 0.00000 0.00000 -0.00188
Si2 0.00000 0.00000 0.00013
Si3 0.00001 0.00000 -0.00064
Si4 0.00002 0.00000 0.00361
Si5 0.01428 0.00000 0.10449
Si6 -0.00041 0.00000 -0.00409
Ti1 -0.00085 0.00000 -0.04384
Ti2 -0.01085 0.00000 -0.04387
Ti3 0.00002 0.00000 0.00488
Ti4 0.00000 0.00000 -0.00545
Ti5 -0.00003 0.00000 -0.00545
Ti6 0.00000 0.00000 0.00488
Ba1 0.00000 0.00000 -0.00030
Ba2 -0.00002 0.00000 0.00457
Ba3 0.00002 0.00000 0.00237
Ba4 0.00000 0.00000 0.00136
Ba5 -0.00220 0.00000 -0.01636
Ba6 0.00000 0.00000 0.00031
Ba7 0.00000 0.00000 -0.00115
Ba8 0.00000 0.00000 -0.00357

Ti1 moved by 0.00171 0.00000 0.01490
Si1 0.00001 0.00000 -0.00073
Si2 0.00000 0.00000 0.00040
Si3 0.00000 0.00000 -0.00073
Si4 0.00000 0.00000 0.00219
Si5 0.00085 0.00000 0.04354
Si6 0.01006 0.00000 0.04346
Ti1 -0.01582 0.00000 -0.10482
Ti2 0.00403 0.00000 -0.01133
Ti3 0.00002 0.00000 0.00489
Ti4 -0.00001 0.00000 -0.00466
Ti5 -0.00002 0.00000 -0.00467
Ti6 0.00001 0.00000 0.00488
Ba1 0.00000 0.00000 -0.00026
Ba2 0.00003 0.00000 0.01800
Ba3 0.00000 0.00000 0.00298
Ba4 0.00000 0.00000 0.00124
Ba5 0.00083 0.00000 0.01069
Ba6 0.00000 0.00000 0.00033
Ba7 0.00000 0.00000 -0.00127
Ba8 0.00000 0.00000 -0.00411

Ti1 moved by -0.00171 0.00000 -0.01490
Si1 -0.00001 0.00000 -0.00219
Si2 0.00000 0.00000 0.00073
Si3 0.00000 0.00000 -0.00040
Si4 0.00000 0.00000 0.00073
Si5 -0.00090 0.00000 -0.04348
Si6 -0.01084 0.00000 -0.04357
Ti1 0.01665 0.00000 0.10488
Ti2 -0.00406 0.00000 0.01132
Ti3 0.00002 0.00000 0.00466
Ti4 0.00000 0.00000 -0.00489
Ti5 -0.00002 0.00000 -0.00487
Ti6 0.00000 0.00000 0.00467
Ba1 0.00000 0.00000 -0.00033
Ba2 -0.00001 0.00000 -0.01069
Ba3 0.00000 0.00000 0.00411
Ba4 0.00000 0.00000 0.00128
Ba5 -0.00082 0.00000 -0.01800
Ba6 0.00000 0.00000 0.00026
Ba7 0.00000 0.00000 -0.00124
Ba8 0.00000 0.00000 -0.00297

Ti3 moved by 0.00170 0.00170 0.01481
Si1 0.01078 0.00091 0.04275
Si2 0.00000 0.00000 0.00061
Si3 0.00082 0.00972 0.04037
Si4 0.00000 0.00000 0.00143
Si5 0.00000 0.00000 -0.00070
Si6 0.00001 0.00000 0.00127
Ti1 -0.00001 -0.00001 0.00011
Ti2 0.00001 0.00001 0.00011
Ti3 -0.01660 -0.01545 -0.09876
Ti4 0.00000 0.00000 -0.00428
Ti5 -0.00002 0.00000 -0.00469
Ti6 0.00409 0.00404 -0.00255
Ba1 -0.00002 -0.00001 -0.00029
Ba2 0.00000 0.00000 0.00314
Ba3 0.00000 0.00000 0.00353
Ba4 0.00086 -0.00003 0.01347
Ba5 0.00000 0.00000 -0.00368
Ba6 0.00003 0.00001 -0.00068
Ba7 0.00001 0.00000 -0.00161
Ba8 0.00004 0.00080 0.01041

Ti3 moved by -0.00170 -0.00170 -0.01481
Si1 -0.01001 -0.00096 -0.04429
Si2 0.00000 0.00000 0.00051
Si3 -0.00079 -0.01048 -0.04311
Si4 0.00000 0.00000 0.00151
Si5 0.00000 0.00000 -0.00052
Si6 -0.00001 0.00000 -0.00008
Ti1 0.00000 0.00000 -0.00012
Ti2 0.00000 0.00000 -0.00009
Ti3 0.01579 0.01627 0.10897
Ti4 -0.00001 0.00000 -0.00527
Ti5 -0.00001 0.00000 -0.00487
Ti6 -0.00403 -0.00409 0.01211
Ba1 0.00002 0.00001 -0.00030
Ba2 -0.00001 0.00000 0.00439
Ba3 0.00000 0.00000 0.00358
Ba4 -0.00087 0.00004 -0.01161
Ba5 0.00000 0.00000 -0.00386
Ba6 -0.00003 -0.00001 0.00134
Ba7 -0.00001 0.00000 -0.00094
Ba8 -0.00005 -0.00079 -0.01738

Ba1 moved by 0.00171 0.00000 0.01490
Si1 0.00000 0.00000 -0.00128
Si2 -0.00010 0.00000 -0.00149
Si3 0.00004 0.00000 -0.00164
Si4 -0.00001 0.00000 0.00173
Si5 0.00000 0.00000 -0.00061
Si6 0.00000 0.00000 0.00059
Ti1 0.00000 0.00000 0.00004
Ti2 0.00000 0.00000 0.00004
Ti3 0.00000 0.00000 0.00479
Ti4 0.00000 0.00000 -0.00580
Ti5 0.00001 0.00000 -0.00580
Ti6 -0.00001 0.00000 0.00480
Ba1 -0.00040 0.00000 -0.01972
Ba2 0.00000 0.00000 0.00377
Ba3 0.00001 0.00000 0.00366
Ba4 0.00004 0.00000 -0.00015
Ba5 0.00000 0.00000 -0.00385
Ba6 0.00028 0.00000 0.01391
Ba7 0.00013 0.00000 0.01053
Ba8 0.00000 0.00000 -0.00351

Ba1 moved by -0.00171 0.00000 -0.01490
Si1 0.00000 0.00000 -0.00167
Si2 0.00011 0.00000 0.00273
Si3 -0.00004 0.00000 0.00051
Si4 0.00002 0.00000 0.00120
Si5 0.00000 0.00000 -0.00061
Si6 0.00000 0.00000 0.00062
Ti1 -0.00001 0.00000 -0.00004
Ti2 0.00000 0.00000 -0.00004
Ti3 0.00004 0.00000 0.00478
Ti4 -0.00002 0.00000 -0.00376
Ti5 -0.00005 0.00000 -0.00376
Ti6 0.00002 0.00000 0.00478
Ba1 0.00038 0.00000 0.01910
Ba2 0.00000 0.00000 0.00378
Ba3 -0.00001 0.00000 0.00345
Ba4 -0.00004 0.00000 0.00261
Ba5 0.00000 0.00000 -0.00370
Ba6 -0.00027 0.00000 -0.01313
Ba7 -0.00013 0.00000 -0.01325
Ba8 0.00000 0.00000 -0.00361

Ba2 moved by 0.00171 0.00000 0.01490
Si1 -0.00002 0.00000 -0.00023
Si2 0.00000 0.00000 0.00054
Si3 -0.00001 0.00000 -0.00052
Si4 0.00000 0.00000 0.00123
Si5 0.00002 0.00000 -0.00133
Si6 0.00233 0.00000 0.01350
Ti1 0.00002 0.00000 0.01443
Ti2 0.00085 0.00000 0.01443
Ti3 0.00002 0.00000 0.00416
Ti4 -0.00001 0.00000 -0.00469
Ti5 -0.00002 0.00000 -0.00469
Ti6 0.00000 0.00000 0.00416
Ba1 0.00000 0.00000 -0.00031
Ba2 -0.00328 0.00000 -0.04211
Ba3 0.00000 0.00000 0.00340
Ba4 0.00001 0.00000 0.00114
Ba5 -0.00006 0.00000 -0.00342
Ba6 0.00000 0.00000 0.00022
Ba7 0.00000 0.00000 -0.00120
Ba8 0.00014 0.00000 0.00130

Ba2 moved by -0.00171 0.00000 -0.01490
Si1 0.00002 0.00000 -0.00262
Si2 0.00000 0.00000 0.00059
Si3 0.00001 0.00000 -0.00062
Si4 0.00000 0.00000 0.00172
Si5 -0.00002 0.00000 0.00015
Si6 -0.00219 0.00000 -0.01196
Ti1 -0.00003 0.00000 -0.01425
Ti2 -0.00081 0.00000 -0.01425
Ti3 0.00001 0.00000 0.00541
Ti4 0.00000 0.00000 -0.00487
Ti5 -0.00002 0.00000 -0.00487
Ti6 0.00001 0.00000 0.00541
Ba1 0.00000 0.00000 -0.00029
Ba2 0.00311 0.00000 0.04902
Ba3 0.00000 0.00000 0.00371
Ba4 -0.00001 0.00000 0.00137
Ba5 0.00006 0.00000 -0.00411
Ba6 0.00000 0.00000 0.00037
Ba7 0.00000 0.00000 -0.00132
Ba8 -0.00015 0.00000 -0.00858

Ba3 moved by 0.00171 0.00000 0.01490
Si1 0.00000 0.00000 -0.00141
Si2 0.00005 0.00000 0.00013
Si3 0.00000 0.00000 -0.00059
Si4 0.00231 0.00000 0.01425
Si5 -0.00002 0.00000 0.00060
Si6 0.00000 0.00000 0.00061
Ti1 -0.00001 0.00000 -0.00056
Ti2 0.00001 0.00000 -0.00057
Ti3 0.00002 0.00000 0.00476
Ti4 0.00081 0.00000 0.00929
Ti5 0.00003 0.00000 0.00928
Ti6 0.00001 0.00000 0.00476
Ba1 0.00001 0.00000 -0.00019
Ba2 0.00000 0.00000 0.00363
Ba3 -0.00328 0.00000 -0.04299
Ba4 0.00000 0.00000 0.00126
Ba5 0.00014 0.00000 0.00107
Ba6 0.00000 0.00000 0.00035
Ba7 -0.00007 0.00000 -0.00007
Ba8 0.00000 0.00000 -0.00361

Ba3 moved by -0.00171 0.00000 -0.01490
Si1 0.00000 0.00000 -0.00154
Si2 -0.00004 0.00000 0.00104
Si3 0.00000 0.00000 -0.00054
Si4 -0.00217 0.00000 -0.01097
Si5 0.00002 0.00000 -0.00173
Si6 0.00000 0.00000 0.00060
Ti1 0.00000 0.00000 0.00057
Ti2 0.00000 0.00000 0.00057
Ti3 0.00002 0.00000 0.00480
Ti4 -0.00079 0.00000 -0.01868
Ti5 -0.00006 0.00000 -0.01868
Ti6 0.00000 0.00000 0.00481
Ba1 -0.00001 0.00000 -0.00040
Ba2 0.00000 0.00000 0.00393
Ba3 0.00311 0.00000 0.04944
Ba4 0.00000 0.00000 0.00126
Ba5 -0.00015 0.00000 -0.00880
Ba6 0.00000 0.00000 0.00025
Ba7 0.00007 0.00000 -0.00243
Ba8 0.00000 0.00000 -0.00351

Ba4 moved by 0.00171 0.00000 0.01490
Si1 0.00004 0.00000 -0.00356
Si2 -0.00001 0.00000 0.00049
Si3 0.00276 0.00000 0.01326
Si4 0.00000 0.00000 0.00141
Si5 0.00000 0.00000 -0.00071
Si6 0.00000 0.00000 0.00051
Ti1 -0.00001 0.00000 -0.00002
Ti2 0.00000 0.00000 -0.00002
Ti3 0.00091 0.00000 0.01762
Ti4 0.00000 0.00000 -0.00511
Ti5 -0.00001 0.00000 -0.00511
Ti6 -0.00003 0.00000 0.01762
Ba1 0.00004 0.00000 -0.00166
Ba2 0.00001 0.00000 0.00366
Ba3 0.00000 0.00000 0.00356
Ba4 -0.00372 0.00000 -0.04710
Ba5 0.00000 0.00000 -0.00372
Ba6 0.00012 0.00000 0.01211
Ba7 -0.00003 0.00000 -0.00085
Ba8 -0.00007 0.00000 -0.00238

Ba4 moved by -0.00171 0.00000 -0.01490
Si1 -0.00003 0.00000 0.00072
Si2 0.00001 0.00000 0.00064
Si3 -0.00261 0.00000 -0.01419
Si4 0.00000 0.00000 0.00154
Si5 0.00000 0.00000 -0.00051
Si6 0.00000 0.00000 0.00072
Ti1 0.00000 0.00000 0.00002
Ti2 0.00001 0.00000 0.00001
Ti3 -0.00084 0.00000 -0.00764
Ti4 -0.00001 0.00000 -0.00444
Ti5 -0.00002 0.00000 -0.00444
Ti6 0.00004 0.00000 -0.00764
Ba1 -0.00004 0.00000 0.00110
Ba2 -0.00001 0.00000 0.00389
Ba3 0.00000 0.00000 0.00356
Ba4 0.00354 0.00000 0.04860
Ba5 0.00000 0.00000 -0.00383
Ba6 -0.00013 0.00000 -0.01166
Ba7 0.00003 0.00000 -0.00172
Ba8 0.00007 0.00000 -0.00473
```

### The stretched cell

Its vectors, as rows in Å, are:

```
 4.2794   0.0000   0.0000
 0.0000   4.2794   0.0000
 0.0000   0.0000  38.1950
```

It returned this stress in GPa, positive in tension:

```
0.1145  0.0000  0.0000
0.0000  0.1145  0.0000
0.0000  0.0000  0.1110
```

So its pressure is -0.1135 GPa from the relaxed cell's 0.0001, at a volume +1.20% from it. The largest force left on an atom is 2.4 meV/Å. Its displaced cells returned these forces in eV/Å, with the shifts in Å:

```
at rest
Si1 0.00000 0.00000 0.00237
Si2 0.00000 0.00000 0.00134
Si3 0.00000 0.00000 -0.00134
Si4 0.00000 0.00000 -0.00237
Si5 0.00000 0.00000 0.00106
Si6 0.00000 0.00000 -0.00106
Ti1 0.00000 0.00000 0.00000
Ti2 0.00000 0.00000 0.00000
Ti3 0.00000 0.00000 -0.00054
Ti4 0.00000 0.00000 0.00054
Ti5 0.00000 0.00000 0.00054
Ti6 0.00000 0.00000 -0.00054
Ba1 0.00000 0.00000 0.00028
Ba2 0.00000 0.00000 -0.00236
Ba3 0.00000 0.00000 -0.00150
Ba4 0.00000 0.00000 -0.00130
Ba5 0.00000 0.00000 0.00236
Ba6 0.00000 0.00000 -0.00028
Ba7 0.00000 0.00000 0.00130
Ba8 0.00000 0.00000 0.00150

Si1 moved by 0.00167 0.00000 0.01491
Si1 -0.01333 0.00000 -0.10077
Si2 0.00000 0.00000 0.00145
Si3 0.00038 0.00000 0.00293
Si4 0.00000 0.00000 -0.00241
Si5 0.00000 0.00000 0.00141
Si6 -0.00002 0.00000 -0.00299
Ti1 0.00000 0.00000 0.00066
Ti2 0.00001 0.00000 0.00066
Ti3 0.00980 0.00000 0.04286
Ti4 0.00001 0.00000 0.00051
Ti5 0.00002 0.00000 0.00050
Ti6 0.00094 0.00000 0.04287
Ba1 0.00000 0.00000 0.00048
Ba2 -0.00002 0.00000 -0.00096
Ba3 0.00000 0.00000 -0.00143
Ba4 0.00002 0.00000 -0.00339
Ba5 0.00000 0.00000 0.00213
Ba6 -0.00001 0.00000 -0.00039
Ba7 0.00000 0.00000 0.00132
Ba8 0.00222 0.00000 0.01457

Si1 moved by -0.00167 0.00000 -0.01491
Si1 0.01393 0.00000 0.10668
Si2 0.00000 0.00000 0.00124
Si3 -0.00037 0.00000 -0.00572
Si4 0.00000 0.00000 -0.00234
Si5 0.00000 0.00000 0.00070
Si6 0.00002 0.00000 0.00079
Ti1 -0.00001 0.00000 -0.00065
Ti2 0.00000 0.00000 -0.00065
Ti3 -0.01060 0.00000 -0.04464
Ti4 0.00001 0.00000 0.00058
Ti5 0.00001 0.00000 0.00057
Ti6 -0.00090 0.00000 -0.04463
Ba1 0.00000 0.00000 0.00009
Ba2 0.00002 0.00000 -0.00379
Ba3 0.00000 0.00000 -0.00156
Ba4 -0.00003 0.00000 0.00090
Ba5 0.00000 0.00000 0.00259
Ba6 0.00001 0.00000 -0.00016
Ba7 0.00000 0.00000 0.00129
Ba8 -0.00209 0.00000 -0.01130

Si2 moved by 0.00167 0.00000 0.01491
Si1 0.00000 0.00000 0.00248
Si2 -0.01330 0.00000 -0.09756
Si3 -0.00001 0.00000 -0.00174
Si4 0.00038 0.00000 0.00188
Si5 0.00000 0.00000 0.00143
Si6 0.00000 0.00000 -0.00097
Ti1 0.00000 0.00000 -0.00016
Ti2 0.00001 0.00000 -0.00016
Ti3 -0.00001 0.00000 -0.00047
Ti4 0.00968 0.00000 0.04283
Ti5 0.00088 0.00000 0.04284
Ti6 -0.00001 0.00000 -0.00047
Ba1 -0.00009 0.00000 0.00004
Ba2 0.00000 0.00000 -0.00239
Ba3 0.00003 0.00000 -0.00249
Ba4 -0.00001 0.00000 -0.00148
Ba5 -0.00001 0.00000 0.00245
Ba6 0.00002 0.00000 -0.00150
Ba7 0.00244 0.00000 0.01397
Ba8 0.00000 0.00000 0.00145

Si2 moved by -0.00167 0.00000 -0.01491
Si1 0.00000 0.00000 0.00227
Si2 0.01390 0.00000 0.10161
Si3 0.00001 0.00000 -0.00096
Si4 -0.00037 0.00000 -0.00676
Si5 0.00000 0.00000 0.00069
Si6 0.00000 0.00000 -0.00115
Ti1 -0.00001 0.00000 0.00015
Ti2 0.00000 0.00000 0.00015
Ti3 -0.00001 0.00000 -0.00061
Ti4 -0.01043 0.00000 -0.04262
Ti5 -0.00081 0.00000 -0.04261
Ti6 -0.00001 0.00000 -0.00061
Ba1 0.00008 0.00000 0.00043
Ba2 0.00000 0.00000 -0.00233
Ba3 -0.00003 0.00000 -0.00035
Ba4 0.00001 0.00000 -0.00112
Ba5 0.00000 0.00000 0.00226
Ba6 -0.00002 0.00000 0.00091
Ba7 -0.00231 0.00000 -0.01089
Ba8 0.00000 0.00000 0.00154

Si5 moved by 0.00167 0.00000 0.01491
Si1 0.00000 0.00000 0.00273
Si2 0.00000 0.00000 0.00172
Si3 0.00000 0.00000 -0.00126
Si4 -0.00002 0.00000 -0.00431
Si5 -0.01333 0.00000 -0.10312
Si6 0.00040 0.00000 0.00372
Ti1 0.00089 0.00000 0.04308
Ti2 0.00982 0.00000 0.04306
Ti3 -0.00001 0.00000 -0.00062
Ti4 0.00001 0.00000 0.00114
Ti5 0.00002 0.00000 0.00114
Ti6 -0.00001 0.00000 -0.00063
Ba1 0.00000 0.00000 0.00029
Ba2 0.00002 0.00000 -0.00304
Ba3 -0.00002 0.00000 -0.00004
Ba4 0.00000 0.00000 -0.00137
Ba5 0.00223 0.00000 0.01518
Ba6 0.00000 0.00000 -0.00030
Ba7 0.00000 0.00000 0.00115
Ba8 0.00000 0.00000 0.00147

Si5 moved by -0.00167 0.00000 -0.01491
Si1 0.00000 0.00000 0.00202
Si2 0.00000 0.00000 0.00098
Si3 0.00001 0.00000 -0.00144
Si4 0.00002 0.00000 -0.00053
Si5 0.01392 0.00000 0.10635
Si6 -0.00040 0.00000 -0.00591
Ti1 -0.00085 0.00000 -0.04374
Ti2 -0.01059 0.00000 -0.04376
Ti3 -0.00001 0.00000 -0.00045
Ti4 0.00001 0.00000 -0.00005
Ti5 0.00001 0.00000 -0.00006
Ti6 -0.00001 0.00000 -0.00045
Ba1 0.00000 0.00000 0.00026
Ba2 -0.00002 0.00000 -0.00156
Ba3 0.00002 0.00000 -0.00299
Ba4 0.00000 0.00000 -0.00123
Ba5 -0.00210 0.00000 -0.01018
Ba6 0.00000 0.00000 -0.00026
Ba7 0.00000 0.00000 0.00146
Ba8 0.00000 0.00000 0.00152

Ti1 moved by 0.00167 0.00000 0.01491
Si1 0.00001 0.00000 0.00304
Si2 0.00000 0.00000 0.00119
Si3 0.00000 0.00000 -0.00150
Si4 0.00000 0.00000 -0.00172
Si5 0.00085 0.00000 0.04508
Si6 0.00982 0.00000 0.04172
Ti1 -0.01544 0.00000 -0.10501
Ti2 0.00391 0.00000 -0.01092
Ti3 -0.00002 0.00000 -0.00033
Ti4 0.00001 0.00000 0.00075
Ti5 0.00002 0.00000 0.00051
Ti6 0.00000 0.00000 -0.00058
Ba1 0.00000 0.00000 0.00032
Ba2 0.00004 0.00000 0.01191
Ba3 0.00000 0.00000 -0.00206
Ba4 0.00000 0.00000 -0.00128
Ba5 0.00081 0.00000 0.01684
Ba6 0.00000 0.00000 -0.00024
Ba7 0.00000 0.00000 0.00133
Ba8 0.00000 0.00000 0.00096

Ti1 moved by -0.00167 0.00000 -0.01491
Si1 -0.00001 0.00000 0.00173
Si2 0.00000 0.00000 0.00150
Si3 0.00000 0.00000 -0.00119
Si4 0.00000 0.00000 -0.00304
Si5 -0.00090 0.00000 -0.04174
Si6 -0.01059 0.00000 -0.04511
Ti1 0.01625 0.00000 0.10506
Ti2 -0.00394 0.00000 0.01092
Ti3 -0.00001 0.00000 -0.00075
Ti4 0.00001 0.00000 0.00033
Ti5 0.00001 0.00000 0.00058
Ti6 -0.00001 0.00000 -0.00051
Ba1 0.00000 0.00000 0.00024
Ba2 -0.00002 0.00000 -0.01684
Ba3 0.00000 0.00000 -0.00096
Ba4 0.00000 0.00000 -0.00133
Ba5 -0.00080 0.00000 -0.01190
Ba6 0.00000 0.00000 -0.00032
Ba7 0.00000 0.00000 0.00128
Ba8 0.00000 0.00000 0.00206

Ti3 moved by 0.00166 0.00166 0.01482
Si1 0.01052 0.00089 0.04652
Si2 0.00000 0.00000 0.00142
Si3 0.00086 0.00962 0.04034
Si4 0.00000 0.00000 -0.00241
Si5 0.00000 0.00000 0.00097
Si6 0.00001 0.00000 -0.00047
Ti1 -0.00001 -0.00001 0.00020
Ti2 0.00001 0.00001 -0.00003
Ti3 -0.01618 -0.01517 -0.10393
Ti4 0.00001 0.00000 0.00078
Ti5 0.00001 0.00000 0.00053
Ti6 0.00394 0.00390 -0.00814
Ba1 -0.00001 -0.00001 0.00011
Ba2 0.00000 0.00000 -0.00296
Ba3 0.00000 0.00000 -0.00151
Ba4 0.00081 -0.00002 0.01060
Ba5 0.00000 0.00000 0.00246
Ba6 0.00001 0.00001 -0.00116
Ba7 0.00000 0.00000 0.00108
Ba8 0.00004 0.00080 0.01560

Ti3 moved by -0.00166 -0.00166 -0.01482
Si1 -0.00976 -0.00094 -0.04045
Si2 0.00000 0.00000 0.00128
Si3 -0.00082 -0.01037 -0.04458
Si4 0.00000 0.00000 -0.00234
Si5 0.00000 0.00000 0.00114
Si6 -0.00001 0.00000 -0.00166
Ti1 0.00000 0.00000 -0.00021
Ti2 0.00000 0.00000 0.00004
Ti3 0.01537 0.01602 0.10342
Ti4 0.00001 0.00000 0.00030
Ti5 0.00001 0.00000 0.00054
Ti6 -0.00390 -0.00394 0.00702
Ba1 0.00001 0.00001 0.00048
Ba2 0.00000 0.00000 -0.00178
Ba3 0.00000 0.00000 -0.00148
Ba4 -0.00082 0.00003 -0.01371
Ba5 0.00000 0.00000 0.00226
Ba6 -0.00001 -0.00001 0.00063
Ba7 0.00000 0.00000 0.00153
Ba8 -0.00005 -0.00078 -0.01240

Ba1 moved by 0.00167 0.00000 0.01491
Si1 0.00000 0.00000 0.00257
Si2 -0.00008 0.00000 0.00119
Si3 0.00002 0.00000 -0.00256
Si4 -0.00001 0.00000 -0.00250
Si5 0.00000 0.00000 0.00107
Si6 0.00000 0.00000 -0.00108
Ti1 0.00000 0.00000 0.00004
Ti2 0.00000 0.00000 0.00004
Ti3 -0.00002 0.00000 -0.00072
Ti4 0.00002 0.00000 -0.00035
Ti5 0.00003 0.00000 -0.00035
Ti6 -0.00001 0.00000 -0.00073
Ba1 -0.00035 0.00000 -0.01670
Ba2 0.00000 0.00000 -0.00238
Ba3 0.00001 0.00000 -0.00141
Ba4 0.00002 0.00000 -0.00137
Ba5 0.00000 0.00000 0.00229
Ba6 0.00024 0.00000 0.01110
Ba7 0.00014 0.00000 0.01026
Ba8 0.00000 0.00000 0.00158

Ba1 moved by -0.00167 0.00000 -0.01491
Si1 0.00000 0.00000 0.00218
Si2 0.00009 0.00000 0.00158
Si3 -0.00002 0.00000 -0.00015
Si4 0.00001 0.00000 -0.00225
Si5 0.00000 0.00000 0.00104
Si6 0.00000 0.00000 -0.00103
Ti1 -0.00001 0.00000 -0.00004
Ti2 0.00001 0.00000 -0.00004
Ti3 0.00000 0.00000 -0.00035
Ti4 0.00000 0.00000 0.00145
Ti5 0.00000 0.00000 0.00144
Ti6 0.00000 0.00000 -0.00036
Ba1 0.00033 0.00000 0.01728
Ba2 0.00000 0.00000 -0.00234
Ba3 -0.00001 0.00000 -0.00159
Ba4 -0.00002 0.00000 -0.00127
Ba5 0.00000 0.00000 0.00243
Ba6 -0.00024 0.00000 -0.01148
Ba7 -0.00014 0.00000 -0.00791
Ba8 0.00000 0.00000 0.00142

Ba2 moved by 0.00167 0.00000 0.01491
Si1 -0.00002 0.00000 0.00383
Si2 0.00000 0.00000 0.00132
Si3 0.00000 0.00000 -0.00125
Si4 0.00000 0.00000 -0.00260
Si5 0.00002 0.00000 0.00033
Si6 0.00223 0.00000 0.01179
Ti1 0.00002 0.00000 0.01446
Ti2 0.00082 0.00000 0.01446
Ti3 -0.00001 0.00000 -0.00113
Ti4 0.00001 0.00000 0.00064
Ti5 0.00001 0.00000 0.00064
Ti6 -0.00001 0.00000 -0.00114
Ba1 0.00000 0.00000 0.00026
Ba2 -0.00316 0.00000 -0.04753
Ba3 0.00000 0.00000 -0.00168
Ba4 0.00001 0.00000 -0.00144
Ba5 -0.00006 0.00000 0.00268
Ba6 0.00000 0.00000 -0.00034
Ba7 0.00000 0.00000 0.00133
Ba8 0.00013 0.00000 0.00535

Ba2 moved by -0.00167 0.00000 -0.01491
Si1 0.00002 0.00000 0.00100
Si2 0.00000 0.00000 0.00137
Si3 0.00001 0.00000 -0.00144
Si4 0.00000 0.00000 -0.00214
Si5 -0.00002 0.00000 0.00182
Si6 -0.00210 0.00000 -0.01358
Ti1 -0.00003 0.00000 -0.01429
Ti2 -0.00078 0.00000 -0.01428
Ti3 -0.00002 0.00000 0.00006
Ti4 0.00001 0.00000 0.00044
Ti5 0.00002 0.00000 0.00044
Ti6 -0.00001 0.00000 0.00005
Ba1 0.00000 0.00000 0.00030
Ba2 0.00299 0.00000 0.04216
Ba3 0.00000 0.00000 -0.00133
Ba4 -0.00001 0.00000 -0.00117
Ba5 0.00006 0.00000 0.00205
Ba6 0.00000 0.00000 -0.00021
Ba7 0.00000 0.00000 0.00127
Ba8 -0.00013 0.00000 -0.00252

Ba3 moved by 0.00167 0.00000 0.01491
Si1 0.00000 0.00000 0.00244
Si2 0.00003 0.00000 0.00029
Si3 0.00000 0.00000 -0.00139
Si4 0.00222 0.00000 0.01074
Si5 -0.00002 0.00000 0.00257
Si6 0.00000 0.00000 -0.00108
Ti1 -0.00001 0.00000 -0.00055
Ti2 0.00001 0.00000 -0.00055
Ti3 -0.00001 0.00000 -0.00055
Ti4 0.00082 0.00000 0.01471
Ti5 0.00006 0.00000 0.01470
Ti6 -0.00001 0.00000 -0.00055
Ba1 0.00001 0.00000 0.00036
Ba2 0.00000 0.00000 -0.00253
Ba3 -0.00316 0.00000 -0.04699
Ba4 0.00000 0.00000 -0.00128
Ba5 0.00013 0.00000 0.00621
Ba6 0.00000 0.00000 -0.00019
Ba7 -0.00006 0.00000 0.00216
Ba8 0.00000 0.00000 0.00148

Ba3 moved by -0.00167 0.00000 -0.01491
Si1 0.00000 0.00000 0.00231
Si2 -0.00003 0.00000 0.00243
Si3 0.00000 0.00000 -0.00130
Si4 -0.00209 0.00000 -0.01513
Si5 0.00002 0.00000 -0.00038
Si6 0.00000 0.00000 -0.00103
Ti1 0.00000 0.00000 0.00055
Ti2 0.00000 0.00000 0.00055
Ti3 -0.00001 0.00000 -0.00052
Ti4 -0.00077 0.00000 -0.01346
Ti5 -0.00003 0.00000 -0.01347
Ti6 -0.00001 0.00000 -0.00053
Ba1 -0.00001 0.00000 0.00019
Ba2 0.00000 0.00000 -0.00219
Ba3 0.00299 0.00000 0.04336
Ba4 0.00000 0.00000 -0.00132
Ba5 -0.00013 0.00000 -0.00166
Ba6 0.00000 0.00000 -0.00036
Ba7 0.00006 0.00000 0.00045
Ba8 0.00000 0.00000 0.00152

Ba4 moved by 0.00167 0.00000 0.01491
Si1 0.00003 0.00000 0.00026
Si2 -0.00001 0.00000 0.00117
Si3 0.00244 0.00000 0.01119
Si4 0.00000 0.00000 -0.00236
Si5 0.00000 0.00000 0.00098
Si6 0.00000 0.00000 -0.00121
Ti1 -0.00001 0.00000 0.00002
Ti2 0.00000 0.00000 0.00002
Ti3 0.00083 0.00000 0.01180
Ti4 0.00001 0.00000 0.00031
Ti5 0.00002 0.00000 0.00031
Ti6 -0.00003 0.00000 0.01179
Ba1 0.00002 0.00000 0.00025
Ba2 0.00001 0.00000 -0.00250
Ba3 0.00000 0.00000 -0.00148
Ba4 -0.00335 0.00000 -0.04557
Ba5 0.00000 0.00000 0.00239
Ba6 0.00013 0.00000 0.00875
Ba7 -0.00001 0.00000 0.00150
Ba8 -0.00007 0.00000 0.00236

Ba4 moved by -0.00167 0.00000 -0.01491
Si1 -0.00002 0.00000 0.00455
Si2 0.00001 0.00000 0.00152
Si3 -0.00231 0.00000 -0.01366
Si4 0.00000 0.00000 -0.00239
Si5 0.00000 0.00000 0.00113
Si6 0.00000 0.00000 -0.00090
Ti1 0.00000 0.00000 -0.00002
Ti2 0.00001 0.00000 -0.00002
Ti3 -0.00082 0.00000 -0.01267
Ti4 0.00001 0.00000 0.00077
Ti5 0.00001 0.00000 0.00076
Ti6 0.00002 0.00000 -0.01267
Ba1 -0.00002 0.00000 0.00036
Ba2 -0.00001 0.00000 -0.00223
Ba3 0.00000 0.00000 -0.00152
Ba4 0.00319 0.00000 0.04233
Ba5 0.00000 0.00000 0.00233
Ba6 -0.00014 0.00000 -0.00942
Ba7 0.00001 0.00000 0.00112
Ba8 0.00006 0.00000 0.00066
```

### The modes' shifts

Each relaxed mode's eigenvector was applied to the two cells' dynamical matrices, which gives its frequency in each to first order and keeps the modes paired. The bulk modulus from the two cells is 0.2446/0.02400 = 10.2 GPa. For the highest mode the slope is (342.14 − 341.44)/0.2446 = 2.87 cm⁻¹ per GPa, and its Grüneisen parameter, the modulus times the slope over the frequency, is 10.2 × 2.87/341.8 = 0.09. An error bar is half the difference between the slopes from squeezing and from stretching, so it holds both the noise and the curvature.

| cm⁻¹ | Symmetry | Squeezed | Stretched | Slope (cm⁻¹ per GPa) | Grüneisen parameter | Kinetic energy and motion |
| --- | --- | --- | --- | --- | --- | --- |
| 5.70 | Eg | 5.96 | 6.99 | -4.21 ± 6.61 | -7.51 | Ba 63%, Ti 23% |
| 8.77 | Eu | 9.03 | 8.89 | 0.58 ± 1.59 | 0.67 | Ba 75%, Ti 15% |
| 12.47 | Eu | 13.51 | 12.98 | 2.17 ± 6.26 | 1.78 | Ba 81% |
| 16.91 | A1g | 18.08 | 16.44 | 6.67 ± 2.42 | 4.02 | Ba 63%, Ti 23% |
| 21.07 | A2u | 21.13 | 21.18 | -0.21 ± 0.72 | -0.10 | Ba 83% |
| 26.02 | Eg | 27.72 | 26.16 | 6.39 ± 7.11 | 2.50 | Ba 100% |
| 31.60 | A2u | 31.70 | 31.52 | 0.73 ± 0.03 | 0.24 | Ba 70%, Ti 19% |
| 55.43 | Eg | 55.70 | 55.20 | 2.03 ± 0.08 | 0.37 | Ba 99% |
| 57.11 | Eu | 57.69 | 56.66 | 4.23 ± 0.26 | 0.75 | Ba 99% |
| 57.38 | Eg | 57.81 | 57.05 | 3.09 ± 0.17 | 0.55 | Ba 99% |
| 59.72 | A1g | 61.00 | 58.81 | 8.94 ± 0.85 | 1.52 | Ba 98% |
| 75.11 | A1g | 75.75 | 74.51 | 5.07 ± 0.19 | 0.69 | Ba 99% |
| 77.94 | A2u | 79.22 | 76.79 | 9.92 ± 0.17 | 1.30 | Ba 99% |
| 81.43 | A1g | 83.44 | 79.66 | 15.45 ± 0.13 | 1.93 | Ba 100% |
| 98.89 | Eu | 99.26 | 98.51 | 3.05 ± 0.22 | 0.31 | Ti 45%, Ba 36%, Si 19% |
| 100.91 | Eg | 102.13 | 99.79 | 9.58 ± 0.33 | 0.97 | Ti 45%, Ba 37%, Si 19% |
| 101.00 | Eu | 102.19 | 99.85 | 9.54 ± 0.49 | 0.96 | Ti 45%, Ba 37%, Si 19% |
| 118.57 | A2u | 119.64 | 118.42 | 5.01 ± 3.39 | 0.43 | Ba 40%, Ti 36%, Si 23% |
| 119.78 | A1g | 121.53 | 119.15 | 9.74 ± 3.87 | 0.83 | Ba 41%, Ti 36%, Si 24% |
| 124.97 | A2u | 125.07 | 124.90 | 0.73 ± 0.11 | 0.06 | Ti 38%, Ba 37%, Si 25% |
| 180.33 | Eg | 180.52 | 180.14 | 1.57 ± 0.14 | 0.09 | Ti 58%, Si 41% |
| 181.11 | Eg | 181.55 | 180.73 | 3.36 ± 0.03 | 0.19 | Ti 59%, Si 41% |
| 181.17 | Eu | 181.62 | 180.78 | 3.46 ± 0.03 | 0.19 | Ti 59%, Si 41% |
| 189.10 | B1g | 188.83 | 189.35 | -2.10 ± 0.05 | -0.11 | Ti 100% |
| 191.81 | B1g | 192.03 | 191.75 | 1.15 ± 0.55 | 0.06 | Ti 100% |
| 192.43 | B2u | 192.86 | 192.21 | 2.68 ± 0.70 | 0.14 | Ti 100% |
| 260.51 | A1g | 259.64 | 261.54 | -7.73 ± 1.21 | -0.30 | Si 99%; stretches Ti–Si |
| 261.78 | A2u | 260.52 | 263.12 | -10.64 ± 1.10 | -0.41 | Si 99%; stretches Ti–Si |
| 267.76 | A1g | 267.55 | 267.93 | -1.56 ± 0.02 | -0.06 | Si 99%; stretches Ti–Si |
| 311.04 | A2u | 310.55 | 311.54 | -4.04 ± 0.38 | -0.13 | Si 61%, Ti 38%; stretches Ti–Si |
| 311.59 | A1g | 311.34 | 311.92 | -2.36 ± 0.45 | -0.08 | Si 62%, Ti 38%; stretches Ti–Si |
| 315.14 | A2u | 315.25 | 315.03 | 0.91 ± 0.13 | 0.03 | Si 62%, Ti 38%; stretches Ti–Si |
| 332.76 | Eg | 332.81 | 332.87 | -0.24 ± 0.63 | -0.01 | Si 68%, Ti 32%; stretches Ti–Si |
| 332.79 | Eu | 332.87 | 332.87 | 0.02 ± 0.63 | 0.00 | Si 68%, Ti 32%; stretches Ti–Si |
| 333.61 | Eu | 333.81 | 333.42 | 1.60 ± 0.13 | 0.05 | Si 67%, Ti 33%; stretches Ti–Si |
| 340.75 | Eg | 341.00 | 340.61 | 1.59 ± 0.40 | 0.05 | Si 58%, Ti 41%; stretches Ti–Si |
| 340.88 | Eu | 341.14 | 340.73 | 1.67 ± 0.39 | 0.05 | Si 59%, Ti 41%; stretches Ti–Si |
| 341.79 | Eg | 342.14 | 341.44 | 2.87 ± 0.23 | 0.09 | Si 58%, Ti 41%; stretches Ti–Si |

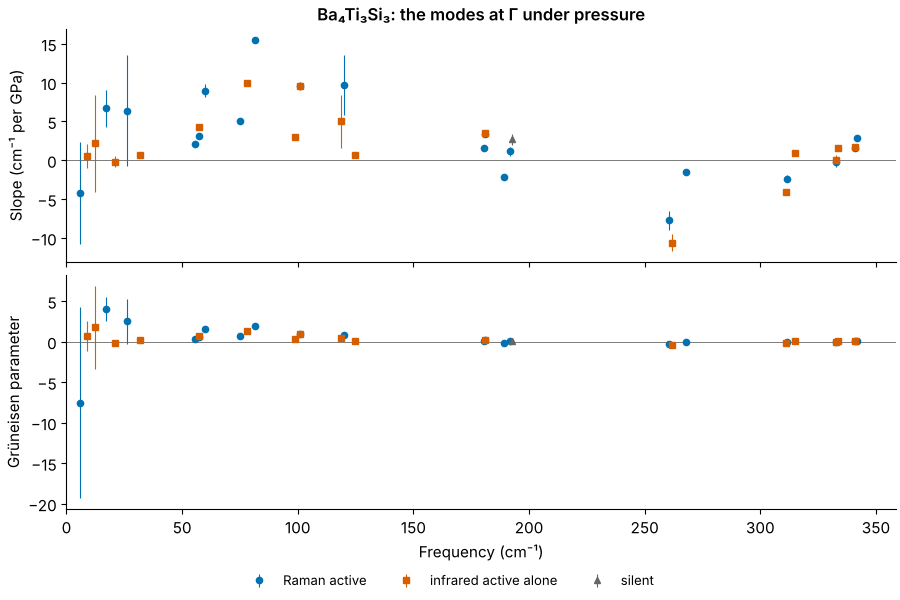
The slope with pressure (top) and the Grüneisen parameter (bottom) of each mode at Γ of polymorph S1 of Ba4Ti3Si3. An error bar is half the difference between the slopes from squeezing and from stretching.

The error bars are numerical, and rounded up. They leave out the functional's own error, which is usually the larger, and all effects of temperature.


```
Our DFT code, r²SCAN+rVV10, the stress and forces of a strained cell: 20 atoms (P4/nmm at rest), 9×9×1 k-points, 500 eV, 7 s (median of 12 runs) on one NVIDIA H100 GPU
Our DFT code, r²SCAN+rVV10, the forces in the squeezed cell: 20 atoms (P4/nmm at rest), 8×8×1 k-points, 500 eV, 4 s (median of 19 runs) on one NVIDIA H100 GPU
Our DFT code, r²SCAN+rVV10, the forces in the stretched cell: 20 atoms (P4/nmm at rest), 8×8×1 k-points, 500 eV, 4 s (median of 19 runs) on one NVIDIA H100 GPU
```

## Electron–phonon coupling and superconductivity of Ba4Ti3Si3 in polymorph S1

Structure: S1 (P4/nmm), 20 atoms

Phonons scatter a metal's electrons between states at the Fermi level, and the strength λ of that scattering sets their extra mass and whether they pair. It is λ = N Σ ⟨|∂H/∂q|²⟩/ω², summed over the modes of a supercell, where N is its density of states for one spin, q is a mode's mass-weighted amplitude, and the mean is over pairs of states at the Fermi level.

The modes are sorted by frequency into groups. A group's modes are displaced together, each by A/ω with a random sign, so that the mean square change ΔH of the Hamiltonian is A² times the group's sum, apart from cross terms that average out over patterns of signs. A is set so that no atom moves by more than 0.04 Å. VASP calculates each arrangement forward and reversed. Its Hamiltonian is rebuilt among the states at rest within 2 eV of the Fermi level, from its levels and the overlaps of the smooth orbitals, and ΔH is half the difference of the two.

Gaussians stand for the Fermi surface, and their width is their standard deviation. S is the weighted sum of |ΔH|² over pairs of different states, and P their weight. Pairs that lie too close in wave vector for the supercell to tell apart have the rest of the weight, n² − P, where n is the mesh's own density of states. They take D, the variance of the states' own shifts. So the mean square is [S + (n² − P) D]/n², or S/P where P exceeds n².

The modes are those of the learned potential PET-MAD. The same runs correct their stiffness: r is DFT's restoring work on a group, −Σ F·u over the atoms' forces and displacements, over the potential's, which is A² for each mode. A group's coupling is then λ = N × mean square/(A² r), and its frequency is the potential's times √r.

### The density of states

The electron density of the primitive cell of 20 atoms was converged on a mesh of 6×6×1, in r²SCAN+rVV10:

```
ENCUT = 500
EDIFF = 2e-06
NBANDS = 106
ISMEAR = 0
SIGMA = 0.15
METAGGA = R2SCAN
LUSE_VDW = True
BPARAM = 11.95
CPARAM = 0.0093
ISYM = -1
```

```
       N       E                     dE             d eps       ncg     rms          rms(c)
DAV:   1    -0.109683186424E+04   -0.10968E+04   -0.41549E+03  6170   0.115E+02    0.689E+01
DAV:   2    -0.549317974196E+03    0.54751E+03   -0.14033E+03  7060   0.325E+02    0.499E+01
DAV:   3    -0.246195360043E+03    0.30312E+03   -0.79178E+02  7040   0.118E+02    0.288E+01
DAV:   4    -0.477597284057E+03   -0.23140E+03   -0.24289E+03  7080   0.154E+02    0.407E+01
DAV:   5    -0.345326124099E+03    0.13227E+03   -0.96840E+02  7230   0.245E+02    0.222E+01
DAV:   6    -0.364855430550E+03   -0.19529E+02   -0.26168E+02  7280   0.620E+01    0.168E+01
DAV:   7    -0.372153621514E+03   -0.72982E+01   -0.11114E+02  7190   0.551E+01    0.177E+01
DAV:   8    -0.372014400112E+03    0.13922E+00   -0.33260E+01  7410   0.238E+01    0.157E+01
DAV:   9    -0.369515163398E+03    0.24992E+01   -0.31488E+01  6370   0.209E+01    0.107E+01
DAV:  10    -0.369186492098E+03    0.32867E+00   -0.30195E+01  6830   0.176E+01    0.102E+01
DAV:  11    -0.367853939537E+03    0.13326E+01   -0.10755E+01  6850   0.131E+01    0.533E+00
DAV:  12    -0.367948140367E+03   -0.94201E-01   -0.57203E+00  6550   0.999E+00    0.374E+00
DAV:  13    -0.368005124407E+03   -0.56984E-01   -0.53528E+00  6960   0.753E+00    0.340E+00
DAV:  14    -0.367764114700E+03    0.24101E+00   -0.14439E+00  6580   0.458E+00    0.153E+00
DAV:  15    -0.367782848554E+03   -0.18734E-01   -0.69142E-01  6700   0.270E+00    0.210E+00
DAV:  16    -0.367780496400E+03    0.23522E-02   -0.31088E-01  6690   0.216E+00    0.135E+00
DAV:  17    -0.367761088538E+03    0.19408E-01   -0.34317E-01  6400   0.171E+00    0.137E+00
DAV:  18    -0.367756877495E+03    0.42110E-02   -0.52151E-02  7080   0.136E+00    0.986E-01
DAV:  19    -0.367761606234E+03   -0.47287E-02   -0.19069E-02  7290   0.681E-01    0.103E+00
DAV:  20    -0.367747474825E+03    0.14131E-01   -0.58460E-02  6640   0.550E-01    0.296E-01
DAV:  21    -0.367749259790E+03   -0.17850E-02   -0.70377E-03  6770   0.399E-01    0.162E-01
DAV:  22    -0.367749289506E+03   -0.29716E-04   -0.41616E-03  7020   0.275E-01    0.830E-02
DAV:  23    -0.367749432546E+03   -0.14304E-03   -0.22350E-03  6730   0.186E-01    0.897E-02
DAV:  24    -0.367749391838E+03    0.40709E-04   -0.99234E-04  6900   0.129E-01    0.237E-02
DAV:  25    -0.367749418218E+03   -0.26381E-04   -0.33879E-04  6390   0.747E-02    0.409E-02
DAV:  26    -0.367749411076E+03    0.71419E-05   -0.12403E-04  5600   0.484E-02    0.148E-02
DAV:  27    -0.367749421902E+03   -0.10825E-04   -0.51438E-05  4870   0.348E-02    0.196E-02
DAV:  28    -0.367749415918E+03    0.59838E-05   -0.33438E-05  3890   0.287E-02    0.831E-03
DAV:  29    -0.367749417590E+03   -0.16723E-05   -0.26992E-05  3750   0.230E-02    0.727E-03
DAV:  30    -0.367749415958E+03    0.16323E-05   -0.68964E-06  3630   0.202E-02
   1 F= -.36774942E+03 E0= -.36757969E+03  d E =-.339444E+00
 E-fermi :   4.7399
```

With that density and the kinetic-energy density held, the levels were found again on a mesh of 12×12×2, where the electrons fill them to 4.7374 eV. That mesh gives:

| Gaussians' width (eV) | States per eV, spin and cell at the Fermi level |
| --- | --- |
| 0.05 | 16.6172 |
| 0.1 | 14.8004 |
| 0.15 | 13.4140 |
| 0.2 | 12.4568 |
| 0.3 | 11.3428 |

With Gaussians of 0.1 eV, from −1 to +1 eV about the Fermi level in steps of 0.05 eV, it is:

```
4.041 3.716 3.629 3.949 4.655 5.571 6.498 7.303 7.899 8.259 8.430 8.454 8.319 8.048 7.801 7.820 8.300 9.353 10.985 12.975 14.800 15.842 15.761 14.706 13.171 11.658 10.456 9.657 9.243 9.133 9.256 9.607 10.182 10.872 11.504 11.980 12.289 12.419 12.360 12.166 11.905
```

λ and the Sommerfeld coefficient take the density of states at 0.05 eV, 1.662 per eV and atom, the narrowest width that agrees within a tenth with the 1.743 of the carriers' calculation, which interpolates the bands and smears them as at 300 K. Their difference is taken as its error, which that choice keeps under a tenth.

### The main supercell, of 40 atoms

Its vectors are 6.06, 6.06 and 37.52 Å long. The potential's phonons, in THz, are:

```
0.17 0.22 0.28 0.29 0.52 0.59 0.61 0.61 0.96 1.21 1.21 1.25 1.25 1.58 1.58 1.67
1.67 1.68 1.68 1.80 2.07 2.08 2.08 2.09 2.16 2.17 2.17 2.28 2.29 2.31 2.33 2.38
2.39 2.39 2.40 2.40 2.41 2.45 2.45 2.47 2.47 2.52 2.53 2.56 2.58 2.79 2.81 2.81
2.92 2.92 2.92 2.93 2.98 3.10 3.16 3.24 3.28 3.56 3.67 3.74 4.68 4.70 4.74 4.74
4.75 4.76 5.05 5.10 5.15 5.18 5.23 5.25 5.27 5.30 5.31 5.32 5.32 5.37 5.38 5.40
5.41 7.31 7.33 7.43 8.20 8.24 8.24 8.71 8.76 8.80 8.83 8.84 8.87 8.91 8.92 8.94
8.95 8.95 8.98 9.07 9.09 9.11 9.12 9.13 9.14 9.29 9.32 9.32 9.34 9.34 9.37 9.41
9.42 9.45 9.46 9.46 9.48
```

| Group | Modes | From (THz) | To (THz) | Geometric mean (THz) | Share on Si | Share on Ti | Share on Ba |
| --- | --- | --- | --- | --- | --- | --- | --- |
| 1 | 6 | 0.28 | 0.61 | 0.46 | 0.09 | 0.16 | 0.74 |
| 2 | 12 | 0.96 | 1.80 | 1.44 | 0.02 | 0.01 | 0.97 |
| 3 | 37 | 2.07 | 3.28 | 2.53 | 0.13 | 0.14 | 0.73 |
| 4 | 24 | 3.56 | 5.41 | 4.90 | 0.22 | 0.73 | 0.05 |
| 5 | 36 | 7.31 | 9.48 | 8.88 | 0.69 | 0.31 | 0.00 |

At rest, on a 4×4×1 mesh of 8 distinct wave vectors, VASP gave the lines below. Each batch of displaced runs had its own run at rest, so n and P can differ in their last digits from those shown.

```
       N       E                     dE             d eps       ncg     rms          rms(c)
DAV:   1    -0.833341655267E+03   -0.83334E+03   -0.16443E+02  5745   0.342E+01    0.457E+01
DAV:   2    -0.105600552569E+04   -0.22266E+03   -0.16249E+03  6105   0.151E+02    0.793E+01
DAV:   3    -0.760057424776E+03    0.29595E+03   -0.45574E+02  6315   0.123E+02    0.328E+01
DAV:   4    -0.744105725215E+03    0.15952E+02   -0.11631E+02  6510   0.327E+01    0.202E+01
DAV:   5    -0.740585844718E+03    0.35199E+01   -0.56392E+01  6585   0.228E+01    0.156E+01
DAV:   6    -0.736695187898E+03    0.38907E+01   -0.28913E+01  6255   0.135E+01    0.108E+01
DAV:   7    -0.735618900580E+03    0.10763E+01   -0.11786E+01  5985   0.138E+01    0.652E+00
DAV:   8    -0.735367832868E+03    0.25107E+00   -0.63608E+00  6630   0.901E+00    0.383E+00
DAV:   9    -0.735449126617E+03   -0.81294E-01   -0.14553E+00  6225   0.512E+00    0.287E+00
DAV:  10    -0.735563954886E+03   -0.11483E+00   -0.96140E-01  6165   0.326E+00    0.298E+00
DAV:  11    -0.735580436091E+03   -0.16481E-01   -0.19173E+00  6030   0.341E+00    0.278E+00
DAV:  12    -0.735479065091E+03    0.10137E+00   -0.49938E-01  6315   0.253E+00    0.792E-01
DAV:  13    -0.735491692298E+03   -0.12627E-01   -0.14862E-01  6225   0.136E+00    0.613E-01
DAV:  14    -0.735489490474E+03    0.22018E-02   -0.33286E-02  6480   0.853E-01    0.335E-01
DAV:  15    -0.735491863535E+03   -0.23731E-02   -0.13796E-02  6345   0.469E-01    0.442E-01
DAV:  16    -0.735490457936E+03    0.14056E-02   -0.26888E-02  5910   0.474E-01    0.217E-01
DAV:  17    -0.735490632756E+03   -0.17482E-03   -0.39760E-03  6300   0.299E-01    0.133E-01
DAV:  18    -0.735490474375E+03    0.15838E-03   -0.11489E-03  6450   0.156E-01    0.726E-02
DAV:  19    -0.735490477059E+03   -0.26832E-05   -0.84752E-04  5910   0.110E-01    0.481E-02
DAV:  20    -0.735490511228E+03   -0.34169E-04   -0.37015E-04  5730   0.931E-02    0.546E-02
DAV:  21    -0.735490495798E+03    0.15429E-04   -0.16466E-04  5430   0.573E-02    0.298E-02
DAV:  22    -0.735490491996E+03    0.38024E-05   -0.60797E-05  4425   0.369E-02    0.120E-02
DAV:  23    -0.735490496103E+03   -0.41077E-05   -0.28470E-05  3975   0.234E-02    0.515E-03
DAV:  24    -0.735490498261E+03   -0.21577E-05   -0.10378E-05  3345   0.213E-02
   1 F= -.73549050E+03 E0= -.73516043E+03  d E =-.660144E+00
 E-fermi :   4.7331
```

The root mean square force is 0.016 eV/Å. The levels within 0.45 eV of the Fermi level, measured from it, are:

```
(0.125, −0.375, 0): −0.378 −0.244 −0.216 −0.197 −0.196 −0.147 −0.115 0.032 0.046 0.056 0.077 0.099 0.120 0.189 0.261 0.285 0.319 0.374 0.386
(0.125, −0.125, 0): −0.436 −0.389 −0.389 −0.017 −0.017 0.011 0.013 0.013 0.024 0.024 0.104 0.121 0.121 0.226 0.289 0.294 0.357 0.414
(0.125, 0.125, 0): −0.436 −0.389 −0.389 −0.017 −0.017 0.011 0.013 0.013 0.024 0.024 0.104 0.121 0.121 0.226 0.289 0.294 0.357 0.414
(0.125, 0.375, 0): −0.378 −0.244 −0.216 −0.197 −0.196 −0.147 −0.115 0.032 0.046 0.056 0.077 0.099 0.120 0.189 0.261 0.285 0.319 0.374 0.386
(0.375, −0.375, 0): −0.134 −0.134 −0.117 −0.114 −0.114 −0.100 −0.094 −0.034 −0.034 0.014 0.014 0.030 0.194 0.205 0.205 0.211 0.211 0.284 0.335 0.338 0.338 0.369 0.369
(0.375, −0.125, 0): −0.378 −0.244 −0.216 −0.197 −0.196 −0.147 −0.115 0.032 0.046 0.056 0.077 0.099 0.120 0.189 0.261 0.285 0.319 0.374 0.386
(0.375, 0.125, 0): −0.378 −0.244 −0.216 −0.197 −0.196 −0.147 −0.115 0.032 0.046 0.056 0.077 0.099 0.120 0.189 0.261 0.285 0.319 0.374 0.386
(0.375, 0.375, 0): −0.134 −0.134 −0.117 −0.114 −0.114 −0.100 −0.094 −0.034 −0.034 0.014 0.014 0.030 0.194 0.205 0.205 0.211 0.211 0.284 0.335 0.338 0.338 0.369 0.369
```

With Gaussians of 0.15 eV this mesh has n = 27.2239 states per eV and spin, and its pairs of different states have the weight P = 699.8079 per eV².

As an example of the elements, these are the sizes in meV of pattern 1's ΔH among the levels nearest the Fermi level at (0.375, −0.375, 0), which lie at −0.094, −0.034, −0.034, 0.014, 0.014 and 0.030 eV:

```
Group 1
   0.02    0.01    0.02    0.04    0.04    0.24
   0.01    0.49    0.83    1.33    1.00    0.00
   0.02    0.83    1.96    0.80    1.16    0.01
   0.04    1.33    0.80    1.52    1.18    0.01
   0.04    1.00    1.16    1.18    0.58    0.01
   0.24    0.00    0.01    0.01    0.01    3.45
Group 2
   0.98    0.12    0.02    0.21    0.02    0.39
   0.12    0.24    0.42    0.85    0.86    0.33
   0.02    0.42    0.99    0.77    0.26    0.07
   0.21    0.85    0.77    0.59    1.13    1.32
   0.02    0.86    0.26    1.13    0.42    0.03
   0.39    0.33    0.07    1.32    0.03    1.44
Group 3
   5.34    4.24    1.98    1.69    0.70    0.76
   4.24    1.92    0.15    0.72    0.07    1.20
   1.98    0.15    1.23    0.30    0.70    1.36
   1.69    0.72    0.30    2.11    0.08    1.33
   0.70    0.07    0.70    0.08    0.54    2.20
   0.76    1.20    1.36    1.33    2.20    1.15
Group 4
   2.65    4.79    0.24    1.61    0.70    2.42
   4.79    0.94    1.08    1.16    1.37    1.14
   0.24    1.08    2.63    0.56    4.33    2.55
   1.61    1.16    0.56    6.27    0.71    1.12
   0.70    1.37    4.33    0.71    7.31    2.68
   2.42    1.14    2.55    1.12    2.68    3.01
Group 5
   1.89    0.56    3.36    0.62    1.25    0.98
   0.56    2.59    1.11    4.89    0.65    0.67
   3.36    1.11    0.62    2.01    1.37    0.66
   0.62    4.89    2.01    2.06    2.42    0.74
   1.25    0.65    1.37    2.42    3.02    1.00
   0.98    0.67    0.66    0.74    1.00    2.51
```

Pattern 1. VASP's last line for each group, forward and then reversed:

```
   1 F= -.73548965E+03 E0= -.73516007E+03  d E =-.659146E+00
   1 F= -.73549057E+03 E0= -.73516008E+03  d E =-.660980E+00
   1 F= -.73548534E+03 E0= -.73515607E+03  d E =-.658524E+00
   1 F= -.73548639E+03 E0= -.73515575E+03  d E =-.661273E+00
   1 F= -.73547112E+03 E0= -.73514175E+03  d E =-.658732E+00
   1 F= -.73547737E+03 E0= -.73514721E+03  d E =-.660335E+00
   1 F= -.73546228E+03 E0= -.73513154E+03  d E =-.661478E+00
   1 F= -.73546063E+03 E0= -.73513262E+03  d E =-.656019E+00
   1 F= -.73542646E+03 E0= -.73509733E+03  d E =-.658264E+00
   1 F= -.73543500E+03 E0= -.73510383E+03  d E =-.662351E+00
```

| Group | A² (meV) | DFT's work (meV) | S (meV²/eV²) | D (meV²) | Mean square (meV²) | Its λ |
| --- | --- | --- | --- | --- | --- | --- |
| 1 | 0.2861 | 0.86 | 547.412 | 1.542 | 0.825 | 0.1409 |
| 2 | 0.8462 | 9.32 | 1862.043 | 1.652 | 2.605 | 0.1184 |
| 3 | 0.9980 | 32.68 | 5174.844 | 4.113 | 7.212 | 0.2663 |
| 4 | 2.3895 | 58.43 | 6059.143 | 28.401 | 9.759 | 0.1338 |
| 5 | 2.9469 | 119.71 | 3056.444 | 8.214 | 4.582 | 0.0459 |

Pattern 2. VASP's last line for each group, forward and then reversed:

```
   1 F= -.73549050E+03 E0= -.73515999E+03  d E =-.661019E+00
   1 F= -.73548948E+03 E0= -.73515997E+03  d E =-.659016E+00
   1 F= -.73548899E+03 E0= -.73515855E+03  d E =-.660886E+00
   1 F= -.73548827E+03 E0= -.73515871E+03  d E =-.659112E+00
   1 F= -.73547388E+03 E0= -.73514377E+03  d E =-.660214E+00
   1 F= -.73547157E+03 E0= -.73514231E+03  d E =-.658506E+00
   1 F= -.73546685E+03 E0= -.73513621E+03  d E =-.661284E+00
   1 F= -.73546531E+03 E0= -.73513723E+03  d E =-.656161E+00
   1 F= -.73544074E+03 E0= -.73511254E+03  d E =-.656405E+00
   1 F= -.73544445E+03 E0= -.73511265E+03  d E =-.663599E+00
```

| Group | A² (meV) | DFT's work (meV) | S (meV²/eV²) | D (meV²) | Mean square (meV²) | Its λ |
| --- | --- | --- | --- | --- | --- | --- |
| 1 | 0.3386 | 1.53 | 633.522 | 1.813 | 0.956 | 0.1380 |
| 2 | 0.3755 | 3.67 | 938.293 | 0.724 | 1.306 | 0.1339 |
| 3 | 1.0677 | 35.44 | 5073.038 | 2.695 | 6.995 | 0.2415 |
| 4 | 2.0116 | 49.04 | 5516.756 | 37.670 | 9.544 | 0.1554 |
| 5 | 2.3746 | 95.81 | 2701.922 | 5.397 | 3.947 | 0.0491 |

Pattern 3. VASP's last line for each group, forward and then reversed:

```
   1 F= -.73549052E+03 E0= -.73516003E+03  d E =-.660976E+00
   1 F= -.73548960E+03 E0= -.73516001E+03  d E =-.659177E+00
   1 F= -.73548886E+03 E0= -.73515844E+03  d E =-.660843E+00
   1 F= -.73548815E+03 E0= -.73515852E+03  d E =-.659260E+00
   1 F= -.73547647E+03 E0= -.73514622E+03  d E =-.660497E+00
   1 F= -.73547011E+03 E0= -.73514063E+03  d E =-.658960E+00
   1 F= -.73546640E+03 E0= -.73513573E+03  d E =-.661338E+00
   1 F= -.73546491E+03 E0= -.73513679E+03  d E =-.656232E+00
   1 F= -.73542828E+03 E0= -.73509676E+03  d E =-.663033E+00
   1 F= -.73542122E+03 E0= -.73509241E+03  d E =-.657627E+00
```

| Group | A² (meV) | DFT's work (meV) | S (meV²/eV²) | D (meV²) | Mean square (meV²) | Its λ |
| --- | --- | --- | --- | --- | --- | --- |
| 1 | 0.3141 | 1.48 | 598.720 | 1.616 | 0.898 | 0.1398 |
| 2 | 0.3806 | 3.92 | 896.363 | 0.678 | 1.247 | 0.1261 |
| 3 | 1.0124 | 34.58 | 3836.653 | 4.205 | 5.411 | 0.1970 |
| 4 | 2.0550 | 49.78 | 4644.146 | 14.578 | 7.079 | 0.1128 |
| 5 | 3.2498 | 131.67 | 3219.538 | 8.748 | 4.832 | 0.0439 |

Here N = 2 × 16.6172 = 33.2345 per eV, which is kept at every width. Averaged over the patterns:

| Group | r | Frequency times √r (THz) | λ at 0.05 eV | λ at 0.1 eV | λ at 0.15 eV | λ at 0.2 eV | λ at 0.3 eV |
| --- | --- | --- | --- | --- | --- | --- | --- |
| 1 | 0.680 | 0.38 | 0.0631 | 0.1097 | 0.1396 | 0.1552 | 0.1644 |
| 2 | 0.864 | 1.34 | 0.0598 | 0.1103 | 0.1261 | 0.1340 | 0.1401 |
| 3 | 0.902 | 2.40 | 0.0644 | 0.1532 | 0.2349 | 0.2804 | 0.3005 |
| 4 | 1.015 | 4.93 | 0.1267 | 0.1421 | 0.1340 | 0.1292 | 0.1233 |
| 5 | 1.125 | 9.42 | 0.0258 | 0.0406 | 0.0463 | 0.0494 | 0.0539 |
| Sum |  |  | 0.3399 | 0.5560 | 0.6810 | 0.7482 | 0.7821 |

### The small supercell, of 20 atoms

Its vectors are 4.29, 4.29 and 37.52 Å long. The potential's phonons, in THz, are:

```
0.17 0.22 0.28 0.29 0.52 0.59 0.61 0.61 0.96 1.21 1.21 1.58 1.58 1.67 1.67 1.68
1.68 1.80 2.17 2.29 2.33 2.81 2.81 2.92 2.92 2.92 2.93 3.56 3.67 3.74 5.27 5.30
5.31 5.32 5.32 5.37 5.38 5.40 5.41 7.31 7.33 7.43 8.20 8.24 8.24 9.29 9.32 9.32
9.34 9.34 9.37 9.41 9.42 9.45 9.46 9.46 9.48
```

| Group | Modes | From (THz) | To (THz) | Geometric mean (THz) | Share on Si | Share on Ti | Share on Ba |
| --- | --- | --- | --- | --- | --- | --- | --- |
| 1 | 6 | 0.28 | 0.61 | 0.46 | 0.09 | 0.16 | 0.74 |
| 2 | 10 | 0.96 | 1.80 | 1.48 | 0.02 | 0.02 | 0.97 |
| 3 | 12 | 2.17 | 3.74 | 2.88 | 0.16 | 0.32 | 0.52 |
| 4 | 9 | 5.27 | 5.41 | 5.34 | 0.30 | 0.70 | 0.01 |
| 5 | 18 | 7.31 | 9.48 | 8.82 | 0.67 | 0.32 | 0.00 |

At rest, on a 6×6×1 mesh of 18 distinct wave vectors, VASP gave the lines below. Each batch of displaced runs had its own run at rest, so n and P can differ in their last digits from those shown.

```
       N       E                     dE             d eps       ncg     rms          rms(c)
DAV:   1    -0.109685950352E+04   -0.10969E+04   -0.41550E+03  6170   0.115E+02    0.690E+01
DAV:   2    -0.549340736072E+03    0.54752E+03   -0.14036E+03  7060   0.324E+02    0.499E+01
DAV:   3    -0.246218113122E+03    0.30312E+03   -0.79208E+02  7040   0.118E+02    0.288E+01
DAV:   4    -0.477664930342E+03   -0.23145E+03   -0.24300E+03  7080   0.153E+02    0.407E+01
DAV:   5    -0.345369445727E+03    0.13230E+03   -0.96853E+02  7230   0.245E+02    0.222E+01
DAV:   6    -0.364866085475E+03   -0.19497E+02   -0.26111E+02  7260   0.620E+01    0.168E+01
DAV:   7    -0.372158945092E+03   -0.72929E+01   -0.11112E+02  7180   0.552E+01    0.177E+01
DAV:   8    -0.372137644132E+03    0.21301E-01   -0.33071E+01  7410   0.241E+01    0.158E+01
DAV:   9    -0.369483866431E+03    0.26538E+01   -0.29842E+01  6390   0.203E+01    0.108E+01
DAV:  10    -0.369346987318E+03    0.13688E+00   -0.29696E+01  6820   0.174E+01    0.105E+01
DAV:  11    -0.367845620427E+03    0.15014E+01   -0.11220E+01  6820   0.134E+01    0.531E+00
DAV:  12    -0.367942072210E+03   -0.96452E-01   -0.56369E+00  6600   0.993E+00    0.362E+00
DAV:  13    -0.367982058358E+03   -0.39986E-01   -0.50698E+00  6990   0.725E+00    0.336E+00
DAV:  14    -0.367779650965E+03    0.20241E+00   -0.13523E+00  6640   0.434E+00    0.163E+00
DAV:  15    -0.367789499622E+03   -0.98487E-02   -0.94316E-01  6820   0.274E+00    0.226E+00
DAV:  16    -0.367774581745E+03    0.14918E-01   -0.34428E-01  6600   0.224E+00    0.129E+00
DAV:  17    -0.367764187926E+03    0.10394E-01   -0.33512E-01  6410   0.185E+00    0.145E+00
DAV:  18    -0.367756775010E+03    0.74129E-02   -0.55954E-02  7090   0.140E+00    0.101E+00
DAV:  19    -0.367761928129E+03   -0.51531E-02   -0.20460E-02  7220   0.686E-01    0.106E+00
DAV:  20    -0.367748011890E+03    0.13916E-01   -0.55299E-02  6470   0.553E-01    0.347E-01
DAV:  21    -0.367749192470E+03   -0.11806E-02   -0.89055E-03  6760   0.417E-01    0.171E-01
DAV:  22    -0.367749262357E+03   -0.69887E-04   -0.44774E-03  7000   0.286E-01    0.843E-02
DAV:  23    -0.367749387135E+03   -0.12478E-03   -0.16185E-03  6640   0.189E-01    0.683E-02
DAV:  24    -0.367749416066E+03   -0.28931E-04   -0.92014E-04  6960   0.133E-01    0.310E-02
DAV:  25    -0.367749407144E+03    0.89217E-05   -0.42368E-04  6250   0.776E-02    0.295E-02
DAV:  26    -0.367749413571E+03   -0.64262E-05   -0.93900E-05  5120   0.446E-02    0.128E-02
DAV:  27    -0.367749427113E+03   -0.13543E-04   -0.89982E-05  4620   0.371E-02    0.274E-02
DAV:  28    -0.367749416738E+03    0.10376E-04   -0.57283E-05  4440   0.314E-02    0.873E-03
DAV:  29    -0.367749417132E+03   -0.39434E-06   -0.15425E-05  3600   0.255E-02
   1 F= -.36774942E+03 E0= -.36757969E+03  d E =-.339460E+00
 E-fermi :   4.7398
```

The root mean square force is 0.016 eV/Å. The levels within 0.45 eV of the Fermi level, measured from it, are:

```
(0.083, −0.417, 0): −0.176 −0.104 −0.092 0.032 0.042 0.097 0.104 0.184 0.209 0.368 0.447
(0.083, −0.25, 0): −0.250 −0.250 0.084 0.120 0.288 0.326
(0.083, −0.083, 0): −0.432 0.003 0.098 0.185 0.233 0.288 0.299 0.394
(0.083, 0.083, 0): −0.432 0.003 0.098 0.185 0.233 0.288 0.299 0.394
(0.083, 0.25, 0): −0.250 −0.250 0.084 0.120 0.288 0.326
(0.083, 0.417, 0): −0.176 −0.104 −0.092 0.032 0.042 0.097 0.104 0.184 0.209 0.368 0.447
(0.25, −0.417, 0): −0.359 −0.316 −0.268 −0.218 −0.114 0.004 0.043 0.063 0.067 0.118 0.214 0.272 0.284
(0.25, −0.25, 0): −0.355 −0.092 −0.064 −0.050 0.013 0.060 0.103 0.312 0.432
(0.25, −0.083, 0): −0.250 −0.250 0.084 0.120 0.288 0.326
(0.25, 0.083, 0): −0.250 −0.250 0.084 0.120 0.288 0.326
(0.25, 0.25, 0): −0.355 −0.092 −0.064 −0.050 0.013 0.060 0.103 0.312 0.432
(0.25, 0.417, 0): −0.359 −0.316 −0.268 −0.218 −0.114 0.004 0.043 0.063 0.067 0.118 0.214 0.272 0.284
(0.417, −0.417, 0): −0.431 −0.374 −0.070 −0.058 −0.039 0.023 0.051 0.065 0.100 0.202
(0.417, −0.25, 0): −0.359 −0.316 −0.268 −0.218 −0.114 0.004 0.043 0.063 0.067 0.118 0.214 0.272 0.284
(0.417, −0.083, 0): −0.176 −0.104 −0.092 0.032 0.042 0.097 0.104 0.184 0.209 0.368 0.447
(0.417, 0.083, 0): −0.176 −0.104 −0.092 0.032 0.042 0.097 0.104 0.184 0.209 0.368 0.447
(0.417, 0.25, 0): −0.359 −0.316 −0.268 −0.218 −0.114 0.004 0.043 0.063 0.067 0.118 0.214 0.272 0.284
(0.417, 0.417, 0): −0.431 −0.374 −0.070 −0.058 −0.039 0.023 0.051 0.065 0.100 0.202
```

With Gaussians of 0.15 eV this mesh has n = 13.7888 states per eV and spin, and its pairs of different states have the weight P = 187.5648 per eV².

As an example of the elements, these are the sizes in meV of pattern 1's ΔH among the levels nearest the Fermi level at (0.417, −0.417, 0), which lie at −0.070, −0.058, −0.039, 0.023, 0.051 and 0.065 eV:

```
Group 1
   0.20    0.12    0.23    0.45    0.19    0.54
   0.12    0.10    0.17    0.62    0.35    0.27
   0.23    0.17    0.00    0.52    0.14    0.05
   0.45    0.62    0.52    0.61    0.09    0.34
   0.19    0.35    0.14    0.09    0.05    0.12
   0.54    0.27    0.05    0.34    0.12    0.10
Group 2
   0.73    0.96    0.27    0.13    0.29    0.10
   0.96    0.52    0.29    0.01    0.20    0.07
   0.27    0.29    0.75    0.35    0.73    0.38
   0.13    0.01    0.35    1.00    0.96    0.06
   0.29    0.20    0.73    0.96    0.45    0.48
   0.10    0.07    0.38    0.06    0.48    0.75
Group 3
   0.50    0.23    0.88    0.11    0.33    0.04
   0.23    0.60    1.04    0.16    0.12    1.04
   0.88    1.04    0.95    0.21    1.04    0.03
   0.11    0.16    0.21    0.60    0.16    0.20
   0.33    0.12    1.04    0.16    0.85    0.59
   0.04    1.04    0.03    0.20    0.59    0.10
Group 4
   0.00    0.09    0.46    0.44    2.94    1.00
   0.09    0.01    0.31    2.81    0.96    1.48
   0.46    0.31    0.07    1.90    0.29    4.44
   0.44    2.81    1.90    0.07    0.06    0.34
   2.94    0.96    0.29    0.06    0.02    0.31
   1.00    1.48    4.44    0.34    0.31    0.06
Group 5
   1.93    0.96    1.59    0.06    0.63    0.03
   0.96    0.64    1.15    0.11    0.04    0.06
   1.59    1.15    2.30    0.06    0.39    0.04
   0.06    0.11    0.06    3.17    2.30    2.33
   0.63    0.04    0.39    2.30    0.76    0.55
   0.03    0.06    0.04    2.33    0.55    2.96
```

Pattern 1. VASP's last line for each group, forward and then reversed:

```
   1 F= -.36774950E+03 E0= -.36757966E+03  d E =-.339691E+00
   1 F= -.36774896E+03 E0= -.36757945E+03  d E =-.339015E+00
   1 F= -.36774675E+03 E0= -.36757713E+03  d E =-.339246E+00
   1 F= -.36774503E+03 E0= -.36757536E+03  d E =-.339345E+00
   1 F= -.36773162E+03 E0= -.36756240E+03  d E =-.338425E+00
   1 F= -.36773127E+03 E0= -.36756118E+03  d E =-.340174E+00
   1 F= -.36771493E+03 E0= -.36754648E+03  d E =-.336916E+00
   1 F= -.36771506E+03 E0= -.36754662E+03  d E =-.336888E+00
   1 F= -.36770225E+03 E0= -.36753441E+03  d E =-.335683E+00
   1 F= -.36770196E+03 E0= -.36753055E+03  d E =-.342827E+00
```

| Group | A² (meV) | DFT's work (meV) | S (meV²/eV²) | D (meV²) | Mean square (meV²) | Its λ |
| --- | --- | --- | --- | --- | --- | --- |
| 1 | 0.1534 | 0.33 | 370.788 | 1.335 | 1.968 | 0.5907 |
| 2 | 0.7045 | 7.11 | 665.630 | 1.971 | 3.528 | 0.0869 |
| 3 | 2.7898 | 35.94 | 1661.709 | 13.295 | 8.919 | 0.0497 |
| 4 | 7.6559 | 69.64 | 11967.880 | 27.323 | 63.314 | 0.1363 |
| 5 | 4.5379 | 94.71 | 2327.899 | 27.793 | 12.619 | 0.0398 |

Pattern 2. VASP's last line for each group, forward and then reversed:

```
   1 F= -.36774950E+03 E0= -.36757967E+03  d E =-.339663E+00
   1 F= -.36774905E+03 E0= -.36757951E+03  d E =-.339081E+00
   1 F= -.36774557E+03 E0= -.36757591E+03  d E =-.339316E+00
   1 F= -.36774719E+03 E0= -.36757758E+03  d E =-.339234E+00
   1 F= -.36772736E+03 E0= -.36755851E+03  d E =-.337689E+00
   1 F= -.36773274E+03 E0= -.36756246E+03  d E =-.340558E+00
   1 F= -.36771510E+03 E0= -.36754635E+03  d E =-.337507E+00
   1 F= -.36771507E+03 E0= -.36754633E+03  d E =-.337478E+00
   1 F= -.36771342E+03 E0= -.36754222E+03  d E =-.342389E+00
   1 F= -.36771058E+03 E0= -.36754244E+03  d E =-.336277E+00
```

| Group | A² (meV) | DFT's work (meV) | S (meV²/eV²) | D (meV²) | Mean square (meV²) | Its λ |
| --- | --- | --- | --- | --- | --- | --- |
| 1 | 0.1204 | 0.32 | 291.703 | 0.978 | 1.547 | 0.5919 |
| 2 | 0.6232 | 6.17 | 756.185 | 1.771 | 4.001 | 0.1114 |
| 3 | 3.0019 | 38.80 | 1617.835 | 41.084 | 9.064 | 0.0469 |
| 4 | 7.6271 | 68.93 | 6925.775 | 102.940 | 37.816 | 0.0817 |
| 5 | 3.5807 | 74.96 | 1923.260 | 18.228 | 10.361 | 0.0414 |

Pattern 3. VASP's last line for each group, forward and then reversed:

```
   1 F= -.36774950E+03 E0= -.36757967E+03  d E =-.339667E+00
   1 F= -.36774904E+03 E0= -.36757950E+03  d E =-.339083E+00
   1 F= -.36774793E+03 E0= -.36757834E+03  d E =-.339184E+00
   1 F= -.36774652E+03 E0= -.36757689E+03  d E =-.339270E+00
   1 F= -.36773642E+03 E0= -.36756694E+03  d E =-.338954E+00
   1 F= -.36772438E+03 E0= -.36755476E+03  d E =-.339248E+00
   1 F= -.36771939E+03 E0= -.36755096E+03  d E =-.336857E+00
   1 F= -.36771933E+03 E0= -.36755083E+03  d E =-.336990E+00
   1 F= -.36770975E+03 E0= -.36753873E+03  d E =-.342046E+00
   1 F= -.36770827E+03 E0= -.36754003E+03  d E =-.336481E+00
```

| Group | A² (meV) | DFT's work (meV) | S (meV²/eV²) | D (meV²) | Mean square (meV²) | Its λ |
| --- | --- | --- | --- | --- | --- | --- |
| 1 | 0.1215 | 0.21 | 297.328 | 1.004 | 1.577 | 0.5977 |
| 2 | 0.5088 | 4.45 | 810.607 | 1.430 | 4.283 | 0.1460 |
| 3 | 2.9881 | 37.90 | 1441.936 | 37.419 | 8.089 | 0.0421 |
| 4 | 6.6975 | 60.82 | 9636.218 | 68.677 | 51.609 | 0.1270 |
| 5 | 3.8615 | 80.97 | 2017.364 | 14.023 | 10.800 | 0.0400 |

Here N = 1 × 16.6172 = 16.6172 per eV, which is kept at every width. Averaged over the patterns:

| Group | r | Frequency times √r (THz) | λ at 0.05 eV | λ at 0.1 eV | λ at 0.15 eV | λ at 0.2 eV | λ at 0.3 eV |
| --- | --- | --- | --- | --- | --- | --- | --- |
| 1 | 0.361 | 0.27 | 0.3923 | 0.5135 | 0.5934 | 0.6374 | 0.6720 |
| 2 | 0.958 | 1.45 | 0.1130 | 0.1105 | 0.1147 | 0.1189 | 0.1261 |
| 3 | 1.069 | 2.98 | 0.0360 | 0.0428 | 0.0462 | 0.0497 | 0.0556 |
| 4 | 1.008 | 5.36 | 0.0671 | 0.1057 | 0.1150 | 0.1177 | 0.1212 |
| 5 | 1.162 | 9.51 | 0.0296 | 0.0358 | 0.0404 | 0.0441 | 0.0519 |
| Sum |  |  | 0.6379 | 0.8082 | 0.9098 | 0.9678 | 1.0268 |

### The coupling and the temperature

| Gaussians' width (eV) | States per eV and atom at the Fermi level | λ in 40 atoms, at a fixed density of states | λ in 20 atoms, at a fixed density of states |
| --- | --- | --- | --- |
| 0.05 | 1.6617 | 0.340 | 0.638 |
| 0.1 | 1.4800 | 0.556 | 0.808 |
| 0.15 | 1.3414 | 0.681 | 0.910 |
| 0.2 | 1.2457 | 0.748 | 0.968 |
| 0.3 | 1.1343 | 0.782 | 1.027 |

The main supercell's patterns give 0.705, 0.718 and 0.620 at 0.15 eV, and their mean is λ = 0.681. Each group's standard deviation over the patterns, as a share of its mean and pooled over the supercells, is 0.01, 0.19, 0.12, 0.21 and 0.04. Times its part of λ and over √3, these give 0.0007, 0.0137, 0.0164, 0.0164 and 0.0011, which in quadrature are the sampling error. The other errors are the difference from the smaller supercell, the average's largest change over the widths at which its mesh keeps half its density of states, and the density of states' error, given above:

| Sampling | Difference from the smaller cell, its sampling included | Gaussians' width in the average | In the density of states | In quadrature |
| --- | --- | --- | --- | --- |
| 0.027 | 0.229 | 0.341 | 0.033 | 0.413 |

At 47.99 K for each THz the groups' frequencies are 18, 64, 115, 237 and 452 K. Weighted by their parts of λ, their logarithmic mean is ω_log = 89 K and their root mean square is ω₂ = 174 K.

Allen and Dynes's formula is Tc = f₁ f₂ (ω_log/1.2) exp[−1.04 (1 + λ)/(λ − μ* (1 + 0.62 λ))], with f₁ = [1 + (λ/(2.46 (1 + 3.8 μ*)))^(3/2)]^(1/3) and f₂ = 1 + (ω₂/ω_log − 1) λ²/(λ² + (1.82 (1 + 6.3 μ*) ω₂/ω_log)²). It is zero where the denominator isn't positive. For μ* = 0.1 the denominator is 0.539, f₁ = 1.029 and f₂ = 1.013. In K, at λ and at the two ends of its bar:

| Coulomb repulsion μ*, a setting | At λ = 0.68 | At λ = 0.27 | At λ = 1.09 |
| --- | --- | --- | --- |
| 0 | 6.2 | 0.55 | 12.0 |
| 0.1 | 3.0 | 0.01 | 7.7 |
| 0.13 | 2.3 | under 0.01 | 6.7 |
| 0.16 | 1.6 | under 0.01 | 5.7 |

The electrons' heat capacity is γT, with γ = (π²k²/3) × 1.6617 per eV and atom × (1 + λ) = 6.584 mJ/K² for a mole of atoms.

The density's relative error, 0.049, moves both factors, and λ's other errors come to 0.412, so γ's bar is 3.917 × √(0.412² + [0.049 × (1 + 2λ)]²) = 1.674 mJ/K². The smaller supercell has ω_log = 31 K.

### The stiffness from the energies

For harmonic phonons the free energy's rises, forward and reversed, add up to the restoring work. These are the main supercell's, each from its batch's run at rest.

| Pattern | Group | Rise, forward (meV) | Reversed (meV) | Their sum (meV) | DFT's work (meV) |
| --- | --- | --- | --- | --- | --- |
| 1 | 1 | 0.85 | −0.07 | 0.78 | 0.86 |
| 1 | 2 | 5.16 | 4.11 | 9.27 | 9.32 |
| 1 | 3 | 19.38 | 13.12 | 32.51 | 32.68 |
| 1 | 4 | 28.22 | 29.86 | 58.08 | 58.43 |
| 1 | 5 | 64.03 | 55.50 | 119.53 | 119.71 |
| 2 | 1 | 0.00 | 1.02 | 1.02 | 1.53 |
| 2 | 2 | 1.51 | 2.23 | 3.73 | 3.67 |
| 2 | 3 | 16.62 | 18.93 | 35.55 | 35.44 |
| 2 | 4 | 23.64 | 25.19 | 48.83 | 49.04 |
| 2 | 5 | 49.76 | 46.05 | 95.81 | 95.81 |
| 3 | 1 | −0.02 | 0.90 | 0.88 | 1.48 |
| 3 | 2 | 1.63 | 2.35 | 3.99 | 3.92 |
| 3 | 3 | 14.03 | 20.39 | 34.42 | 34.58 |
| 3 | 4 | 24.09 | 25.59 | 49.69 | 49.78 |
| 3 | 5 | 62.22 | 69.27 | 131.50 | 131.67 |

Putting that sum in place of the work gives r a second way, and so each group's part of λ.

| Group | r by the work | r by the energies | Part of λ by the energies |
| --- | --- | --- | --- |
| 1 | 0.680 | 0.474 | 0.2000 |
| 2 | 0.864 | 0.872 | 0.1250 |
| 3 | 0.902 | 0.900 | 0.2355 |
| 4 | 1.015 | 1.011 | 0.1346 |
| 5 | 1.125 | 1.124 | 0.0464 |
| Sum |  |  | 0.7414 |

### Limits

These runs have no spin polarisation, but the magnetic study finds moments in this polymorph, whose exchange splitting would change the Fermi surface and work against pairing. So λ, the Sommerfeld coefficient and the temperatures describe the unpolarised metal, and aren't a prediction that the crystal superconducts.

With the stiffness taken from the same runs' energies in place of their forces, the part of the group at 0.4 THz is 0.20 and not 0.14, and λ is 0.74, a change of 9%. Its small forces may not have settled, and the bars leave this difference out.

λ changes by over a quarter among the Gaussians' widths that were tried, on a mesh of 8 wave vectors. Its bar holds that change, and no finer mesh was tried.

The main supercell holds 2 of the phonons' wave vectors, and the smaller one Γ alone. In the smaller one, pairs of different states have 99% of the weight, against 94% in the main one, and the states' own shifts stand in for the rest.

The Coulomb repulsion μ* wasn't calculated, so the temperature is given for several settings, and always with the same mean phonon.

Every mode takes its group's mean correction to the stiffness, though the coupling itself softens the modes that couple most. Using the mean therefore tends to underestimate λ, which no bar covers.

The theory is isotropic and harmonic. Spin polarisation, spin fluctuations and spin–orbit coupling are left out, and no bar covers those or the functional's error.

Relaxed in PET-MAD the atoms moved by up to 0.10 Å, so its curvatures were taken at DFT's positions.

Modes that are imaginary or under 0.25 THz in PET-MAD, which need not be so in DFT, are left out: 2 of the supercell's 117.

### Wall time and hardware

Phonons by finite displacements in PET-MAD, supercells of 40 and 20 atoms: 38 s of wall time on 16 virtual x86-64 CPUs (Intel(R) Xeon(R) Processor), loading included
The supercells ran on VASP 6.6.1 with local patches, in revision r9 of those patches

## Molecular dynamics of Ba4Ti3Si3, polymorph S1

Classical molecular dynamics in a learned interatomic potential, by velocity Verlet with stochastic rescaling of the velocities and of the cell, which sample the constant-temperature, constant-pressure ensemble. It asks whether the structure survives heat, where it melts, and how its atoms move. The nuclei are classical, which overstates the heat capacity and the expansion of light or stiffly bound atoms near room temperature, and understates their motion. The potential has no explicit electrons. The runs last tens of picoseconds in small boxes, so surviving them shows that nothing happens quickly, and says nothing of slow decomposition. Neither the potential nor the r²SCAN+rVV10 relaxation that these runs start from has explicit spins, though the magnetic study finds moments in this polymorph.

### The box

Relaxed again in the learned potential, the cell has 20 atoms, with a = 4.280, b = 4.280 and c = 36.250 Å, α = 90.0°, β = 90.0° and γ = 90.0°. Its volume is 33.201 Å³ per atom, 3.7% less than in r²SCAN+rVV10. This is the smallest cell with its shortest edges, and all directions below refer to it.

| Atom | Element | x | y | z |
| --- | --- | --- | --- | --- |
| 1 | Si | 0.5000 | 0.0000 | 0.2646 |
| 2 | Si | 0.5000 | 0.0000 | 0.8167 |
| 3 | Si | 0.0000 | 0.5000 | 0.1833 |
| 4 | Si | 0.0000 | 0.5000 | 0.7354 |
| 5 | Si | 0.5000 | 0.0000 | 0.5405 |
| 6 | Si | 0.0000 | 0.5000 | 0.4595 |
| 7 | Ti | 0.5000 | 0.5000 | 0.5000 |
| 8 | Ti | 0.0000 | 0.0000 | 0.5000 |
| 9 | Ti | 0.0000 | 0.0000 | 0.2241 |
| 10 | Ti | 0.0000 | 0.0000 | 0.7759 |
| 11 | Ti | 0.5000 | 0.5000 | 0.7759 |
| 12 | Ti | 0.5000 | 0.5000 | 0.2241 |
| 13 | Ba | 0.5000 | 0.0000 | 0.9547 |
| 14 | Ba | 0.5000 | 0.0000 | 0.4159 |
| 15 | Ba | 0.5000 | 0.0000 | 0.6917 |
| 16 | Ba | 0.5000 | 0.0000 | 0.1408 |
| 17 | Ba | 0.0000 | 0.5000 | 0.5841 |
| 18 | Ba | 0.0000 | 0.5000 | 0.0453 |
| 19 | Ba | 0.0000 | 0.5000 | 0.8592 |
| 20 | Ba | 0.0000 | 0.5000 | 0.3083 |

It was repeated 4×3×1 times, which gives 240 atoms and a box 12.8 Å wide at its narrowest. The time step was 3 fs, set by the lightest atom.

### Heating until it flows

Three independent runs began at 100 K and were heated at 20 K/ps at zero pressure, with the cell free to change size and shape. The first run's table has every element. Each row is a mean over 2 ps. An element's order is the projection of its 20 strongest Bragg amplitudes on those of the crystal at rest, Re Σ F(hkl) F₀(hkl)* / Σ |F₀(hkl)|². Vibration lowers it gently, and melting takes it to 0. Its move is the mean squared shift, in Å², of its atoms' mean positions since two rows before. The order counts as lost from where its mean over the atoms stays under 0.25, which sliding layers or turning groups can bring about too. The box flows from where every element's move stays over 1.5 Å².

| T (K) | Enthalpy (meV/atom) | V (Å³/atom) | Si order | Ti order | Ba order | Mean order | Si move | Ti move | Ba move |
| --- | --- | --- | --- | --- | --- | --- | --- | --- | --- |
| 120 | 0.0 | 33.338 | 0.98 | 0.99 | 0.98 | 0.98 | 0.00 | 0.00 | 0.00 |
| 160 | 10.7 | 33.375 | 0.98 | 0.98 | 0.96 | 0.97 | 0.00 | 0.00 | 0.01 |
| 199 | 21.1 | 33.398 | 0.97 | 0.98 | 0.95 | 0.97 | 0.00 | 0.00 | 0.00 |
| 239 | 30.8 | 33.643 | 0.96 | 0.98 | 0.94 | 0.95 | 0.00 | 0.00 | 0.01 |
| 279 | 42.3 | 33.771 | 0.95 | 0.97 | 0.93 | 0.95 | 0.00 | 0.00 | 0.01 |
| 319 | 54.3 | 33.612 | 0.94 | 0.96 | 0.93 | 0.94 | 0.00 | 0.00 | 0.01 |
| 358 | 63.2 | 33.325 | 0.95 | 0.96 | 0.92 | 0.94 | 0.00 | 0.00 | 0.01 |
| 398 | 74.8 | 33.589 | 0.94 | 0.96 | 0.90 | 0.93 | 0.01 | 0.01 | 0.03 |
| 438 | 82.2 | 33.467 | 0.94 | 0.96 | 0.91 | 0.93 | 0.00 | 0.00 | 0.02 |
| 478 | 95.7 | 33.551 | 0.93 | 0.95 | 0.89 | 0.92 | 0.00 | 0.00 | 0.01 |
| 518 | 104.8 | 33.512 | 0.92 | 0.95 | 0.89 | 0.92 | 0.01 | 0.01 | 0.02 |
| 557 | 112.0 | 33.663 | 0.91 | 0.94 | 0.89 | 0.91 | 0.00 | 0.00 | 0.02 |
| 597 | 126.5 | 33.887 | 0.89 | 0.92 | 0.88 | 0.90 | 0.02 | 0.01 | 0.02 |
| 637 | 136.2 | 33.908 | 0.89 | 0.92 | 0.84 | 0.88 | 0.01 | 0.01 | 0.02 |
| 677 | 145.4 | 33.739 | 0.88 | 0.91 | 0.86 | 0.88 | 0.02 | 0.02 | 0.03 |
| 716 | 159.9 | 33.983 | 0.86 | 0.90 | 0.82 | 0.86 | 0.02 | 0.01 | 0.03 |
| 756 | 168.3 | 34.251 | 0.85 | 0.89 | 0.80 | 0.84 | 0.03 | 0.03 | 0.12 |
| 796 | 184.0 | 34.228 | 0.85 | 0.88 | 0.80 | 0.84 | 0.06 | 0.06 | 0.09 |
| 836 | 190.5 | 33.937 | 0.86 | 0.88 | 0.82 | 0.85 | 0.02 | 0.02 | 0.10 |
| 876 | 202.6 | 34.384 | 0.84 | 0.89 | 0.80 | 0.84 | 0.04 | 0.04 | 0.07 |
| 915 | 218.1 | 34.307 | 0.86 | 0.89 | 0.79 | 0.84 | 0.06 | 0.06 | 0.10 |
| 955 | 218.9 | 34.376 | 0.82 | 0.87 | 0.78 | 0.82 | 0.03 | 0.03 | 0.08 |
| 995 | 229.7 | 34.419 | 0.84 | 0.89 | 0.76 | 0.82 | 0.03 | 0.03 | 0.05 |
| 1035 | 238.7 | 34.493 | 0.79 | 0.83 | 0.72 | 0.78 | 0.02 | 0.02 | 0.08 |
| 1074 | 252.3 | 34.557 | 0.80 | 0.85 | 0.75 | 0.80 | 0.03 | 0.03 | 0.09 |
| 1114 | 277.4 | 34.492 | 0.79 | 0.84 | 0.71 | 0.77 | 0.07 | 0.06 | 0.13 |
| 1154 | 274.7 | 34.496 | 0.81 | 0.86 | 0.77 | 0.81 | 0.01 | 0.01 | 0.07 |
| 1194 | 301.4 | 34.814 | 0.78 | 0.84 | 0.73 | 0.78 | 0.07 | 0.06 | 0.17 |
| 1234 | 313.0 | 35.185 | 0.74 | 0.83 | 0.67 | 0.74 | 0.04 | 0.04 | 0.20 |
| 1273 | 315.1 | 34.273 | 0.72 | 0.80 | 0.68 | 0.73 | 0.05 | 0.04 | 0.43 |
| 1313 | 328.5 | 34.378 | 0.71 | 0.77 | 0.63 | 0.70 | 0.06 | 0.06 | 0.98 |
| 1353 | 356.9 | 34.946 | 0.75 | 0.79 | 0.65 | 0.72 | 0.06 | 0.05 | 0.71 |
| 1393 | 355.8 | 34.546 | 0.74 | 0.81 | 0.69 | 0.74 | 0.17 | 0.17 | 0.60 |
| 1433 | 356.4 | 35.157 | 0.75 | 0.81 | 0.69 | 0.74 | 0.04 | 0.03 | 0.16 |
| 1472 | 383.3 | 35.216 | 0.72 | 0.78 | 0.63 | 0.70 | 0.05 | 0.05 | 0.19 |
| 1512 | 390.4 | 35.722 | 0.68 | 0.74 | 0.62 | 0.67 | 0.06 | 0.06 | 0.24 |
| 1552 | 398.8 | 35.323 | 0.69 | 0.72 | 0.59 | 0.66 | 0.29 | 0.28 | 0.45 |
| 1592 | 391.6 | 34.854 | 0.68 | 0.77 | 0.65 | 0.69 | 0.02 | 0.01 | 0.12 |
| 1631 | 413.5 | 34.814 | 0.73 | 0.80 | 0.66 | 0.72 | 0.12 | 0.11 | 0.30 |
| 1671 | 415.7 | 35.220 | 0.77 | 0.82 | 0.70 | 0.76 | 0.09 | 0.09 | 0.16 |
| 1711 | 451.9 | 35.236 | 0.62 | 0.67 | 0.56 | 0.61 | 0.32 | 0.32 | 1.29 |
| 1751 | 447.1 | 35.541 | 0.60 | 0.69 | 0.53 | 0.60 | 0.16 | 0.16 | 1.07 |
| 1791 | 480.4 | 35.589 | 0.58 | 0.66 | 0.50 | 0.57 | 0.26 | 0.25 | 1.19 |
| 1830 | 463.6 | 35.667 | 0.64 | 0.73 | 0.56 | 0.64 | 0.15 | 0.14 | 2.82 |
| 1870 | 513.0 | 36.325 | 0.49 | 0.56 | 0.46 | 0.50 | 0.34 | 0.33 | 4.27 |
| 1910 | 531.6 | 36.000 | 0.66 | 0.74 | 0.55 | 0.64 | 0.14 | 0.13 | 1.53 |
| 1950 | 513.0 | 35.892 | 0.47 | 0.53 | 0.44 | 0.48 | 0.07 | 0.06 | 2.98 |
| 1989 | 514.0 | 35.945 | 0.58 | 0.70 | 0.48 | 0.57 | 0.18 | 0.17 | 3.24 |
| 2029 | 549.3 | 35.978 | 0.34 | 0.38 | 0.30 | 0.33 | 0.24 | 0.24 | 6.33 |
| 2069 | 571.3 | 35.259 | 0.34 | 0.39 | 0.32 | 0.34 | 0.37 | 0.35 | 9.17 |
| 2109 | 579.0 | 35.905 | 0.26 | 0.28 | 0.22 | 0.25 | 0.12 | 0.11 | 4.78 |
| 2149 | 601.0 | 36.229 | 0.32 | 0.39 | 0.25 | 0.31 | 0.27 | 0.26 | 6.55 |
| 2188 | 602.2 | 35.632 | 0.24 | 0.29 | 0.22 | 0.25 | 0.09 | 0.08 | 3.98 |
| 2228 | 637.5 | 35.759 | 0.29 | 0.35 | 0.25 | 0.29 | 0.14 | 0.13 | 2.39 |
| 2268 | 672.2 | 36.106 | 0.24 | 0.31 | 0.21 | 0.25 | 0.24 | 0.22 | 2.39 |
| 2308 | 636.7 | 35.525 | 0.30 | 0.36 | 0.26 | 0.30 | 0.21 | 0.18 | 3.94 |
| 2347 | 669.5 | 35.805 | 0.19 | 0.31 | 0.18 | 0.22 | 0.20 | 0.18 | 4.56 |
| 2387 | 713.9 | 35.948 | 0.29 | 0.37 | 0.26 | 0.30 | 0.13 | 0.08 | 6.14 |
| 2427 | 729.2 | 35.873 | 0.20 | 0.26 | 0.18 | 0.21 | 0.20 | 0.17 | 5.84 |
| 2467 | 776.6 | 36.131 | 0.24 | 0.32 | 0.22 | 0.25 | 0.54 | 0.32 | 4.62 |
| 2507 | 833.9 | 37.536 | 0.18 | 0.25 | 0.14 | 0.19 | 2.80 | 2.50 | 6.48 |
| 2546 | 890.0 | 36.544 | 0.07 | 0.14 | 0.05 | 0.08 | 13.03 | 13.39 | 16.32 |
| 2586 | 964.7 | 36.120 | 0.02 | 0.06 | 0.00 | 0.03 | 18.89 | 15.97 | 26.35 |
| 2626 | 971.0 | 37.113 | 0.02 | 0.06 | 0.00 | 0.02 | 17.45 | 12.48 | 31.60 |
| 2666 | 979.8 | 37.995 | 0.00 | 0.03 | 0.00 | 0.01 | 22.54 | 17.06 | 31.47 |

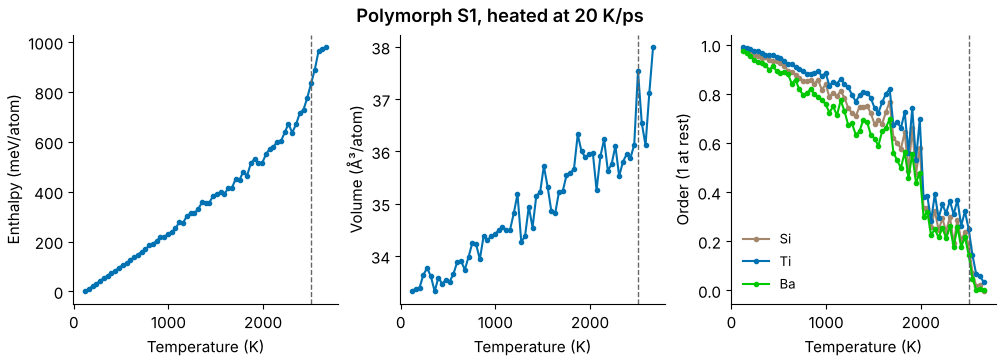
The enthalpy (from the first point), volume and each element's order as polymorph S1 is heated at 20 K/ps in the learned potential. The dashed line, at 2507 K, is where the order's mean over the atoms falls under 0.25 for good.

Heated at 20 K/ps, the crystal lost its order at about 2507 K and flowed from there. A perfect crystal with no surface superheats at this rate, so it would melt below where it flowed.

Another run, with the order's mean over the atoms, and the least move among the elements:

| T (K) | Enthalpy (meV/atom) | V (Å³/atom) | Mean order | Move |
| --- | --- | --- | --- | --- |
| 120 | 0.0 | 33.368 | 0.98 | 0.00 |
| 160 | 9.2 | 33.356 | 0.97 | 0.00 |
| 199 | 21.7 | 33.414 | 0.96 | 0.00 |
| 239 | 33.5 | 33.370 | 0.95 | 0.00 |
| 279 | 43.2 | 33.731 | 0.95 | 0.01 |
| 319 | 49.7 | 33.590 | 0.95 | 0.00 |
| 358 | 63.2 | 33.744 | 0.94 | 0.01 |
| 398 | 74.4 | 33.920 | 0.94 | 0.01 |
| 438 | 82.3 | 33.743 | 0.93 | 0.00 |
| 478 | 95.1 | 33.497 | 0.93 | 0.00 |
| 518 | 109.3 | 33.685 | 0.92 | 0.00 |
| 557 | 112.3 | 33.784 | 0.91 | 0.01 |
| 597 | 123.4 | 34.048 | 0.90 | 0.00 |
| 637 | 133.2 | 33.933 | 0.90 | 0.01 |
| 677 | 142.1 | 34.035 | 0.89 | 0.00 |
| 716 | 156.8 | 34.188 | 0.87 | 0.01 |
| 756 | 170.0 | 34.202 | 0.88 | 0.01 |
| 796 | 179.1 | 34.185 | 0.86 | 0.00 |
| 836 | 197.7 | 34.253 | 0.84 | 0.01 |
| 876 | 207.2 | 34.103 | 0.83 | 0.03 |
| 915 | 203.4 | 34.033 | 0.84 | 0.01 |
| 955 | 229.1 | 34.205 | 0.82 | 0.01 |
| 995 | 237.5 | 34.471 | 0.81 | 0.02 |
| 1035 | 252.9 | 34.625 | 0.81 | 0.03 |
| 1074 | 252.1 | 34.111 | 0.83 | 0.06 |
| 1114 | 268.5 | 34.395 | 0.81 | 0.02 |
| 1154 | 290.1 | 34.492 | 0.82 | 0.02 |
| 1194 | 287.9 | 34.127 | 0.77 | 0.02 |
| 1234 | 301.7 | 34.568 | 0.76 | 0.08 |
| 1273 | 315.2 | 34.264 | 0.72 | 0.05 |
| 1313 | 325.3 | 34.746 | 0.71 | 0.02 |
| 1353 | 329.3 | 34.738 | 0.49 | 0.91 |
| 1393 | 340.5 | 34.963 | 0.36 | 1.28 |
| 1433 | 366.1 | 35.077 | 0.58 | 0.11 |
| 1472 | 374.8 | 35.544 | 0.42 | 0.06 |
| 1512 | 384.7 | 35.522 | 0.51 | 0.03 |
| 1552 | 394.8 | 35.115 | 0.73 | 0.77 |
| 1592 | 406.9 | 34.627 | 0.72 | 0.35 |
| 1631 | 422.3 | 34.916 | 0.71 | 0.06 |
| 1671 | 411.1 | 34.377 | 0.71 | 0.02 |
| 1711 | 428.8 | 35.199 | 0.72 | 0.08 |
| 1751 | 458.8 | 35.288 | 0.73 | 0.03 |
| 1791 | 465.7 | 36.333 | 0.73 | 0.07 |
| 1830 | 473.5 | 36.356 | 0.71 | 0.06 |
| 1870 | 489.9 | 36.350 | 0.67 | 0.06 |
| 1910 | 505.8 | 35.716 | 0.61 | 0.15 |
| 1950 | 509.6 | 36.412 | 0.51 | 0.36 |
| 1989 | 544.5 | 36.338 | 0.53 | 0.07 |
| 2029 | 563.4 | 36.458 | 0.36 | 0.08 |
| 2069 | 570.5 | 36.836 | 0.25 | 0.45 |
| 2109 | 579.7 | 35.084 | 0.30 | 0.06 |
| 2149 | 596.3 | 35.755 | 0.29 | 0.06 |
| 2188 | 618.9 | 35.900 | 0.28 | 0.14 |
| 2228 | 632.0 | 36.773 | 0.31 | 0.46 |
| 2268 | 649.5 | 36.858 | 0.29 | 0.14 |
| 2308 | 690.2 | 37.256 | 0.26 | 0.21 |
| 2347 | 713.1 | 37.240 | 0.27 | 0.07 |
| 2387 | 783.2 | 37.207 | 0.27 | 1.31 |
| 2427 | 844.7 | 37.556 | 0.16 | 2.46 |
| 2467 | 929.3 | 37.858 | 0.06 | 8.85 |
| 2507 | 964.5 | 37.160 | 0.01 | 14.04 |
| 2546 | 934.3 | 37.435 | 0.02 | 13.50 |
| 2586 | 975.1 | 38.322 | 0.00 | 14.34 |

Another run, with the order's mean over the atoms, and the least move among the elements:

| T (K) | Enthalpy (meV/atom) | V (Å³/atom) | Mean order | Move |
| --- | --- | --- | --- | --- |
| 120 | 0.0 | 33.240 | 0.98 | 0.00 |
| 160 | 10.7 | 33.359 | 0.97 | 0.00 |
| 199 | 22.5 | 33.289 | 0.97 | 0.00 |
| 239 | 31.2 | 33.286 | 0.97 | 0.00 |
| 279 | 44.0 | 33.437 | 0.96 | 0.00 |
| 319 | 50.9 | 33.584 | 0.96 | 0.00 |
| 358 | 61.2 | 33.457 | 0.95 | 0.00 |
| 398 | 72.5 | 33.508 | 0.94 | 0.00 |
| 438 | 81.3 | 33.356 | 0.94 | 0.00 |
| 478 | 94.5 | 33.209 | 0.93 | 0.00 |
| 518 | 101.0 | 33.618 | 0.92 | 0.01 |
| 557 | 117.7 | 33.670 | 0.91 | 0.01 |
| 597 | 126.5 | 33.671 | 0.90 | 0.00 |
| 637 | 138.3 | 34.001 | 0.88 | 0.00 |
| 677 | 149.7 | 34.053 | 0.88 | 0.01 |
| 716 | 159.0 | 33.987 | 0.87 | 0.01 |
| 756 | 167.5 | 34.094 | 0.86 | 0.01 |
| 796 | 181.2 | 34.207 | 0.85 | 0.02 |
| 836 | 188.9 | 34.220 | 0.85 | 0.01 |
| 876 | 201.2 | 33.810 | 0.87 | 0.00 |
| 915 | 215.4 | 34.349 | 0.84 | 0.04 |
| 955 | 226.4 | 34.052 | 0.79 | 0.03 |
| 995 | 233.7 | 34.409 | 0.83 | 0.02 |
| 1035 | 245.6 | 34.261 | 0.82 | 0.04 |
| 1074 | 255.0 | 34.715 | 0.81 | 0.03 |
| 1114 | 271.3 | 34.188 | 0.82 | 0.02 |
| 1154 | 277.0 | 34.269 | 0.82 | 0.02 |
| 1194 | 280.8 | 34.766 | 0.80 | 0.01 |
| 1234 | 299.3 | 35.131 | 0.79 | 0.01 |
| 1273 | 314.3 | 34.718 | 0.82 | 0.01 |
| 1313 | 324.3 | 34.847 | 0.78 | 0.02 |
| 1353 | 332.2 | 34.816 | 0.79 | 0.01 |
| 1393 | 349.5 | 34.853 | 0.76 | 0.05 |
| 1433 | 372.2 | 34.550 | 0.64 | 0.15 |
| 1472 | 369.7 | 34.576 | 0.70 | 0.02 |
| 1512 | 402.6 | 35.386 | 0.70 | 0.17 |
| 1552 | 399.5 | 35.683 | 0.75 | 0.05 |
| 1592 | 407.0 | 36.105 | 0.71 | 0.04 |
| 1631 | 433.4 | 35.927 | 0.70 | 0.05 |
| 1671 | 445.9 | 35.103 | 0.68 | 0.18 |
| 1711 | 454.5 | 35.230 | 0.64 | 0.04 |
| 1751 | 454.1 | 35.477 | 0.62 | 0.17 |
| 1791 | 471.9 | 35.624 | 0.48 | 0.30 |
| 1830 | 496.3 | 36.424 | 0.49 | 0.35 |
| 1870 | 495.0 | 36.816 | 0.46 | 1.62 |
| 1910 | 505.1 | 36.564 | 0.37 | 0.83 |
| 1950 | 528.6 | 36.468 | 0.19 | 4.44 |
| 1989 | 549.2 | 35.908 | 0.23 | 0.52 |
| 2029 | 554.7 | 36.286 | 0.28 | 1.32 |
| 2069 | 564.6 | 35.615 | 0.30 | 1.13 |
| 2109 | 579.1 | 35.153 | 0.21 | 2.42 |
| 2149 | 599.7 | 35.448 | 0.33 | 0.02 |
| 2188 | 596.1 | 35.262 | 0.24 | 0.15 |
| 2228 | 623.9 | 36.092 | 0.32 | 0.32 |
| 2268 | 612.6 | 36.457 | 0.44 | 0.30 |
| 2308 | 635.5 | 37.670 | 0.25 | 0.36 |
| 2347 | 658.6 | 36.628 | 0.36 | 0.22 |
| 2387 | 678.1 | 36.898 | 0.34 | 0.58 |
| 2427 | 710.5 | 37.187 | 0.29 | 1.19 |
| 2467 | 711.5 | 38.111 | 0.38 | 3.95 |
| 2507 | 761.2 | 36.887 | 0.24 | 8.00 |
| 2546 | 816.3 | 36.981 | 0.25 | 3.16 |
| 2586 | 925.0 | 37.123 | 0.14 | 5.79 |
| 2626 | 1001.9 | 38.091 | 0.02 | 15.64 |
| 2666 | 1006.4 | 38.713 | 0.03 | 16.40 |
| 2705 | 1034.4 | 37.548 | 0.01 | 16.97 |
| 2745 | 1016.1 | 37.553 | 0.01 | 18.26 |

Read in the same way, the runs give:

| Run | Order lost (K) | Flows (K) |
| --- | --- | --- |
| 1 | 2507 | 2507 |
| 2 | 2427 | 2427 |
| 3 | 2586 | 2467 |

Over 3 independent heating runs the order was lost at 2507 ± 46 K. That error is the runs' scatter, and leaves out the potential's own. It is the standard error of the mean, or half the step between rows if that is larger.

### The crystal beside its own melt

A second copy of the box was melted, and cooled to 1750 K. That melt and the crystal were each followed there for 8 ps at zero pressure. The enthalpy is from the crystal at rest. Errors are from five blocks, and are doubled, since blocks so short are correlated.

|  | Enthalpy (meV/atom) | V (Å³/atom) |
| --- | --- | --- |
| Crystal | 495.1 ± 13.6 | 35.508 ± 0.165 |
| Melt | 672.0 ± 23.3 | 34.574 ± 0.209 |

So the heat of melting at that temperature is 672.0 − 495.1 = 177 ± 27 meV per atom, and the volume changes by 34.574/35.508 − 1 = -3%. A melt that is thick at that temperature may not have had time to settle, which those errors leave out.

A surface takes away the barrier to melting, so such a melt was stacked on a slab of the crystal 75.0 Å thick, cut across the c axis where that leaves the least dipole. That gave 720 atoms, 113.1 Å long, with two interfaces of 228 Å². Copies settled for 4 ps at each temperature and then ran for 40 ps at zero pressure. Melting takes up heat and freezing gives it out, so the enthalpy shows which side grows. The table has it in meV per atom, from the mean of each run's first three values.

| Time (ps) | 1400 K | 1580 K | 1750 K | 1930 K | 2110 K | 2280 K |
| --- | --- | --- | --- | --- | --- | --- |
| 1 | 1.9 | -3.6 | -6.5 | 2.7 | -3.1 | -8.8 |
| 3 | -5.5 | -0.2 | 8.1 | -4.0 | 1.4 | -1.5 |
| 5 | 3.6 | 3.8 | -1.5 | 1.3 | 1.7 | 10.3 |
| 7 | 7.2 | -1.1 | 1.4 | -7.5 | 11.8 | 21.0 |
| 9 | -3.3 | -12.5 | -3.9 | -17.8 | 10.9 | 28.3 |
| 11 | -1.7 | -0.7 | 2.2 | -2.7 | 5.6 | 34.3 |
| 13 | 11.3 | 8.4 | 9.8 | 4.5 | 16.0 | 25.6 |
| 15 | -1.5 | -6.0 | -3.3 | 14.3 | 13.1 | 50.3 |
| 17 | -6.0 | -8.2 | -2.1 | -3.3 | 12.1 | 53.7 |
| 19 | 6.1 | -5.7 | -2.7 | -14.2 | 13.6 | 75.5 |
| 21 | -1.0 | -12.5 | -8.5 | -5.9 | 6.2 | 79.9 |
| 23 | -5.5 | -16.9 | -6.3 | -5.4 | 0.2 | 92.6 |
| 25 | -7.1 | -6.6 | -0.4 | -14.0 | 27.1 | 111.8 |
| 27 | 4.5 | -10.8 | -6.0 | -19.3 | 26.9 | 115.9 |
| 29 | 4.4 | -1.2 | -18.8 | 2.8 | 26.8 | 114.3 |
| 31 | -11.8 | 0.7 | -3.8 | -1.6 | 31.5 | 119.5 |
| 33 | -5.2 | -4.7 | -2.1 | -13.6 | 15.6 | 145.7 |
| 35 | 2.0 | -14.4 | -10.4 | -24.0 | 20.2 | 129.5 |
| 37 | -8.6 | -20.3 | -8.4 | -15.0 | 26.5 | 122.0 |
| 39 | 2.4 | -11.8 | -3.8 | -15.4 | 18.7 | 133.9 |

The mean of the last three values, over the heat of melting of 177 meV per atom, is the run's rise, which is about the share of the box that melted between those times. It misses what melted sooner, so it can be small in a hot run whose slab has gone. Its error is from the scatter between successive values, taken 1.6 times since they are correlated. The table also gives the share of each element's atoms in the slab that ended within 1.5 Å of where they began, and the share of the melt's atoms within 0.7 Å of the crystal's lattice, carried on beyond its faces, at the start and at the end. A run melts if its rise is over 6% and over twice its error. If instead no element kept 30% of its places, its slab counts as gone, by melting while it settled, provided that a colder run melted. Otherwise it has only left its places, as sliding would do too. It grows if half the melt ends on the lattice, or if the enthalpy fell by 6% and the share on the lattice rose by 10 points, since a cold melt also gives out heat by relaxing.

| T (K) | Rise (%) | Si kept (%) | Ti kept (%) | Ba kept (%) | Melt on the lattice (%) | Verdict |
| --- | --- | --- | --- | --- | --- | --- |
| 1400 | -1 ± 5 | 0 | 0 | 3 | 1 to 1 | left its places |
| 1580 | -9 ± 4 | 17 | 17 | 14 | 0 to 2 | left its places |
| 1750 | -4 ± 4 | 50 | 50 | 38 | 2 to 2 | steady |
| 1930 | -10 ± 5 | 50 | 50 | 38 | 1 to 1 | steady |
| 2110 | 12 ± 5 | 34 | 33 | 25 | 1 to 0 | melts |
| 2280 | 73 ± 6 | 0 | 0 | 0 | 0 to 1 | melts |

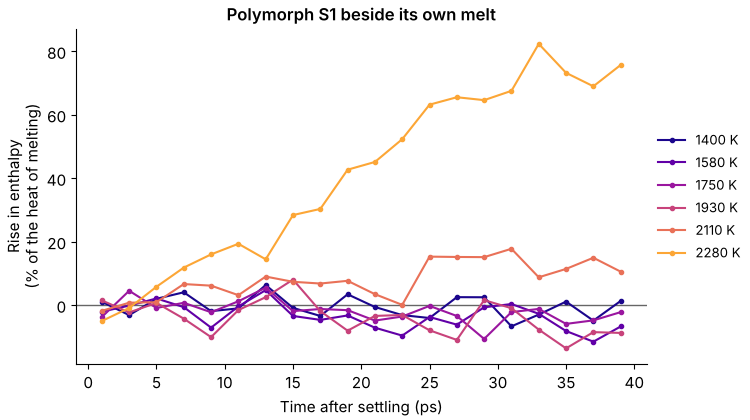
The enthalpy of a box of polymorph S1 and its melt against time, at 6 temperatures, from each run's start and as a share of the heat of melting. A rising line is melting, and a falling one is growth or a relaxing melt. A level line is a slab that neither melts nor grows, or one that has already gone.

Beside its own melt it melted from 2110 K, and at 1930 K did not clearly melt in 40 ps. It was never seen to grow, so the melting point may be well below 2110 K, and below runs in which the slab stood. A complex crystal grows far more slowly than it melts, and a slab this thin can melt a little below the bulk. This is melting to a liquid of the same composition, and a real sample may first split into other compounds, which takes longer than any of these runs.

### Runs at fixed temperatures

Independent runs began from the crystal at rest. Each settled for 10 ps and was measured for 20 ps at zero pressure, and then ran for 20 ps in its mean cell with a weak thermostat, so that the vibrations are undisturbed. The temperatures were chosen from the runs above. The enthalpy is measured from the crystal at rest, and errors are from five blocks.

| T set (K) | T found (K) | Enthalpy (meV/atom) | V (Å³/atom) | a (Å) | b (Å) | c (Å) | α (°) | β (°) | γ (°) |
| --- | --- | --- | --- | --- | --- | --- | --- | --- | --- |
| 300 | 305 | 79.5 ± 1.0 | 33.585 ± 0.072 | 4.292 ± 0.005 | 4.293 ± 0.003 | 36.452 ± 0.099 | 89.93 ± 0.18 | 89.99 ± 0.11 | 90.08 ± 0.06 |
| 700 | 697 | 184.8 ± 1.1 | 34.113 ± 0.071 | 4.316 ± 0.005 | 4.314 ± 0.009 | 36.646 ± 0.021 | 89.99 ± 0.33 | 89.79 ± 0.29 | 89.94 ± 0.17 |
| 1125 | 1140 | 309.3 ± 6.0 | 34.913 ± 0.085 | 4.325 ± 0.011 | 4.322 ± 0.008 | 37.401 ± 0.069 | 92.15 ± 0.61 | 89.88 ± 0.77 | 89.93 ± 0.13 |
| 1550 | 1550 | 428.5 ± 2.4 | 34.724 ± 0.283 | 4.377 ± 0.015 | 4.382 ± 0.010 | 36.228 ± 0.327 | 90.61 ± 0.37 | 90.27 ± 0.45 | 90.09 ± 0.26 |
| 1950 | 1949 | 556.2 ± 7.0 | 36.177 ± 0.262 | 4.373 ± 0.016 | 4.389 ± 0.009 | 37.777 ± 0.202 | 89.24 ± 0.95 | 87.90 ± 0.97 | 89.80 ± 0.19 |

A run that is still changing shows a drift. These are successive tenths of each measured stretch, as the enthalpy in meV per atom and V in Å³ per atom.

| Tenth | 300 K | 700 K | 1125 K | 1550 K | 1950 K |
| --- | --- | --- | --- | --- | --- |
| 1 | 74.8, 33.605 | 190.7, 34.307 | 326.1, 34.749 | 419.6, 34.043 | 553.8, 36.588 |
| 2 | 79.5, 33.590 | 183.9, 34.007 | 330.0, 35.168 | 430.2, 34.147 | 547.8, 36.345 |
| 3 | 77.8, 33.315 | 180.3, 34.266 | 329.4, 35.468 | 435.1, 34.014 | 538.9, 35.535 |
| 4 | 79.6, 33.396 | 181.7, 34.087 | 297.6, 34.810 | 429.6, 34.207 | 539.3, 35.353 |
| 5 | 81.3, 33.714 | 184.5, 33.982 | 294.3, 34.805 | 439.5, 34.738 | 546.8, 35.821 |
| 6 | 77.5, 33.846 | 188.0, 34.061 | 322.5, 35.084 | 433.0, 35.115 | 558.4, 35.790 |
| 7 | 81.1, 33.753 | 178.6, 33.820 | 292.7, 35.214 | 434.5, 35.535 | 579.2, 35.928 |
| 8 | 77.4, 33.594 | 188.5, 33.969 | 290.3, 34.607 | 414.8, 35.658 | 584.1, 36.493 |
| 9 | 83.0, 33.547 | 190.9, 34.185 | 302.0, 34.715 | 430.6, 34.881 | 562.9, 36.870 |
| 10 | 82.9, 33.488 | 180.6, 34.441 | 307.5, 34.507 | 418.2, 34.903 | 551.0, 37.048 |

Straight lines were put through the runs at 300 and 700 K. They take the two coldest runs, and further ones for as long as the framework stands, no element diffuses and the relaxed frame stays within 3 meV per atom of the coldest's (below). A line's slope is Σ (T − T̄) y / Σ (T − T̄)², where T is the temperature found and Σ (T − T̄)² = 76832 K². With y = ln V, the volume's expansion is 3.056/76832 = 40 ± 8 × 10⁻⁶/K. The same for a, b and c gives 14 ± 4, 12 ± 5 and 14 ± 7 × 10⁻⁶/K. With y the enthalpy in meV, the heat capacity is 20632/76832 = 0.2685 meV/K per atom, or 3.12 ± 0.04 k. The errors are from the blocks' errors, or from the points' scatter about the line where that is larger. These are means over that range with classical nuclei, and a classical harmonic crystal has exactly 3 k.

### Whether it survives

The last frame of each run was relaxed at 0 K, cell and all. A crystal that only vibrated returns to its starting energy, one that gathered defects ends above it, and an end below it is a lower structure or distortion that this box can hold. The framework counts as standing if the order's mean over the atoms is over 0.2 and some element's is over 0.3.

| T (K) | Si order | Ti order | Ba order | Mean order | Relaxed energy (meV/atom) | Relaxed V (Å³/atom) | Atoms off their sites |
| --- | --- | --- | --- | --- | --- | --- | --- |
| 300 | 0.96 | 0.97 | 0.94 | 0.95 | 0.0 | 33.213 | 0 |
| 700 | 0.88 | 0.91 | 0.84 | 0.87 | 0.0 | 33.217 | 0 |
| 1125 | 0.80 | 0.84 | 0.72 | 0.78 | 0.0 | 33.207 | 0 |
| 1550 | 0.74 | 0.81 | 0.68 | 0.74 | 0.0 | 33.208 | 0 |
| 1950 | 0.55 | 0.60 | 0.43 | 0.52 | 1.6 | 33.633 | 24 Si, 48 Ba |

The framework stood for 50 ps at 300, 700, 1125, 1550 and 1950 K. Relaxed at 0 K, the last frame from 300, 700, 1125 and 1550 K returned to the starting structure. That from 1950 K ended 1.6 meV per atom above the starting structure, with 72 atoms more than 0.7 Å from any starting site of their element. At 1950 K a fifth or more of every element ended over 2 Å from its start, as when a layer or chain slides or a part of the box changes its form. Most Si atoms were at some time over 1 Å from their first site at 1125 K, though no D was resolved. Wide swings, groups that turn or tilt, and a few hops can each do that. Most Ti atoms were at some time over 1 Å from their first site at 1125 K, though no D was resolved. Wide swings, groups that turn or tilt, and a few hops can each do that. Ba diffused through the standing framework at 1125 and 1950 K, with D = 3.0 × 10⁻⁵ cm²/s at 1950 K, which may include some of that shift.

### Thermal motion

The atoms' paths were followed over the last 40 ps of each run.

The mean squared displacement of Si, in Å²:

| Time (ps) | 300 K | 700 K | 1125 K | 1550 K | 1950 K |
| --- | --- | --- | --- | --- | --- |
| 0.05 | 0.042 | 0.098 | 0.162 | 0.222 | 0.289 |
| 0.10 | 0.053 | 0.131 | 0.225 | 0.329 | 0.445 |
| 0.15 | 0.076 | 0.181 | 0.299 | 0.422 | 0.558 |
| 0.26 | 0.062 | 0.144 | 0.248 | 0.377 | 0.537 |
| 0.46 | 0.080 | 0.201 | 0.347 | 0.510 | 0.745 |
| 0.77 | 0.093 | 0.254 | 0.429 | 0.576 | 0.973 |
| 1.33 | 0.099 | 0.295 | 0.537 | 0.635 | 1.454 |
| 2.29 | 0.067 | 0.193 | 0.492 | 0.476 | 1.958 |
| 3.98 | 0.088 | 0.254 | 0.490 | 0.546 | 2.639 |
| 6.02 | 0.084 | 0.193 | 0.537 | 0.538 | 3.369 |
| 8.01 | 0.072 | 0.195 | 0.514 | 0.537 | 3.872 |
| 10.00 | 0.082 | 0.222 | 0.544 | 0.528 | 4.539 |
| 11.98 | 0.087 | 0.200 | 0.613 | 0.516 | 4.922 |
| 13.97 | 0.070 | 0.197 | 0.619 | 0.513 | 5.284 |
| 16.01 | 0.067 | 0.251 | 0.558 | 0.575 | 6.070 |

The mean squared displacement of Ti, in Å²:

| Time (ps) | 300 K | 700 K | 1125 K | 1550 K | 1950 K |
| --- | --- | --- | --- | --- | --- |
| 0.05 | 0.029 | 0.068 | 0.114 | 0.155 | 0.201 |
| 0.10 | 0.053 | 0.132 | 0.229 | 0.323 | 0.432 |
| 0.15 | 0.056 | 0.142 | 0.250 | 0.361 | 0.505 |
| 0.26 | 0.051 | 0.121 | 0.211 | 0.308 | 0.446 |
| 0.46 | 0.069 | 0.181 | 0.313 | 0.433 | 0.652 |
| 0.77 | 0.076 | 0.219 | 0.376 | 0.495 | 0.884 |
| 1.33 | 0.082 | 0.264 | 0.495 | 0.565 | 1.368 |
| 2.29 | 0.054 | 0.166 | 0.447 | 0.403 | 1.870 |
| 3.98 | 0.076 | 0.231 | 0.450 | 0.471 | 2.548 |
| 6.02 | 0.073 | 0.167 | 0.492 | 0.459 | 3.261 |
| 8.01 | 0.062 | 0.170 | 0.470 | 0.466 | 3.758 |
| 10.00 | 0.071 | 0.196 | 0.504 | 0.460 | 4.419 |
| 11.98 | 0.075 | 0.175 | 0.576 | 0.448 | 4.794 |
| 13.97 | 0.058 | 0.173 | 0.577 | 0.440 | 5.243 |
| 16.01 | 0.055 | 0.220 | 0.510 | 0.490 | 6.021 |

The mean squared displacement of Ba, in Å²:

| Time (ps) | 300 K | 700 K | 1125 K | 1550 K | 1950 K |
| --- | --- | --- | --- | --- | --- |
| 0.05 | 0.014 | 0.033 | 0.054 | 0.073 | 0.092 |
| 0.10 | 0.050 | 0.117 | 0.192 | 0.259 | 0.329 |
| 0.15 | 0.093 | 0.219 | 0.365 | 0.494 | 0.635 |
| 0.26 | 0.146 | 0.358 | 0.625 | 0.861 | 1.156 |
| 0.46 | 0.119 | 0.315 | 0.633 | 0.888 | 1.416 |
| 0.77 | 0.181 | 0.467 | 0.901 | 1.139 | 2.138 |
| 1.33 | 0.210 | 0.512 | 1.095 | 1.234 | 3.201 |
| 2.29 | 0.145 | 0.370 | 1.300 | 1.123 | 4.892 |
| 3.98 | 0.178 | 0.450 | 1.672 | 1.393 | 7.528 |
| 6.02 | 0.142 | 0.401 | 2.217 | 1.602 | 10.871 |
| 8.01 | 0.173 | 0.362 | 2.810 | 1.751 | 14.695 |
| 10.00 | 0.173 | 0.398 | 3.367 | 2.006 | 18.281 |
| 11.98 | 0.149 | 0.388 | 3.830 | 2.237 | 21.470 |
| 13.97 | 0.173 | 0.403 | 4.320 | 2.722 | 25.193 |
| 16.01 | 0.150 | 0.420 | 4.484 | 2.929 | 29.738 |

U is the variance of an atom's position along one direction, for the atoms that kept to one site, with their mean position over each picosecond within 1 Å of it, and B = 8π²U is the thermal factor that diffraction would measure. Their errors are from the scatter among copies of one site, and from how far the run was off its temperature, and are doubled, since the copies don't move independently. The counts and the furthest move compare an atom's mean position in the last picosecond with that in the first, so they leave out vibration and fast turning. D is a sixth of the slope of the mean squared displacement, between a tenth and four tenths of the run. It is resolved if it's over three times its error, from resampling the atoms, and ten atoms went beyond 2 Å, or if it's over twice its error and five went beyond 6 Å. The element then diffuses if two went beyond 6 Å, and otherwise D is an upper limit. Short of that, it changes place if any atom went beyond 2 Å, and strays if over a quarter of its atoms didn't keep to one site. Otherwise it vibrates, off its site if half its atoms ended over 0.5 Å from any. The box counts as shifted if a fifth of every element went beyond 2 Å, or lay off its sites once relaxed (half, if that changed the energy by over 1.5 meV per atom). U and B are then upper limits, and only an element that went half as far again as any other gets a D.

| T (K) | Element | Atoms | Kept one site | Median from a site (Å) | U (Å²) | B (Å²) | Over 2 Å | Over 6 Å | Furthest (Å) | D (cm²/s) | Verdict |
| --- | --- | --- | --- | --- | --- | --- | --- | --- | --- | --- | --- |
| 300 | Si | 72 | 72 | 0.08 | 0.0131 ± 0.0004 | 1.03 ± 0.03 | 0 | 0 | 0.1 | not resolved | vibrates |
| 300 | Ti | 72 | 72 | 0.08 | 0.0111 ± 0.0004 | 0.88 ± 0.03 | 0 | 0 | 0.1 | not resolved | vibrates |
| 300 | Ba | 96 | 96 | 0.09 | 0.0266 ± 0.0012 | 2.10 ± 0.09 | 0 | 0 | 0.7 | not resolved | vibrates |
| 700 | Si | 72 | 72 | 0.14 | 0.0365 ± 0.0004 | 2.89 ± 0.03 | 0 | 0 | 0.6 | not resolved | vibrates |
| 700 | Ti | 72 | 72 | 0.14 | 0.0322 ± 0.0003 | 2.54 ± 0.03 | 0 | 0 | 0.6 | not resolved | vibrates |
| 700 | Ba | 96 | 90 | 0.16 | 0.0631 ± 0.0012 | 4.98 ± 0.10 | 0 | 0 | 1.1 | not resolved | vibrates |
| 1125 | Si | 72 | 24 | 0.25 | 0.0518 ± 0.0016 | 4.09 ± 0.13 | 0 | 0 | 0.5 | not resolved | strays |
| 1125 | Ti | 72 | 24 | 0.24 | 0.0444 ± 0.0013 | 3.51 ± 0.10 | 0 | 0 | 0.4 | not resolved | strays |
| 1125 | Ba | 96 | 24 | 0.30 | 0.0644 ± 0.0025 | 5.09 ± 0.20 | 20 | 8 | 13.2 | 4.07e-6 ± 1.11e-6 | diffuses |
| 1550 | Si | 72 | 72 | 0.21 | 0.0880 ± 0.0009 | 6.95 ± 0.07 | 0 | 0 | 0.6 | not resolved | vibrates |
| 1550 | Ti | 72 | 72 | 0.21 | 0.0757 ± 0.0007 | 5.98 ± 0.05 | 0 | 0 | 0.4 | not resolved | vibrates |
| 1550 | Ba | 96 | 72 | 0.22 | 0.0984 ± 0.0014 | 7.77 ± 0.11 | 11 | 4 | 10.3 | not resolved | changes place |
| 1950 | Si | 72 | 24 | 0.88 | at most 0.1119 | at most 8.83 | 24 | 0 | 3.4 | not given | box shifted |
| 1950 | Ti | 72 | 24 | 0.87 | at most 0.0976 | at most 7.70 | 24 | 0 | 3.4 | not given | box shifted |
| 1950 | Ba | 96 | 24 | 0.97 | at most 0.1300 | at most 10.27 | 48 | 20 | 29.4 | 3.04e-5 ± 6.02e-6 | diffuses |

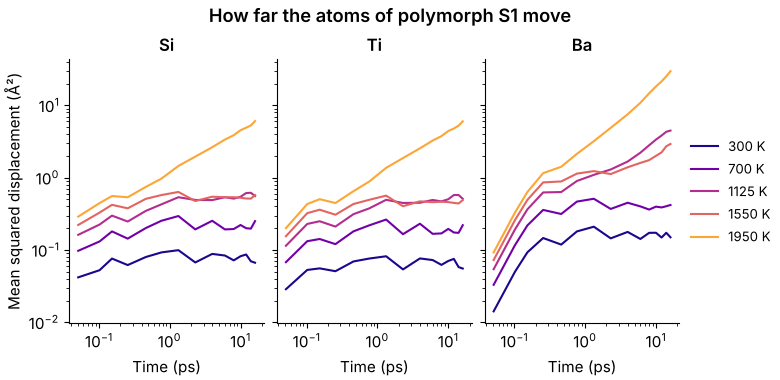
Each element's mean squared displacement against time in polymorph S1, with no defects put in. A level line is bounded motion, such as vibration or a group's turning, and one that keeps rising is hopping, diffusion or the sliding of layers or chains.

### Radial distributions

g(r) is the density of one element's atoms at a distance r from another's, over their mean density. It was gathered in the mean cell in steps of 0.05 Å, and is printed in steps of 0.1 Å from the first that isn't empty.

At 300 K:

| r (Å) | Si–Si | Si–Ti | Si–Ba | Ti–Ti | Ti–Ba | Ba–Ba |
| --- | --- | --- | --- | --- | --- | --- |
| 2.35 | 0 | 0.06 | 0 | 0 | 0 | 0 |
| 2.45 | 0 | 4.12 | 0 | 0 | 0 | 0 |
| 2.55 | 0 | 22.58 | 0 | 0 | 0 | 0 |
| 2.65 | 0 | 20.35 | 0 | 0.02 | 0 | 0 |
| 2.75 | 0 | 4.97 | 0 | 0.61 | 0 | 0 |
| 2.85 | 0 | 0.45 | 0 | 4.09 | 0 | 0 |
| 2.95 | 0 | 0.02 | 0 | 11.01 | 0 | 0 |
| 3.05 | 0 | 0 | 0.02 | 12.60 | 0 | 0 |
| 3.15 | 0 | 0 | 0.52 | 7.64 | 0 | 0 |
| 3.25 | 0 | 0 | 2.94 | 2.32 | 0 | 0 |
| 3.35 | 0 | 0 | 6.80 | 0.43 | 0.05 | 0 |
| 3.45 | 0 | 0 | 7.09 | 0.03 | 0.45 | 0 |
| 3.55 | 0 | 0 | 3.99 | 0 | 2.28 | 0 |
| 3.65 | 0 | 0 | 1.20 | 0 | 5.34 | 0 |
| 3.75 | 0.01 | 0 | 0.23 | 0 | 6.07 | 0 |
| 3.85 | 0.07 | 0 | 0.03 | 0.01 | 3.61 | 0.06 |
| 3.95 | 0.67 | 0 | 0.01 | 0.19 | 1.17 | 0.35 |
| 4.05 | 3.07 | 0 | 0.02 | 0.91 | 0.23 | 1.15 |
| 4.15 | 8.31 | 0 | 0.09 | 3.34 | 0.03 | 2.85 |
| 4.25 | 12.64 | 0 | 0.27 | 5.91 | 0.01 | 4.27 |
| 4.35 | 10.00 | 0 | 0.47 | 5.56 | 0 | 4.52 |
| 4.45 | 3.83 | 0 | 0.69 | 2.73 | 0 | 3.54 |
| 4.55 | 0.63 | 0 | 0.75 | 0.64 | 0 | 2.53 |
| 4.65 | 0.06 | 0.06 | 0.60 | 0.07 | 0 | 1.99 |
| 4.75 | 0 | 0.66 | 0.35 | 0.01 | 0 | 2.02 |
| 4.85 | 0 | 3.63 | 0.19 | 0 | 0 | 1.98 |
| 4.95 | 0 | 8.19 | 0.17 | 0 | 0 | 1.83 |
| 5.05 | 0 | 9.01 | 0.17 | 0 | 0 | 1.30 |
| 5.15 | 0 | 5.04 | 0.22 | 0 | 0 | 0.73 |
| 5.25 | 0 | 1.47 | 0.25 | 0 | 0.01 | 0.32 |
| 5.35 | 0 | 0.20 | 0.34 | 0 | 0.13 | 0.14 |
| 5.45 | 0 | 0.02 | 0.34 | 0 | 0.86 | 0.09 |
| 5.55 | 0 | 0 | 0.32 | 0 | 3.09 | 0.10 |
| 5.65 | 0 | 0 | 0.21 | 0.01 | 5.16 | 0.14 |
| 5.75 | 0.09 | 0 | 0.12 | 0.12 | 4.49 | 0.31 |
| 5.85 | 0.57 | 0 | 0.08 | 0.66 | 2.12 | 0.66 |
| 5.95 | 1.95 | 0 | 0.28 | 1.97 | 0.57 | 1.19 |

At 700 K:

| r (Å) | Si–Si | Si–Ti | Si–Ba | Ti–Ti | Ti–Ba | Ba–Ba |
| --- | --- | --- | --- | --- | --- | --- |
| 2.25 | 0 | 0.03 | 0 | 0 | 0 | 0 |
| 2.35 | 0 | 0.92 | 0 | 0 | 0 | 0 |
| 2.45 | 0 | 7.46 | 0 | 0 | 0 | 0 |
| 2.55 | 0 | 17.39 | 0 | 0.02 | 0 | 0 |
| 2.65 | 0 | 15.86 | 0 | 0.55 | 0 | 0 |
| 2.75 | 0 | 7.98 | 0 | 2.26 | 0 | 0 |
| 2.85 | 0 | 2.65 | 0 | 5.23 | 0 | 0 |
| 2.95 | 0 | 0.51 | 0.07 | 8.12 | 0 | 0 |
| 3.05 | 0 | 0.12 | 0.46 | 8.76 | 0 | 0 |
| 3.15 | 0 | 0.01 | 1.69 | 7.24 | 0.01 | 0 |
| 3.25 | 0 | 0 | 3.45 | 4.20 | 0.15 | 0 |
| 3.35 | 0 | 0 | 4.84 | 1.81 | 0.50 | 0 |
| 3.45 | 0 | 0 | 4.77 | 0.62 | 1.37 | 0.01 |
| 3.55 | 0.01 | 0 | 3.67 | 0.17 | 2.82 | 0.01 |
| 3.65 | 0.06 | 0 | 2.21 | 0.04 | 3.87 | 0.08 |
| 3.75 | 0.21 | 0 | 1.11 | 0.06 | 3.95 | 0.15 |
| 3.85 | 0.72 | 0 | 0.51 | 0.22 | 3.24 | 0.40 |
| 3.95 | 1.75 | 0 | 0.24 | 0.64 | 1.97 | 0.95 |
| 4.05 | 3.92 | 0 | 0.17 | 1.45 | 0.99 | 1.72 |
| 4.15 | 6.84 | 0 | 0.24 | 2.96 | 0.40 | 2.44 |
| 4.25 | 8.66 | 0 | 0.32 | 4.02 | 0.13 | 3.18 |
| 4.35 | 7.75 | 0 | 0.41 | 4.12 | 0.03 | 3.29 |
| 4.45 | 5.72 | 0.02 | 0.53 | 3.28 | 0.01 | 3.22 |
| 4.55 | 2.72 | 0.14 | 0.53 | 1.75 | 0 | 2.72 |
| 4.65 | 0.95 | 0.58 | 0.47 | 0.68 | 0 | 2.19 |
| 4.75 | 0.25 | 1.74 | 0.43 | 0.23 | 0 | 2.02 |
| 4.85 | 0.04 | 3.64 | 0.32 | 0.04 | 0 | 1.88 |
| 4.95 | 0 | 5.72 | 0.24 | 0.01 | 0 | 1.54 |
| 5.05 | 0 | 6.40 | 0.21 | 0 | 0 | 1.30 |
| 5.15 | 0 | 5.09 | 0.21 | 0 | 0.04 | 0.96 |
| 5.25 | 0 | 3.10 | 0.24 | 0 | 0.19 | 0.74 |
| 5.35 | 0 | 1.44 | 0.25 | 0 | 0.64 | 0.49 |
| 5.45 | 0 | 0.46 | 0.26 | 0.01 | 1.56 | 0.38 |
| 5.55 | 0.01 | 0.12 | 0.25 | 0.03 | 2.63 | 0.31 |
| 5.65 | 0.09 | 0.02 | 0.26 | 0.10 | 3.38 | 0.32 |
| 5.75 | 0.32 | 0 | 0.26 | 0.33 | 3.24 | 0.50 |
| 5.85 | 0.79 | 0 | 0.37 | 0.89 | 2.39 | 0.69 |
| 5.95 | 1.55 | 0 | 0.62 | 1.58 | 1.46 | 0.90 |

At 1125 K:

| r (Å) | Si–Si | Si–Ti | Si–Ba | Ti–Ti | Ti–Ba | Ba–Ba |
| --- | --- | --- | --- | --- | --- | --- |
| 2.15 | 0 | 0.02 | 0 | 0 | 0 | 0 |
| 2.25 | 0 | 0.33 | 0 | 0.01 | 0 | 0 |
| 2.35 | 0 | 2.43 | 0 | 0 | 0 | 0 |
| 2.45 | 0 | 8.25 | 0 | 0.08 | 0 | 0 |
| 2.55 | 0 | 13.87 | 0 | 0.46 | 0 | 0 |
| 2.65 | 0 | 12.87 | 0 | 1.49 | 0 | 0 |
| 2.75 | 0 | 8.69 | 0.02 | 3.36 | 0 | 0 |
| 2.85 | 0 | 4.27 | 0.07 | 5.30 | 0 | 0 |
| 2.95 | 0 | 1.82 | 0.35 | 6.74 | 0 | 0 |
| 3.05 | 0 | 0.63 | 1.08 | 7.06 | 0.03 | 0 |
| 3.15 | 0 | 0.21 | 2.21 | 6.21 | 0.09 | 0 |
| 3.25 | 0 | 0.05 | 3.34 | 4.31 | 0.35 | 0 |
| 3.35 | 0 | 0.01 | 3.96 | 2.43 | 0.90 | 0.01 |
| 3.45 | 0.03 | 0 | 3.87 | 1.44 | 1.69 | 0.05 |
| 3.55 | 0.07 | 0 | 3.15 | 0.71 | 2.39 | 0.10 |
| 3.65 | 0.25 | 0 | 2.09 | 0.30 | 3.06 | 0.23 |
| 3.75 | 0.70 | 0 | 1.54 | 0.31 | 3.14 | 0.40 |
| 3.85 | 1.17 | 0 | 0.96 | 0.60 | 2.82 | 0.76 |
| 3.95 | 2.43 | 0 | 0.59 | 1.10 | 2.11 | 1.28 |
| 4.05 | 4.10 | 0 | 0.37 | 1.70 | 1.49 | 1.67 |
| 4.15 | 5.44 | 0.01 | 0.31 | 2.52 | 0.81 | 2.19 |
| 4.25 | 6.52 | 0.01 | 0.30 | 3.17 | 0.45 | 2.54 |
| 4.35 | 6.67 | 0.07 | 0.35 | 3.34 | 0.20 | 2.77 |
| 4.45 | 5.44 | 0.15 | 0.40 | 2.79 | 0.09 | 2.66 |
| 4.55 | 3.75 | 0.52 | 0.41 | 1.99 | 0.03 | 2.49 |
| 4.65 | 2.13 | 1.21 | 0.46 | 1.29 | 0.01 | 2.14 |
| 4.75 | 0.93 | 2.25 | 0.42 | 0.61 | 0 | 1.88 |
| 4.85 | 0.38 | 3.49 | 0.36 | 0.28 | 0.01 | 1.69 |
| 4.95 | 0.14 | 4.51 | 0.27 | 0.08 | 0.02 | 1.46 |
| 5.05 | 0.05 | 4.86 | 0.24 | 0.03 | 0.05 | 1.27 |
| 5.15 | 0.01 | 4.37 | 0.23 | 0.01 | 0.19 | 1.05 |
| 5.25 | 0 | 3.32 | 0.23 | 0.01 | 0.45 | 0.98 |
| 5.35 | 0.03 | 2.16 | 0.21 | 0.02 | 0.87 | 0.75 |
| 5.45 | 0.02 | 1.16 | 0.22 | 0.04 | 1.65 | 0.68 |
| 5.55 | 0.09 | 0.56 | 0.27 | 0.13 | 2.27 | 0.65 |
| 5.65 | 0.26 | 0.23 | 0.30 | 0.31 | 2.67 | 0.60 |
| 5.75 | 0.49 | 0.08 | 0.36 | 0.55 | 2.62 | 0.67 |
| 5.85 | 0.90 | 0.03 | 0.51 | 0.96 | 2.18 | 0.73 |
| 5.95 | 1.38 | 0.03 | 0.69 | 1.27 | 1.65 | 0.81 |

At 1550 K:

| r (Å) | Si–Si | Si–Ti | Si–Ba | Ti–Ti | Ti–Ba | Ba–Ba |
| --- | --- | --- | --- | --- | --- | --- |
| 2.15 | 0 | 0.05 | 0 | 0 | 0 | 0 |
| 2.25 | 0 | 0.65 | 0 | 0 | 0 | 0 |
| 2.35 | 0 | 3.04 | 0 | 0.06 | 0 | 0 |
| 2.45 | 0 | 7.86 | 0 | 0.22 | 0 | 0 |
| 2.55 | 0 | 11.57 | 0 | 0.62 | 0 | 0 |
| 2.65 | 0 | 11.29 | 0 | 1.60 | 0 | 0 |
| 2.75 | 0 | 8.11 | 0.02 | 3.08 | 0 | 0 |
| 2.85 | 0 | 4.94 | 0.12 | 4.87 | 0.01 | 0 |
| 2.95 | 0 | 2.63 | 0.45 | 5.54 | 0.02 | 0 |
| 3.05 | 0.01 | 1.23 | 1.24 | 5.86 | 0.13 | 0 |
| 3.15 | 0.01 | 0.59 | 2.09 | 5.13 | 0.28 | 0.01 |
| 3.25 | 0.01 | 0.26 | 2.96 | 4.06 | 0.62 | 0.02 |
| 3.35 | 0.05 | 0.12 | 3.46 | 3.11 | 1.19 | 0.06 |
| 3.45 | 0.08 | 0.05 | 3.28 | 2.12 | 1.91 | 0.10 |
| 3.55 | 0.27 | 0.01 | 2.87 | 1.26 | 2.28 | 0.21 |
| 3.65 | 0.50 | 0.01 | 2.25 | 0.92 | 2.72 | 0.37 |
| 3.75 | 0.98 | 0 | 1.67 | 0.69 | 2.70 | 0.62 |
| 3.85 | 1.41 | 0 | 1.23 | 0.83 | 2.35 | 0.91 |
| 3.95 | 2.43 | 0 | 0.89 | 1.07 | 1.92 | 1.28 |
| 4.05 | 3.29 | 0.01 | 0.67 | 1.36 | 1.37 | 1.70 |
| 4.15 | 4.46 | 0.01 | 0.49 | 1.97 | 0.91 | 2.12 |
| 4.25 | 5.16 | 0.04 | 0.46 | 2.25 | 0.58 | 2.48 |
| 4.35 | 5.55 | 0.11 | 0.43 | 2.51 | 0.33 | 2.67 |
| 4.45 | 4.91 | 0.28 | 0.43 | 2.58 | 0.17 | 2.65 |
| 4.55 | 3.99 | 0.59 | 0.42 | 2.15 | 0.08 | 2.41 |
| 4.65 | 2.68 | 1.11 | 0.42 | 1.69 | 0.04 | 2.31 |
| 4.75 | 1.74 | 1.94 | 0.38 | 1.11 | 0.02 | 2.06 |
| 4.85 | 1.08 | 2.73 | 0.37 | 0.72 | 0.03 | 1.74 |
| 4.95 | 0.49 | 3.48 | 0.37 | 0.33 | 0.05 | 1.48 |
| 5.05 | 0.21 | 3.89 | 0.31 | 0.14 | 0.13 | 1.30 |
| 5.15 | 0.09 | 3.89 | 0.32 | 0.10 | 0.28 | 0.95 |
| 5.25 | 0.04 | 3.36 | 0.26 | 0.04 | 0.54 | 0.79 |
| 5.35 | 0.02 | 2.53 | 0.23 | 0.03 | 0.94 | 0.59 |
| 5.45 | 0.04 | 1.81 | 0.24 | 0.07 | 1.45 | 0.56 |
| 5.55 | 0.12 | 1.15 | 0.27 | 0.14 | 1.91 | 0.56 |
| 5.65 | 0.20 | 0.68 | 0.30 | 0.28 | 2.20 | 0.54 |
| 5.75 | 0.41 | 0.35 | 0.42 | 0.46 | 2.25 | 0.55 |
| 5.85 | 0.69 | 0.16 | 0.60 | 0.72 | 1.99 | 0.62 |
| 5.95 | 0.97 | 0.10 | 0.73 | 0.98 | 1.71 | 0.72 |

At 1950 K:

| r (Å) | Si–Si | Si–Ti | Si–Ba | Ti–Ti | Ti–Ba | Ba–Ba |
| --- | --- | --- | --- | --- | --- | --- |
| 2.05 | 0 | 0.01 | 0 | 0.01 | 0 | 0 |
| 2.15 | 0 | 0.10 | 0 | 0 | 0 | 0 |
| 2.25 | 0 | 1.14 | 0 | 0.01 | 0 | 0 |
| 2.35 | 0 | 3.87 | 0 | 0.12 | 0 | 0 |
| 2.45 | 0 | 8.11 | 0 | 0.48 | 0 | 0 |
| 2.55 | 0 | 10.81 | 0 | 1.32 | 0 | 0 |
| 2.65 | 0.01 | 10.43 | 0.02 | 2.11 | 0 | 0 |
| 2.75 | 0 | 7.64 | 0.09 | 3.44 | 0.01 | 0 |
| 2.85 | 0 | 5.34 | 0.27 | 4.60 | 0.03 | 0 |
| 2.95 | 0 | 3.13 | 0.68 | 5.35 | 0.07 | 0.01 |
| 3.05 | 0.01 | 1.66 | 1.50 | 5.11 | 0.19 | 0.02 |
| 3.15 | 0.02 | 0.89 | 2.24 | 4.77 | 0.39 | 0.04 |
| 3.25 | 0.08 | 0.51 | 2.86 | 4.17 | 0.76 | 0.08 |
| 3.35 | 0.14 | 0.25 | 3.09 | 3.40 | 1.14 | 0.18 |
| 3.45 | 0.17 | 0.15 | 2.89 | 2.30 | 1.59 | 0.22 |
| 3.55 | 0.40 | 0.05 | 2.51 | 1.51 | 2.08 | 0.37 |
| 3.65 | 0.69 | 0.02 | 2.26 | 1.21 | 2.49 | 0.64 |
| 3.75 | 1.17 | 0.02 | 1.77 | 0.97 | 2.33 | 0.84 |
| 3.85 | 1.75 | 0.01 | 1.34 | 1.06 | 2.11 | 1.06 |
| 3.95 | 2.46 | 0.01 | 1.07 | 1.29 | 1.86 | 1.39 |
| 4.05 | 3.56 | 0.02 | 0.80 | 1.53 | 1.52 | 1.69 |
| 4.15 | 4.29 | 0.07 | 0.62 | 2.01 | 1.14 | 1.89 |
| 4.25 | 4.79 | 0.13 | 0.48 | 2.16 | 0.88 | 2.13 |
| 4.35 | 4.84 | 0.23 | 0.47 | 2.32 | 0.57 | 2.11 |
| 4.45 | 4.50 | 0.50 | 0.42 | 2.31 | 0.35 | 2.13 |
| 4.55 | 3.91 | 0.87 | 0.40 | 2.05 | 0.19 | 2.07 |
| 4.65 | 2.96 | 1.32 | 0.38 | 1.67 | 0.14 | 1.86 |
| 4.75 | 1.98 | 2.10 | 0.36 | 1.26 | 0.10 | 1.77 |
| 4.85 | 1.41 | 2.70 | 0.34 | 0.87 | 0.11 | 1.52 |
| 4.95 | 0.89 | 3.19 | 0.31 | 0.47 | 0.13 | 1.35 |
| 5.05 | 0.46 | 3.57 | 0.32 | 0.31 | 0.22 | 1.15 |
| 5.15 | 0.23 | 3.53 | 0.30 | 0.16 | 0.40 | 1.01 |
| 5.25 | 0.13 | 3.17 | 0.23 | 0.08 | 0.66 | 0.90 |
| 5.35 | 0.13 | 2.59 | 0.25 | 0.11 | 1.02 | 0.84 |
| 5.45 | 0.12 | 1.97 | 0.27 | 0.16 | 1.41 | 0.82 |
| 5.55 | 0.20 | 1.36 | 0.33 | 0.22 | 1.71 | 0.77 |
| 5.65 | 0.32 | 0.90 | 0.38 | 0.37 | 1.94 | 0.76 |
| 5.75 | 0.51 | 0.55 | 0.45 | 0.55 | 2.01 | 0.80 |
| 5.85 | 0.70 | 0.35 | 0.61 | 0.79 | 1.84 | 0.82 |
| 5.95 | 0.90 | 0.24 | 0.75 | 0.91 | 1.62 | 0.85 |

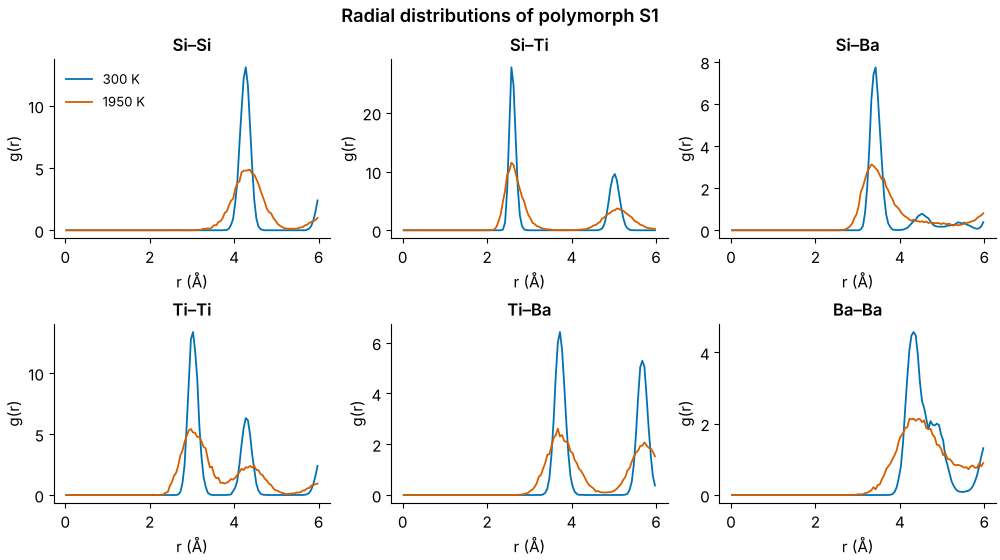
The radial distribution of each pair of elements in polymorph S1, at 300 and 1950 K.

The number of neighbours is the integral of 4πr²ρ g(r) out to the minimum after the first peak, on the finer steps. A peak under 0.8 doesn't count, and a pair is left out unless g(r), smoothed, then falls to under 1 and under 0.6 of the peak within the range gathered.

| T (K) | Pair | Peak (Å) | Height | Minimum (Å) | Of the second round the first | Of the first round the second |
| --- | --- | --- | --- | --- | --- | --- |
| 300 | Si–Si | 4.28 | 13.1 | 4.85 | 8.00 | 8.00 |
| 700 | Si–Si | 4.23 | 8.7 | 5.15 | 8.00 | 8.00 |
| 1125 | Si–Si | 4.33 | 6.7 | 5.25 | 8.00 | 8.00 |
| 1550 | Si–Si | 4.33 | 5.6 | 5.40 | 8.00 | 8.00 |
| 1950 | Si–Si | 4.38 | 4.9 | 5.40 | 8.01 | 8.01 |
| 300 | Si–Ti | 2.58 | 27.8 | 3.10 | 4.00 | 4.00 |
| 700 | Si–Ti | 2.58 | 19.6 | 3.40 | 4.00 | 4.00 |
| 1125 | Si–Ti | 2.58 | 14.8 | 3.70 | 4.00 | 4.00 |
| 1550 | Si–Ti | 2.58 | 11.7 | 3.95 | 4.00 | 4.00 |
| 1950 | Si–Ti | 2.58 | 11.5 | 3.90 | 4.00 | 4.00 |
| 300 | Si–Ba | 3.43 | 7.7 | 4.00 | 4.00 | 3.00 |
| 700 | Si–Ba | 3.38 | 5.0 | 4.10 | 4.05 | 3.03 |
| 1125 | Si–Ba | 3.43 | 4.1 | 5.35 | 5.33 | 4.00 |
| 1550 | Si–Ba | 3.38 | 3.6 | 5.40 | 5.60 | 4.20 |
| 1950 | Si–Ba | 3.33 | 3.1 | 5.35 | 5.33 | 4.00 |
| 300 | Ti–Ti | 3.03 | 13.4 | 3.60 | 4.00 | 4.00 |
| 700 | Ti–Ti | 3.03 | 9.1 | 3.70 | 4.00 | 4.00 |
| 1125 | Ti–Ti | 3.03 | 7.3 | 3.75 | 4.03 | 4.03 |
| 1550 | Ti–Ti | 3.03 | 5.9 | 3.80 | 4.06 | 4.06 |
| 1950 | Ti–Ti | 2.98 | 5.4 | 3.80 | 4.06 | 4.06 |
| 300 | Ti–Ba | 3.73 | 6.4 | 4.45 | 4.00 | 3.00 |
| 700 | Ti–Ba | 3.73 | 4.1 | 4.75 | 4.00 | 3.00 |
| 1125 | Ti–Ba | 3.78 | 3.2 | 4.80 | 4.00 | 3.00 |
| 1550 | Ti–Ba | 3.68 | 2.7 | 4.80 | 3.99 | 3.00 |
| 1950 | Ti–Ba | 3.68 | 2.6 | 4.80 | 3.97 | 2.98 |
| 300 | Ba–Ba | 4.33 | 4.6 | 5.50 | 9.09 | 9.09 |
| 700 | Ba–Ba | 4.28 | 3.4 | 5.60 | 9.17 | 9.17 |
| 1125 | Ba–Ba | 4.33 | 2.8 | 5.65 | 9.10 | 9.10 |
| 1550 | Ba–Ba | 4.33 | 2.7 | 5.70 | 9.21 | 9.21 |
| 1950 | Ba–Ba | 4.33 | 2.1 | 5.65 | 8.41 | 8.41 |

### Vibrational spectra

Each element's spectrum is the power of the Fourier transform of its velocities, in overlapping windows of 4 ps, with the frequencies corrected for the time step. For comparison the 720 harmonic modes of the same box were found at 0 K by finite displacements, up to 10.0 THz, and 2 of them are imaginary, down to 0.34i THz. Those are counted as real here. The difference between the two is from expansion and anharmonic motion.

The spectrum of Si in 1/THz, smoothed by a Gaussian of σ = 0.15 THz, up to 11.4 THz and without the empty rows:

| THz | Harmonic | 300 K | 700 K | 1125 K | 1550 K | 1950 K |
| --- | --- | --- | --- | --- | --- | --- |
| 0.12 | 0.004 | 0.002 | 0.004 | 0.005 | 0.004 | 0.012 |
| 0.38 | 0.007 | 0.005 | 0.008 | 0.007 | 0.008 | 0.011 |
| 0.62 | 0.006 | 0.005 | 0.008 | 0.006 | 0.009 | 0.009 |
| 0.88 | 0.004 | 0.007 | 0.008 | 0.008 | 0.012 | 0.012 |
| 1.12 | 0.012 | 0.011 | 0.011 | 0.014 | 0.019 | 0.019 |
| 1.38 | 0.016 | 0.016 | 0.016 | 0.019 | 0.026 | 0.028 |
| 1.62 | 0.033 | 0.028 | 0.028 | 0.027 | 0.035 | 0.036 |
| 1.88 | 0.042 | 0.039 | 0.036 | 0.031 | 0.036 | 0.037 |
| 2.12 | 0.031 | 0.035 | 0.031 | 0.026 | 0.029 | 0.034 |
| 2.38 | 0.015 | 0.019 | 0.018 | 0.019 | 0.025 | 0.037 |
| 2.62 | 0.004 | 0.008 | 0.014 | 0.023 | 0.037 | 0.055 |
| 2.88 | 0.012 | 0.021 | 0.036 | 0.054 | 0.075 | 0.089 |
| 3.12 | 0.077 | 0.077 | 0.105 | 0.113 | 0.126 | 0.117 |
| 3.38 | 0.158 | 0.157 | 0.183 | 0.156 | 0.145 | 0.123 |
| 3.62 | 0.234 | 0.174 | 0.175 | 0.144 | 0.128 | 0.115 |
| 3.88 | 0.112 | 0.108 | 0.110 | 0.108 | 0.105 | 0.105 |
| 4.12 | 0.033 | 0.066 | 0.086 | 0.085 | 0.090 | 0.098 |
| 4.38 | 0.075 | 0.078 | 0.089 | 0.079 | 0.084 | 0.089 |
| 4.62 | 0.086 | 0.074 | 0.078 | 0.084 | 0.084 | 0.078 |
| 4.88 | 0.049 | 0.064 | 0.077 | 0.088 | 0.078 | 0.066 |
| 5.12 | 0.075 | 0.090 | 0.081 | 0.072 | 0.058 | 0.055 |
| 5.38 | 0.133 | 0.086 | 0.056 | 0.046 | 0.041 | 0.049 |
| 5.62 | 0.048 | 0.039 | 0.026 | 0.028 | 0.036 | 0.050 |
| 5.88 | 0.003 | 0.010 | 0.014 | 0.023 | 0.040 | 0.058 |
| 6.12 | 0.000 | 0.005 | 0.012 | 0.026 | 0.051 | 0.070 |
| 6.38 | 0.000 | 0.005 | 0.016 | 0.035 | 0.064 | 0.085 |
| 6.62 | 0.000 | 0.008 | 0.029 | 0.050 | 0.079 | 0.102 |
| 6.88 | 0.000 | 0.020 | 0.050 | 0.071 | 0.101 | 0.116 |
| 7.12 | 0.004 | 0.055 | 0.073 | 0.094 | 0.122 | 0.130 |
| 7.38 | 0.070 | 0.101 | 0.094 | 0.116 | 0.140 | 0.153 |
| 7.62 | 0.141 | 0.128 | 0.108 | 0.131 | 0.170 | 0.185 |
| 7.88 | 0.166 | 0.111 | 0.105 | 0.154 | 0.207 | 0.211 |
| 8.12 | 0.059 | 0.087 | 0.126 | 0.203 | 0.240 | 0.230 |
| 8.38 | 0.070 | 0.122 | 0.186 | 0.275 | 0.263 | 0.230 |
| 8.62 | 0.158 | 0.176 | 0.255 | 0.333 | 0.252 | 0.205 |
| 8.88 | 0.126 | 0.277 | 0.347 | 0.332 | 0.211 | 0.162 |
| 9.12 | 0.299 | 0.409 | 0.411 | 0.266 | 0.163 | 0.121 |
| 9.38 | 0.464 | 0.486 | 0.356 | 0.175 | 0.117 | 0.094 |
| 9.62 | 0.617 | 0.417 | 0.209 | 0.103 | 0.083 | 0.074 |
| 9.88 | 0.407 | 0.211 | 0.089 | 0.064 | 0.063 | 0.061 |
| 10.12 | 0.139 | 0.059 | 0.042 | 0.047 | 0.050 | 0.050 |
| 10.38 | 0.007 | 0.017 | 0.029 | 0.038 | 0.040 | 0.041 |
| 10.62 | 0.000 | 0.013 | 0.025 | 0.030 | 0.032 | 0.034 |
| 10.88 | 0.000 | 0.011 | 0.021 | 0.024 | 0.026 | 0.028 |
| 11.12 | 0.000 | 0.009 | 0.018 | 0.019 | 0.021 | 0.023 |
| 11.38 | 0.000 | 0.008 | 0.014 | 0.014 | 0.017 | 0.020 |

The spectrum of Ti in 1/THz, smoothed by a Gaussian of σ = 0.15 THz, up to 11.4 THz and without the empty rows:

| THz | Harmonic | 300 K | 700 K | 1125 K | 1550 K | 1950 K |
| --- | --- | --- | --- | --- | --- | --- |
| 0.12 | 0.007 | 0.003 | 0.007 | 0.008 | 0.006 | 0.020 |
| 0.38 | 0.013 | 0.008 | 0.013 | 0.011 | 0.012 | 0.018 |
| 0.62 | 0.010 | 0.009 | 0.012 | 0.010 | 0.014 | 0.014 |
| 0.88 | 0.006 | 0.010 | 0.011 | 0.012 | 0.017 | 0.018 |
| 1.12 | 0.016 | 0.016 | 0.016 | 0.020 | 0.026 | 0.027 |
| 1.38 | 0.022 | 0.023 | 0.022 | 0.026 | 0.034 | 0.038 |
| 1.62 | 0.041 | 0.037 | 0.035 | 0.035 | 0.044 | 0.049 |
| 1.88 | 0.049 | 0.049 | 0.044 | 0.038 | 0.044 | 0.049 |
| 2.12 | 0.034 | 0.041 | 0.036 | 0.031 | 0.035 | 0.045 |
| 2.38 | 0.015 | 0.021 | 0.020 | 0.023 | 0.035 | 0.055 |
| 2.62 | 0.003 | 0.010 | 0.020 | 0.037 | 0.059 | 0.090 |
| 2.88 | 0.013 | 0.030 | 0.058 | 0.091 | 0.115 | 0.145 |
| 3.12 | 0.089 | 0.100 | 0.151 | 0.175 | 0.183 | 0.187 |
| 3.38 | 0.195 | 0.207 | 0.256 | 0.228 | 0.212 | 0.202 |
| 3.62 | 0.335 | 0.252 | 0.254 | 0.213 | 0.199 | 0.204 |
| 3.88 | 0.199 | 0.174 | 0.174 | 0.177 | 0.186 | 0.207 |
| 4.12 | 0.064 | 0.120 | 0.158 | 0.163 | 0.184 | 0.217 |
| 4.38 | 0.152 | 0.150 | 0.174 | 0.171 | 0.209 | 0.231 |
| 4.62 | 0.162 | 0.142 | 0.167 | 0.231 | 0.264 | 0.235 |
| 4.88 | 0.081 | 0.160 | 0.235 | 0.316 | 0.292 | 0.214 |
| 5.12 | 0.209 | 0.340 | 0.344 | 0.307 | 0.239 | 0.164 |
| 5.38 | 0.582 | 0.421 | 0.295 | 0.200 | 0.147 | 0.112 |
| 5.62 | 0.373 | 0.243 | 0.142 | 0.100 | 0.085 | 0.080 |
| 5.88 | 0.062 | 0.070 | 0.052 | 0.052 | 0.059 | 0.065 |
| 6.12 | 0.001 | 0.017 | 0.025 | 0.034 | 0.048 | 0.058 |
| 6.38 | 0.000 | 0.008 | 0.018 | 0.029 | 0.043 | 0.054 |
| 6.62 | 0.000 | 0.007 | 0.018 | 0.030 | 0.043 | 0.055 |
| 6.88 | 0.000 | 0.008 | 0.021 | 0.032 | 0.046 | 0.058 |
| 7.12 | 0.000 | 0.012 | 0.023 | 0.033 | 0.051 | 0.064 |
| 7.38 | 0.005 | 0.018 | 0.026 | 0.038 | 0.061 | 0.074 |
| 7.62 | 0.017 | 0.025 | 0.029 | 0.047 | 0.080 | 0.090 |
| 7.88 | 0.029 | 0.025 | 0.032 | 0.066 | 0.103 | 0.105 |
| 8.12 | 0.011 | 0.028 | 0.050 | 0.094 | 0.119 | 0.112 |
| 8.38 | 0.027 | 0.045 | 0.088 | 0.131 | 0.124 | 0.110 |
| 8.62 | 0.039 | 0.089 | 0.133 | 0.161 | 0.115 | 0.097 |
| 8.88 | 0.081 | 0.163 | 0.175 | 0.164 | 0.096 | 0.077 |
| 9.12 | 0.193 | 0.218 | 0.204 | 0.134 | 0.075 | 0.058 |
| 9.38 | 0.227 | 0.251 | 0.183 | 0.090 | 0.055 | 0.044 |
| 9.62 | 0.303 | 0.231 | 0.111 | 0.053 | 0.039 | 0.034 |
| 9.88 | 0.235 | 0.125 | 0.047 | 0.033 | 0.029 | 0.028 |
| 10.12 | 0.090 | 0.035 | 0.022 | 0.023 | 0.022 | 0.023 |
| 10.38 | 0.005 | 0.010 | 0.015 | 0.018 | 0.017 | 0.018 |
| 10.62 | 0.000 | 0.007 | 0.012 | 0.014 | 0.014 | 0.015 |
| 10.88 | 0.000 | 0.006 | 0.009 | 0.010 | 0.011 | 0.012 |
| 11.12 | 0.000 | 0.004 | 0.007 | 0.008 | 0.009 | 0.010 |
| 11.38 | 0.000 | 0.003 | 0.006 | 0.006 | 0.008 | 0.009 |

The spectrum of Ba in 1/THz, smoothed by a Gaussian of σ = 0.15 THz, up to 11.4 THz and without the empty rows:

| THz | Harmonic | 300 K | 700 K | 1125 K | 1550 K | 1950 K |
| --- | --- | --- | --- | --- | --- | --- |
| 0.12 | 0.060 | 0.034 | 0.033 | 0.058 | 0.039 | 0.121 |
| 0.38 | 0.069 | 0.067 | 0.074 | 0.093 | 0.088 | 0.143 |
| 0.62 | 0.063 | 0.080 | 0.103 | 0.121 | 0.136 | 0.167 |
| 0.88 | 0.097 | 0.112 | 0.144 | 0.169 | 0.190 | 0.205 |
| 1.12 | 0.207 | 0.175 | 0.207 | 0.246 | 0.277 | 0.283 |
| 1.38 | 0.275 | 0.268 | 0.308 | 0.381 | 0.421 | 0.416 |
| 1.62 | 0.467 | 0.456 | 0.515 | 0.542 | 0.565 | 0.545 |
| 1.88 | 0.701 | 0.655 | 0.682 | 0.642 | 0.650 | 0.623 |
| 2.12 | 0.718 | 0.790 | 0.755 | 0.672 | 0.635 | 0.557 |
| 2.38 | 0.798 | 0.697 | 0.586 | 0.486 | 0.415 | 0.332 |
| 2.62 | 0.220 | 0.314 | 0.223 | 0.190 | 0.166 | 0.152 |
| 2.88 | 0.014 | 0.060 | 0.059 | 0.071 | 0.085 | 0.090 |
| 3.12 | 0.044 | 0.043 | 0.056 | 0.067 | 0.080 | 0.072 |
| 3.38 | 0.067 | 0.070 | 0.075 | 0.071 | 0.072 | 0.058 |
| 3.62 | 0.112 | 0.079 | 0.069 | 0.059 | 0.051 | 0.044 |
| 3.88 | 0.052 | 0.046 | 0.039 | 0.035 | 0.031 | 0.030 |
| 4.12 | 0.004 | 0.013 | 0.016 | 0.017 | 0.018 | 0.019 |
| 4.38 | 0.001 | 0.005 | 0.008 | 0.009 | 0.011 | 0.013 |
| 4.62 | 0.002 | 0.003 | 0.005 | 0.006 | 0.008 | 0.009 |
| 4.88 | 0.001 | 0.002 | 0.004 | 0.005 | 0.006 | 0.007 |
| 5.12 | 0.001 | 0.002 | 0.004 | 0.005 | 0.005 | 0.006 |
| 5.38 | 0.002 | 0.002 | 0.003 | 0.004 | 0.004 | 0.005 |
| 5.62 | 0.001 | 0.002 | 0.002 | 0.003 | 0.003 | 0.004 |
| 5.88 | 0.000 | 0.001 | 0.002 | 0.002 | 0.002 | 0.003 |
| 6.12 | 0.000 | 0.001 | 0.001 | 0.002 | 0.002 | 0.003 |
| 6.38 | 0.000 | 0.000 | 0.001 | 0.001 | 0.002 | 0.002 |
| 6.62 | 0.000 | 0.000 | 0.001 | 0.001 | 0.002 | 0.002 |
| 6.88 | 0.000 | 0.000 | 0.001 | 0.001 | 0.002 | 0.002 |
| 7.12 | 0.000 | 0.000 | 0.001 | 0.001 | 0.002 | 0.002 |
| 7.38 | 0.000 | 0.001 | 0.001 | 0.001 | 0.001 | 0.002 |
| 7.62 | 0.001 | 0.001 | 0.001 | 0.001 | 0.001 | 0.002 |
| 7.88 | 0.000 | 0.000 | 0.001 | 0.001 | 0.001 | 0.002 |
| 8.12 | 0.000 | 0.000 | 0.001 | 0.001 | 0.002 | 0.002 |
| 8.38 | 0.000 | 0.000 | 0.001 | 0.001 | 0.002 | 0.001 |
| 8.62 | 0.001 | 0.001 | 0.001 | 0.002 | 0.001 | 0.001 |
| 8.88 | 0.000 | 0.001 | 0.001 | 0.002 | 0.001 | 0.001 |
| 9.12 | 0.001 | 0.001 | 0.002 | 0.001 | 0.001 | 0.001 |
| 9.38 | 0.002 | 0.002 | 0.001 | 0.001 | 0.001 | 0.001 |
| 9.62 | 0.002 | 0.001 | 0.001 | 0.001 | 0.001 | 0.001 |
| 9.88 | 0.001 | 0.001 | 0.000 | 0.000 | 0.000 | 0.001 |

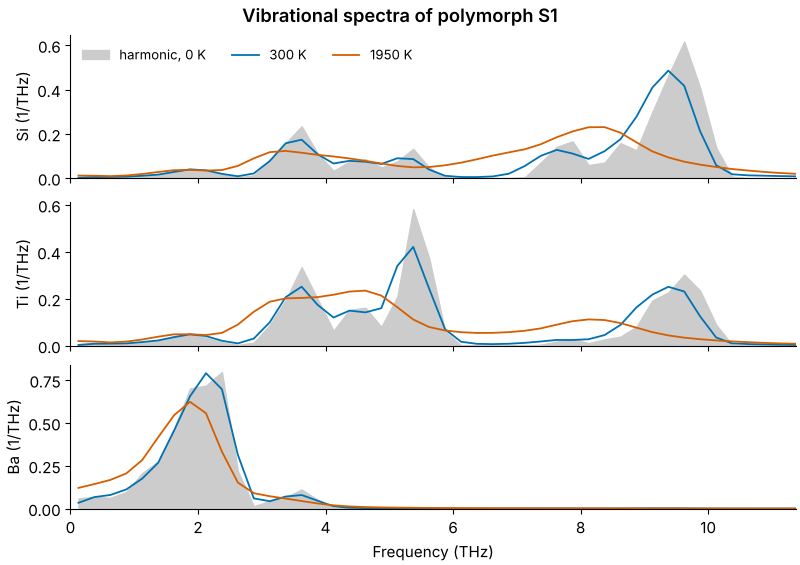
Each element's vibrational spectrum in polymorph S1, from its velocities at 300 and 1950 K, over the harmonic spectrum of the same box at 0 K (grey). Each curve has an area of 1.

Each element's mean frequency is the first moment of its spectrum before smoothing, from 0.2 THz to a quarter above the highest harmonic mode. Broad tails count in it, so it can rise while the peaks fall. The table has it in THz, with the error from the scatter between parts of the run, and its change from the harmonic one.

| Element | Harmonic | 300 K | 700 K | 1125 K | 1550 K | 1950 K |
| --- | --- | --- | --- | --- | --- | --- |
| Si | 7.47 | 7.40 ± 0.02 (−0.8%) | 7.15 ± 0.03 (−4.2%) | 7.03 ± 0.02 (−5.9%) | 6.78 ± 0.02 (−9.1%) | 6.66 ± 0.02 (−10.8%) |
| Ti | 5.97 | 5.95 ± 0.02 (−0.3%) | 5.67 ± 0.03 (−5.0%) | 5.56 ± 0.02 (−7.0%) | 5.35 ± 0.02 (−10.4%) | 5.22 ± 0.02 (−12.6%) |
| Ba | 1.99 | 2.04 ± 0.01 (+2.3%) | 1.98 ± 0.01 (−0.5%) | 1.93 ± 0.02 (−3.2%) | 1.91 ± 0.01 (−4.2%) | 1.84 ± 0.01 (−7.7%) |

Further known sources of error: the dynamics' short sampling or drift.

## Field gradients at the nuclei of Ba4Ti3Si3, polymorph S1

A nucleus with a spin above 1/2 isn't spherical, so its energy depends on its direction in the gradient of the electric field at its site. That gradient is a traceless tensor, zero at a cubic site, and comes mostly from the atom's own p and d electrons close to the nucleus. It is therefore a sensitive mark of how a site is bonded. Its principal values are ordered so that |Vxx| ≤ |Vyy| ≤ |Vzz|, and it is described by Vzz and the asymmetry η = |Vxx − Vyy|/|Vzz|. The sign of Vzz means little where η is near 1.

VASP finds the tensor from the all-electron density that the PAW method rebuilds inside each atom. The structures are held as they were relaxed in r²SCAN+rVV10, and the dispersion term, which hardly touches the density, is left out here. Each run is made in r²SCAN and again in LAK, a meta-GGA of another design, and the difference is the error bar. Each functional has its own zero of total energy, so the two energies can't be compared. The bar shows how far a value hangs on the functional, and leaves out the error of the structure, vibrations and spin–orbit coupling. Like atoms' values are averaged. A gradient under 0.005×10²¹ V/m² gets no η or coupling, as all of it could be numerical noise.

The coupling C_Q = eQVzz/h sets the levels of H = h C_Q [3Iz² − I(I + 1) + η(Ix² − Iy²)]/(4I(2I − 1)), whose transitions in no magnetic field are the lines of quadrupole resonance. Nuclear constants, which are inputs: ⁴⁹Ti, spin 7/2, Q = 247 mb; ¹³⁷Ba, spin 3/2, Q = 236 mb. The usual NMR nuclei of Si have no quadrupole moment, so their gradients split no NMR line.

Polymorph S1 has the space group P4/nmm and 20 atoms in its cell. Taken as metals: Ba4Ti3Si3, Ti5Si3, Ba.

S1 was relaxed and is calculated here without spin. Allowed spin, r²SCAN gives moments on its Ti in the magnetic study, so these aren't that magnetic state's results, and ± leaves out the difference.

For reference, Ti5Si3, Ba2Si and Ba are relaxed in the same way and put through the same calculation. They made up the lowest mixture of competing phases at 0 K in the learned potential of the structure search. DFT may favour another mixture, so a sample that split could hold other phases, with other spectra.

### Ba4Ti3Si3, polymorph S1

Within 0.02 Å its space group is P4/nmm, and its cell of 20 atoms has these vectors in Å, which fix x, y and z: a₁ = (4.2868, 0.0000, 0.0000); a₂ = (0.0000, 4.2868, 0.0000); a₃ = (0.0000, 0.0000, 37.5164). Each atom's number in VASP's tables for this cell (a supercell has its own), its site and its fractional coordinates are:

```
  1 Si1   0.50000 0.00000 0.26159
  2 Si2   0.50000 0.00000 0.81489
  3 Si2   0.00000 0.50000 0.18511
  4 Si1   0.00000 0.50000 0.73841
  5 Si3   0.50000 0.00000 0.53819
  6 Si3   0.00000 0.50000 0.46181
  7 Ti1   0.50000 0.50000 0.50000
  8 Ti1   0.00000 0.00000 0.50000
  9 Ti2   0.00000 0.00000 0.22355
 10 Ti2   0.00000 0.00000 0.77645
 11 Ti2   0.50000 0.50000 0.77645
 12 Ti2   0.50000 0.50000 0.22355
 13 Ba1   0.50000 0.00000 0.95458
 14 Ba2   0.50000 0.00000 0.41776
 15 Ba3   0.50000 0.00000 0.69436
 16 Ba4   0.50000 0.00000 0.14276
 17 Ba2   0.00000 0.50000 0.58224
 18 Ba1   0.00000 0.50000 0.04542
 19 Ba4   0.00000 0.50000 0.85724
 20 Ba3   0.00000 0.50000 0.30564
```

| Site | Atoms in the cell | Neighbours (within 1.2 times either atom's nearest, as they are or scaled by covalent radii, with no atom but hydrogen between; a cation among anions lists only those) |
| --- | --- | --- |
| Si1 | 2 | 4 Ti at 2.58 Å; 4 Ba at 3.45 Å |
| Si2 | 2 | 4 Ti at 2.58 Å; 4 Ba at 3.42 Å |
| Si3 | 2 | 4 Ti at 2.58 Å; 4 Ba at 3.45 Å |
| Ti1 | 2 | 4 Si at 2.58 Å; 4 Ti at 3.03 Å; 4 Ba at 3.76 Å |
| Ti2 | 4 | 4 Si at 2.58–2.58 Å; 4 Ti at 3.03 Å; 4 Ba at 3.71–3.75 Å |
| Ba1 | 2 | 12 Ba at 4.29–4.75 Å |
| Ba2 | 2 | 4 Si at 3.45 Å; 4 Ti at 3.76 Å; 4 Ba at 4.29 Å |
| Ba3 | 2 | 4 Si at 3.45 Å; 4 Ti at 3.75 Å; 4 Ba at 4.29 Å |
| Ba4 | 2 | 4 Si at 3.42 Å; 4 Ti at 3.71 Å; 4 Ba at 4.29 Å; 4 Ba at 4.75 Å |

The main run is in r²SCAN, on a 10×10×1 mesh of k-points. Its settings, its last cycles and its gradients are:

```
ENCUT = 600
LASPH = True
EDIFF = 4e-06
ISMEAR = 0
SIGMA = 0.1
METAGGA = R2SCAN
LEFG = True

       N       E                     dE             d eps       ncg     rms          rms(c)
DAV:  23    -0.373199793522E+03   -0.10527E-04   -0.10404E-04  3744   0.243E-02    0.889E-04
DAV:  24    -0.373199799438E+03   -0.59153E-05   -0.58323E-05  3648   0.204E-02    0.900E-04
DAV:  25    -0.373199802784E+03   -0.33459E-05   -0.33085E-05  3584   0.159E-02
   1 F= -.37319980E+03 E0= -.37311743E+03  d E =-.164748E+00

Electric field gradients (V/A^2)
---------------------------------------------------------------------
 ion       V_xx      V_yy      V_zz      V_xy      V_xz      V_yz
---------------------------------------------------------------------
   1     -13.550   -13.550    27.100     0.000     0.000     0.000
   2     -12.978   -12.978    25.956     0.000     0.000    -0.000
   3     -12.978   -12.978    25.956     0.000     0.000     0.000
   4     -13.550   -13.550    27.100    -0.000     0.000    -0.000
   5     -13.271   -13.271    26.542     0.000     0.000     0.000
   6     -13.271   -13.271    26.542     0.000    -0.000     0.000
   7     -23.735   -23.735    47.471    -0.000     0.000     0.000
   8     -23.735   -23.735    47.471     0.000    -0.000     0.000
   9     -23.350   -23.894    47.244    -0.000    -0.000    -0.000
  10     -23.894   -23.350    47.244     0.000     0.000     0.000
  11     -23.350   -23.894    47.244     0.000     0.000    -0.000
  12     -23.894   -23.350    47.244    -0.000     0.000     0.000
  13      -2.384    -2.384     4.768    -0.000     0.000    -0.000
  14      34.072    34.072   -68.144    -0.000     0.000     0.000
  15      34.118    34.118   -68.236    -0.000    -0.000     0.000
  16      13.445    13.445   -26.889    -0.000    -0.000    -0.000
  17      34.072    34.072   -68.144     0.000     0.000    -0.000
  18      -2.384    -2.384     4.768    -0.000     0.000     0.000
  19      13.445    13.445   -26.889     0.000    -0.000     0.000
  20      34.118    34.118   -68.236    -0.000     0.000     0.000
```

For an error bar it is repeated in LAK, on a 10×10×1 mesh of k-points. Its settings, its last cycles and its gradients are:

```
ENCUT = 600
LASPH = True
EDIFF = 4e-06
ISMEAR = 0
SIGMA = 0.1
METAGGA = LAK
LEFG = True

       N       E                     dE             d eps       ncg     rms          rms(c)
DAV:  23     0.232160699938E+03   -0.80638E-05   -0.87894E-05  3976   0.363E-02    0.479E-03
DAV:  24     0.232160695448E+03   -0.44897E-05   -0.47160E-05  3696   0.356E-02    0.238E-03
DAV:  25     0.232160693068E+03   -0.23806E-05   -0.28115E-05  3680   0.235E-02
   1 F= 0.23216069E+03 E0= 0.23223967E+03  d E =-.157950E+00

Electric field gradients (V/A^2)
---------------------------------------------------------------------
 ion       V_xx      V_yy      V_zz      V_xy      V_xz      V_yz
---------------------------------------------------------------------
   1     -13.332   -13.332    26.665     0.000    -0.000     0.000
   2     -12.768   -12.768    25.536     0.000     0.000     0.000
   3     -12.768   -12.768    25.536    -0.000    -0.000     0.000
   4     -13.332   -13.332    26.665     0.000    -0.000    -0.000
   5     -12.974   -12.974    25.949    -0.000     0.000    -0.000
   6     -12.974   -12.974    25.949    -0.000     0.000    -0.000
   7     -25.135   -25.135    50.271     0.000    -0.000     0.000
   8     -25.135   -25.135    50.271    -0.000    -0.000     0.000
   9     -24.599   -24.844    49.443     0.000    -0.000    -0.000
  10     -24.844   -24.599    49.443    -0.000    -0.000    -0.000
  11     -24.599   -24.844    49.443     0.000     0.000    -0.000
  12     -24.844   -24.599    49.443    -0.000     0.000    -0.000
  13     -10.605   -10.605    21.209    -0.000     0.000     0.000
  14      38.985    38.985   -77.971     0.000     0.000     0.000
  15      39.273    39.273   -78.546     0.000    -0.000     0.000
  16      20.456    20.456   -40.912     0.000    -0.000    -0.000
  17      38.985    38.985   -77.971    -0.000    -0.000     0.000
  18     -10.605   -10.605    21.209    -0.000    -0.000     0.000
  19      20.456    20.456   -40.912     0.000    -0.000     0.000
  20      39.273    39.273   -78.546     0.000     0.000     0.000
```

At Ba3, atom 15 of the table, the tensor's principal values are 34.12, 34.12 and -68.24 V/Å². As 1 V/Å² is 10²⁰ V/m², Vzz = -6.824×10²¹ V/m², and η = |3.412 − (3.412)|/6.824 = 0.00. Its coupling is C_Q = eQVzz/h = 0.02418 × (236) × (-6.824) = -38.939 MHz.

| Site | Atoms | Vzz (10²¹ V/m²) | η |
| --- | --- | --- | --- |
| Si1 | 2 | +2.710 ± 0.043 | 0.00 ± <0.01 |
| Si2 | 2 | +2.596 ± 0.042 | 0.00 ± <0.01 |
| Si3 | 2 | +2.654 ± 0.059 | 0.00 ± <0.01 |
| Ti1 | 2 | +4.747 ± 0.280 | 0.00 ± <0.01 |
| Ti2 | 4 | +4.724 ± 0.220 | 0.01 ± 0.01 |
| Ba1 | 2 | +0.477 ± 1.644 | 0.00 ± <0.01 |
| Ba2 | 2 | -6.814 ± 0.983 | 0.00 ± <0.01 |
| Ba3 | 2 | -6.824 ± 1.031 | 0.00 ± <0.01 |
| Ba4 | 2 | -2.689 ± 1.402 | 0.00 ± <0.01 |

| Site | Nucleus | C_Q (MHz) | Lines with no applied or hyperfine field (MHz) |
| --- | --- | --- | --- |
| Ti1 | ⁴⁹Ti | +28.35 ± 1.67 | 2.03, 4.05, 6.08 |
| Ti2 | ⁴⁹Ti | +28.22 ± 1.31 | 2.02, 4.03, 6.05 |
| Ba1 | ¹³⁷Ba | +2.72 ± 9.38 | 1.36 |
| Ba2 | ¹³⁷Ba | -38.9 ± 5.6 | 19.4 |
| Ba3 | ¹³⁷Ba | -38.9 ± 5.9 | 19.5 |
| Ba4 | ¹³⁷Ba | -15.34 ± 8.00 | 7.67 |

### Ti5Si3, a competing phase

Within 0.02 Å its space group is P63/mcm, and its cell of 16 atoms has these vectors in Å, which fix x, y and z: a₁ = (0.0000, 0.0000, -5.1023); a₂ = (3.7172, -6.4384, 0.0000); a₃ = (-3.7172, -6.4384, 0.0000). Each atom's number in VASP's tables for this cell (a supercell has its own), its site and its fractional coordinates are:

```
  1 Si1   0.75000 0.60816 0.39184
  2 Si1   0.25000 0.00000 0.39184
  3 Si1   0.25000 0.60816 0.00000
  4 Si1   0.75000 0.39184 0.00000
  5 Si1   0.75000 0.00000 0.60816
  6 Si1   0.25000 0.39184 0.60816
  7 Ti1   0.00000 0.66667 0.66667
  8 Ti1   0.50000 0.33333 0.33333
  9 Ti1   0.00000 0.33333 0.33333
 10 Ti1   0.50000 0.66667 0.66667
 11 Ti2   0.75000 0.25013 0.74987
 12 Ti2   0.25000 0.00000 0.74987
 13 Ti2   0.25000 0.25013 0.00000
 14 Ti2   0.75000 0.74987 0.00000
 15 Ti2   0.75000 0.00000 0.25013
 16 Ti2   0.25000 0.74987 0.25013
```

| Site | Atoms in the cell | Neighbours (within 1.2 times either atom's nearest, as they are or scaled by covalent radii, with no atom but hydrogen between; a cation among anions lists only those) |
| --- | --- | --- |
| Si1 | 6 | 9 Ti at 2.55–2.76 Å; 2 Si at 3.02 Å |
| Ti1 | 4 | 2 Ti at 2.55 Å; 6 Si at 2.62 Å; 6 Ti at 3.11 Å |
| Ti2 | 6 | 5 Si at 2.55–2.76 Å; 10 Ti at 3.11–3.22 Å |

The main run is in r²SCAN, on a 8×7×7 mesh of k-points. Its settings, its last cycles and its gradients are:

```
ENCUT = 600
LASPH = True
EDIFF = 3.2e-06
ISMEAR = 0
SIGMA = 0.1
METAGGA = R2SCAN
LEFG = True

       N       E                     dE             d eps       ncg     rms          rms(c)
DAV:  12    -0.217253614581E+03   -0.11035E-04   -0.11271E-04  6288   0.327E-02    0.187E-03
DAV:  13    -0.217253620313E+03   -0.57320E-05   -0.57977E-05  6120   0.288E-02    0.183E-03
DAV:  14    -0.217253623193E+03   -0.28809E-05   -0.30621E-05  6096   0.210E-02
   1 F= -.21725362E+03 E0= -.21723780E+03  d E =-.316534E-01

Electric field gradients (V/A^2)
---------------------------------------------------------------------
 ion       V_xx      V_yy      V_zz      V_xy      V_xz      V_yz
---------------------------------------------------------------------
   1      -5.088   -27.684    32.772    -0.000    -0.000     0.000
   2     -22.035   -10.737    32.772     9.784    -0.000    -0.000
   3     -22.035   -10.737    32.772    -9.784    -0.000     0.000
   4     -22.035   -10.737    32.772    -9.784     0.000    -0.000
   5     -22.035   -10.737    32.772     9.784     0.000     0.000
   6      -5.088   -27.684    32.772     0.000     0.000     0.000
   7       4.195     4.198    -8.394     0.000     0.000     0.000
   8       4.195     4.198    -8.394    -0.000    -0.000     0.000
   9       4.195     4.198    -8.394     0.000     0.000     0.000
  10       4.195     4.198    -8.394    -0.000    -0.000     0.000
  11      22.986   -35.872    12.886     0.000     0.000    -0.000
  12     -21.160     8.273    12.886    25.488    -0.000    -0.000
  13     -21.160     8.273    12.886   -25.488     0.000     0.000
  14     -21.160     8.273    12.886   -25.488    -0.000     0.000
  15     -21.160     8.273    12.886    25.488    -0.000    -0.000
  16      22.986   -35.872    12.886     0.000     0.000     0.000
```

For an error bar it is repeated in LAK, on a 8×7×7 mesh of k-points. Its settings, its last cycles and its gradients are:

```
ENCUT = 600
LASPH = True
EDIFF = 3.2e-06
ISMEAR = 0
SIGMA = 0.1
METAGGA = LAK
LEFG = True

       N       E                     dE             d eps       ncg     rms          rms(c)
DAV:  13    -0.734038020096E+02   -0.59132E-05   -0.78822E-05  6264   0.352E-02    0.574E-04
DAV:  14    -0.734038056862E+02   -0.36766E-05   -0.41264E-05  6168   0.264E-02    0.765E-04
DAV:  15    -0.734038079095E+02   -0.22233E-05   -0.21723E-05  6048   0.237E-02
   1 F= -.73403808E+02 E0= -.73387487E+02  d E =-.326421E-01

Electric field gradients (V/A^2)
---------------------------------------------------------------------
 ion       V_xx      V_yy      V_zz      V_xy      V_xz      V_yz
---------------------------------------------------------------------
   1      -5.148   -29.462    34.610    -0.000    -0.000     0.000
   2     -23.383   -11.227    34.610    10.528    -0.000    -0.000
   3     -23.383   -11.227    34.610   -10.528     0.000    -0.000
   4     -23.383   -11.227    34.610   -10.528     0.000    -0.000
   5     -23.383   -11.227    34.610    10.528     0.000     0.000
   6      -5.148   -29.462    34.610     0.000     0.000     0.000
   7       2.949     2.953    -5.902     0.000     0.000     0.000
   8       2.949     2.953    -5.902     0.000    -0.000    -0.000
   9       2.949     2.953    -5.902     0.000     0.000     0.000
  10       2.949     2.953    -5.902     0.000    -0.000     0.000
  11      22.846   -35.730    12.884     0.000     0.000    -0.000
  12     -21.088     8.204    12.884    25.365     0.000    -0.000
  13     -21.088     8.204    12.884   -25.365     0.000     0.000
  14     -21.088     8.204    12.884   -25.365    -0.000     0.000
  15     -21.088     8.204    12.884    25.365     0.000    -0.000
  16      22.846   -35.730    12.884     0.000     0.000     0.000
```

At Ti2, atom 11 of the table, the tensor's principal values are 12.89, 22.99 and -35.87 V/Å². As 1 V/Å² is 10²⁰ V/m², Vzz = -3.587×10²¹ V/m², and η = |1.289 − (2.299)|/3.587 = 0.28. Its coupling is C_Q = eQVzz/h = 0.02418 × (247) × (-3.587) = -21.426 MHz.

| Site | Atoms | Vzz (10²¹ V/m²) | η |
| --- | --- | --- | --- |
| Si1 | 6 | +3.277 ± 0.184 | 0.69 ± 0.01 |
| Ti1 | 4 | -0.839 ± 0.249 | 0.00 ± <0.01 |
| Ti2 | 6 | -3.587 ± 0.014 | 0.28 ± <0.01 |

| Site | Nucleus | C_Q (MHz) | Lines with no applied or hyperfine field (MHz) |
| --- | --- | --- | --- |
| Ti1 | ⁴⁹Ti | -5.01 ± 1.49 | 0.36, 0.72, 1.07 |
| Ti2 | ⁴⁹Ti | -21.43 ± 0.09 | 1.92, 2.95, 4.55 |

### Ba2Si, a competing phase

Within 0.02 Å its space group is Pnma, and its cell of 12 atoms has these vectors in Å, which fix x, y and z: a₁ = (0.0000, -5.3927, 0.0000); a₂ = (-8.3989, 0.0000, 0.0000); a₃ = (0.0000, 0.0000, -10.0328). Each atom's number in VASP's tables for this cell (a supercell has its own), its site and its fractional coordinates are:

```
  1 Si1   0.25000 0.25158 0.59827
  2 Si1   0.75000 0.74842 0.40173
  3 Si1   0.25000 0.75158 0.90173
  4 Si1   0.75000 0.24842 0.09827
  5 Ba1   0.75000 0.51829 0.67298
  6 Ba1   0.25000 0.48171 0.32702
  7 Ba1   0.75000 0.01829 0.82702
  8 Ba1   0.25000 0.98171 0.17298
  9 Ba2   0.25000 0.85294 0.58376
 10 Ba2   0.75000 0.14706 0.41624
 11 Ba2   0.25000 0.35294 0.91624
 12 Ba2   0.75000 0.64706 0.08376
```

| Site | Atoms in the cell | Neighbours (within 1.2 times either atom's nearest, as they are or scaled by covalent radii, with no atom but hydrogen between; a cation among anions lists only those) |
| --- | --- | --- |
| Si1 | 4 | 7 Ba at 3.30–3.58 Å |
| Ba1 | 4 | 3 Si at 3.34–3.58 Å; 10 Ba at 3.89–4.47 Å |
| Ba2 | 4 | 4 Si at 3.30–3.37 Å; 8 Ba at 3.89–4.26 Å |

The main run is in r²SCAN, on a 4×3×3 mesh of k-points. Its settings, its last cycles and its gradients are:

```
ENCUT = 600
LASPH = True
EDIFF = 2.4e-06
ISMEAR = 0
SIGMA = 0.03
METAGGA = R2SCAN
LEFG = True

       N       E                     dE             d eps       ncg     rms          rms(c)
DAV:  10    -0.262530070661E+03    0.68238E-05   -0.71816E-05  1872   0.368E-02    0.202E-02
DAV:  11    -0.262530073452E+03   -0.27912E-05   -0.68024E-06  1248   0.206E-02    0.127E-02
DAV:  12    -0.262530074002E+03   -0.55019E-06   -0.11866E-05  1576   0.227E-02
   1 F= -.26253007E+03 E0= -.26253007E+03  d E =-.400500E-06

Electric field gradients (V/A^2)
---------------------------------------------------------------------
 ion       V_xx      V_yy      V_zz      V_xy      V_xz      V_yz
---------------------------------------------------------------------
   1       1.498    -1.701     0.203     0.000    -2.804     0.000
   2       1.498    -1.701     0.203    -0.000    -2.804     0.000
   3       1.498    -1.701     0.203    -0.000     2.804    -0.000
   4       1.498    -1.701     0.203    -0.000     2.804     0.000
   5     -24.376   -22.586    46.963    -0.000   -24.919     0.000
   6     -24.376   -22.586    46.963    -0.000   -24.919    -0.000
   7     -24.376   -22.586    46.963    -0.000    24.919    -0.000
   8     -24.376   -22.586    46.963    -0.000    24.919    -0.000
   9      47.977    -0.962   -47.015    -0.000    -6.443     0.000
  10      47.977    -0.962   -47.015     0.000    -6.443     0.000
  11      47.977    -0.962   -47.015    -0.000     6.443     0.000
  12      47.977    -0.962   -47.015     0.000     6.443    -0.000
```

For an error bar it is repeated in LAK, on a 4×3×3 mesh of k-points. Its settings, its last cycles and its gradients are:

```
ENCUT = 600
LASPH = True
EDIFF = 2.4e-06
ISMEAR = 0
SIGMA = 0.03
METAGGA = LAK
LEFG = True

       N       E                     dE             d eps       ncg     rms          rms(c)
DAV:   9     0.264111080142E+03   -0.15080E-04   -0.83246E-05  1656   0.384E-02    0.236E-02
DAV:  10     0.264111089841E+03    0.96997E-05   -0.19698E-05  1448   0.241E-02    0.959E-03
DAV:  11     0.264111088605E+03   -0.12358E-05   -0.84666E-06  1336   0.133E-02
   1 F= 0.26411109E+03 E0= 0.26411109E+03  d E =-.403161E-12

Electric field gradients (V/A^2)
---------------------------------------------------------------------
 ion       V_xx      V_yy      V_zz      V_xy      V_xz      V_yz
---------------------------------------------------------------------
   1       0.726    -1.658     0.931    -0.000    -1.988     0.000
   2       0.726    -1.658     0.931    -0.000    -1.988     0.000
   3       0.726    -1.658     0.931    -0.000     1.988    -0.000
   4       0.726    -1.658     0.931    -0.000     1.988    -0.000
   5     -26.303   -22.287    48.590    -0.000   -23.513     0.000
   6     -26.303   -22.287    48.590    -0.000   -23.513     0.000
   7     -26.303   -22.287    48.590    -0.000    23.513    -0.000
   8     -26.303   -22.287    48.590    -0.000    23.513     0.000
   9      52.126    -3.235   -48.891    -0.000    -5.808     0.000
  10      52.126    -3.235   -48.891     0.000    -5.808     0.000
  11      52.126    -3.235   -48.891     0.000     5.808     0.000
  12      52.126    -3.235   -48.891     0.000     5.808    -0.000
```

At Ba1, atom 5 of the table, the tensor's principal values are -22.59, -32.22 and 54.81 V/Å². As 1 V/Å² is 10²⁰ V/m², Vzz = 5.481×10²¹ V/m², and η = |-2.259 − (-3.222)|/5.481 = 0.18. Its coupling is C_Q = eQVzz/h = 0.02418 × (236) × (5.481) = 31.274 MHz.

| Site | Atoms | Vzz (10²¹ V/m²) | η |
| --- | --- | --- | --- |
| Si1 | 4 | +0.373 ± 0.091 | 0.09 ± 0.09 |
| Ba1 | 4 | +5.481 ± 0.055 | 0.18 ± 0.02 |
| Ba2 | 4 | +4.841 ± 0.405 | 0.96 ± 0.08 |

| Site | Nucleus | C_Q (MHz) | Lines with no applied or hyperfine field (MHz) |
| --- | --- | --- | --- |
| Ba1 | ¹³⁷Ba | +31.3 ± 0.3 | 15.7 |
| Ba2 | ¹³⁷Ba | +27.63 ± 2.31 | 15.79 |

### Ba, a competing phase

Within 0.02 Å its space group is Im-3m, and its cell of 1 atom has these vectors in Å, which fix x, y and z: a₁ = (-2.5138, 2.5138, 2.5138); a₂ = (2.5138, -2.5138, 2.5138); a₃ = (2.5138, 2.5138, -2.5138). Each atom's number in VASP's tables for this cell (a supercell has its own), its site and its fractional coordinates are:

```
  1 Ba1   0.00000 0.00000 0.00000
```

| Site | Atoms in the cell | Neighbours (within 1.2 times either atom's nearest, as they are or scaled by covalent radii, with no atom but hydrogen between; a cation among anions lists only those) |
| --- | --- | --- |
| Ba1 | 1 | 8 Ba at 4.35 Å; 6 Ba at 5.03 Å |

The main run is in r²SCAN, on a 12×12×12 mesh of k-points. Its settings, its last cycles and its gradients are:

```
ENCUT = 600
LASPH = True
EDIFF = 2e-07
ISMEAR = 0
SIGMA = 0.1
METAGGA = R2SCAN
LEFG = True

       N       E                     dE             d eps       ncg     rms          rms(c)
DAV:   8    -0.277642420647E+02   -0.76042E-06   -0.96767E-08  1668   0.225E-03    0.168E-03
DAV:   9    -0.277642416737E+02    0.39092E-06   -0.65741E-08  1712   0.209E-03    0.459E-04
DAV:  10    -0.277642415831E+02    0.90597E-07   -0.16344E-08  1664   0.239E-03
   1 F= -.27764242E+02 E0= -.27761347E+02  d E =-.578906E-02

Electric field gradients (V/A^2)
---------------------------------------------------------------------
 ion       V_xx      V_yy      V_zz      V_xy      V_xz      V_yz
---------------------------------------------------------------------
   1      -0.000    -0.000     0.000    -0.000    -0.000    -0.000
```

For an error bar it is repeated in LAK, on a 12×12×12 mesh of k-points. Its settings, its last cycles and its gradients are:

```
ENCUT = 600
LASPH = True
EDIFF = 2e-07
ISMEAR = 0
SIGMA = 0.1
METAGGA = LAK
LEFG = True

       N       E                     dE             d eps       ncg     rms          rms(c)
DAV:   6     0.357016442269E+02    0.10054E-04   -0.28976E-05  2572   0.533E-02    0.213E-02
DAV:   7     0.357016539741E+02    0.97472E-05   -0.93556E-06  2352   0.227E-02    0.685E-04
DAV:   8     0.357016538548E+02   -0.11928E-06   -0.18722E-07  2840   0.564E-03
   1 F= 0.35701654E+02 E0= 0.35704578E+02  d E =-.584839E-02

Electric field gradients (V/A^2)
---------------------------------------------------------------------
 ion       V_xx      V_yy      V_zz      V_xy      V_xz      V_yz
---------------------------------------------------------------------
   1      -0.000    -0.000     0.000     0.000     0.000     0.000
```

Every gradient is under 0.005×10²¹ V/m², which is the numerical noise.

| Site | Atoms | Vzz (10²¹ V/m²) | η |
| --- | --- | --- | --- |
| Ba1 | 1 | +0.000 ± <0.001 | none |

### Pictures

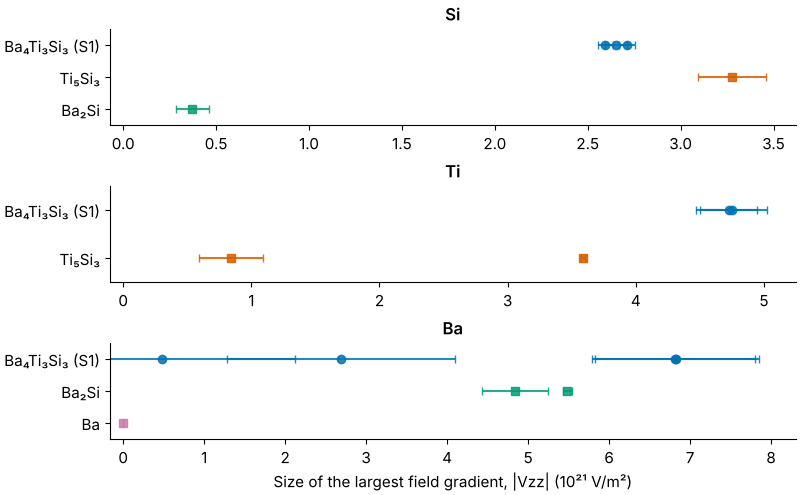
The size of the largest principal field gradient, |Vzz|, at each site of Ba4Ti3Si3 (S1), as circles, and of its competing phases, as squares, in VASP's r²SCAN. A bar is the change to LAK. Each element has its own scale.


Each is the whole time from the start to the converged result. Like runs can differ several times over from one machine to another.

```
```

Further known sources of error: the PAW files or their frozen cores.

## Core-level photoemission of Ba4Ti3Si3, polymorph S1

A core electron's binding energy is the cost of taking it out, and has two parts. The first is the depth of its level in the ground state, which follows the electrostatic potential at the atom. The second is the energy that the other electrons gain as they screen the hole. The second's change between crystals can outweigh the first's, so both are calculated. What the hole adds to the depth is E(hole) − E(ground) + the level in that supercell + the images' correction, or in a metal less the Fermi level in place of that correction. Softer PAW files move the zero of all levels, so a supercell's level differs from that in the crystal's own cell.

The depths come from the crystal's own cell, in r²SCAN at a cutoff of 500 eV, on the structure that r²SCAN+rVV10 relaxed. They are repeated in LAK, a meta-GGA of another design, for an error bar. A level includes exchange and correlation, and feels the potential over its own shell, so its shifts differ from shell to shell, and from those of the electrostatic potential at the core. The holes are made one at a time in supercells, in the same functional at 450 eV with the atoms held, and with softer PAW files for the atoms that only screen. They are made on sites that are picked to differ in depth and in neighbours, and each other site takes the screening of the one that is most like it in both.

Every energy with a hole holds a constant of that atom's PAW file, so the sums below aren't binding energies, and only their differences between crystals or sites have meaning. Each crystal's energies are counted from its own valence top, or from its Fermi level if it has no gap. A spectrometer counts from the Fermi level, whose place in a gap depends on the sample, so a measurement would shift all of one insulator's lines together, and their spacings are the safer test. Spin–orbit partners, multiplets and satellites aren't calculated.

Polymorph S1 has the space group P4/nmm and 20 atoms in its cell. Taken as metals: Ba4Ti3Si3, Ti5Si3, Ba.

S1 was relaxed and is calculated here without spin. Allowed spin, r²SCAN gives moments on its Ti in the magnetic study, so these aren't that magnetic state's results, and ± leaves out the difference.

For reference, Ti5Si3, Ba2Si and Ba are relaxed in r²SCAN+rVV10 with no U and put through the same calculation. They made up the lowest mixture of competing phases at 0 K in the learned potential of the structure search. DFT may favour another mixture, so a sample that split could hold other phases, with other spectra.

### Ba4Ti3Si3, polymorph S1

Within 0.02 Å its space group is P4/nmm, and its cell of 20 atoms has these vectors in Å, which fix x, y and z: a₁ = (4.2868, 0.0000, 0.0000); a₂ = (0.0000, 4.2868, 0.0000); a₃ = (0.0000, 0.0000, 37.5164). Each atom's number in VASP's tables for this cell (a supercell has its own), its site and its fractional coordinates are:

(This output is printed above, under “Field gradients at the nuclei of Ba4Ti3Si3, polymorph S1”.)

(This table is printed above, under “Field gradients at the nuclei of Ba4Ti3Si3, polymorph S1”.)

The ground state in r²SCAN, on a 8×8×1 mesh, where the Fermi level is at 4.7123 eV. Its core levels, by atom, are:

```
       N       E                     dE             d eps       ncg     rms          rms(c)
DAV:  29    -0.373125223245E+03   -0.29296E-05   -0.29366E-05  2632   0.121E-02
   1 F= -.37312522E+03 E0= -.37304236E+03  d E =-.165736E+00

the core state eigenenergies are
   1-  1s  -1800.9199  2s   -136.0697  2p    -91.6931
   2-  1s  -1800.9654  2s   -136.1110  2p    -91.7346
   3-  1s  -1800.9654  2s   -136.1110  2p    -91.7346
   4-  1s  -1800.9199  2s   -136.0697  2p    -91.6931
   5-  1s  -1800.9170  2s   -136.0662  2p    -91.6896
   6-  1s  -1800.9170  2s   -136.0662  2p    -91.6896
   7-  1s  -4903.9918  2s   -541.1616  2p   -449.0641
   8-  1s  -4903.9918  2s   -541.1616  2p   -449.0641
   9-  1s  -4903.9861  2s   -541.1520  2p   -449.0549
  10-  1s  -4903.9861  2s   -541.1520  2p   -449.0549
  11-  1s  -4903.9861  2s   -541.1520  2p   -449.0549
  12-  1s  -4903.9861  2s   -541.1520  2p   -449.0549
  13-  1s -37377.6620  2s  -5930.0592  2p  -5323.5127  3s  -1257.3049  3p  -1061.6875
       3d   -777.9551  4s   -245.4073  4p   -181.6971  4d    -88.6634
  14-  1s -37376.7675  2s  -5929.1697  2p  -5322.6223  3s  -1256.4227  3p  -1060.8054
       3d   -777.0725  4s   -244.5403  4p   -180.8317  4d    -87.8016
  15-  1s -37376.7564  2s  -5929.1584  2p  -5322.6111  3s  -1256.4116  3p  -1060.7942
       3d   -777.0612  4s   -244.5293  4p   -180.8206  4d    -87.7905
  16-  1s -37376.6745  2s  -5929.0712  2p  -5322.5241  3s  -1256.3242  3p  -1060.7069
       3d   -776.9736  4s   -244.4432  4p   -180.7345  4d    -87.7040
  17-  1s -37376.7675  2s  -5929.1697  2p  -5322.6223  3s  -1256.4227  3p  -1060.8054
       3d   -777.0725  4s   -244.5403  4p   -180.8317  4d    -87.8016
  18-  1s -37377.6620  2s  -5930.0592  2p  -5323.5127  3s  -1257.3049  3p  -1061.6875
       3d   -777.9551  4s   -245.4073  4p   -181.6971  4d    -88.6634
  19-  1s -37376.6745  2s  -5929.0712  2p  -5322.5241  3s  -1256.3242  3p  -1060.7069
       3d   -776.9736  4s   -244.4432  4p   -180.7345  4d    -87.7040
  20-  1s -37376.7564  2s  -5929.1584  2p  -5322.6111  3s  -1256.4116  3p  -1060.7942
       3d   -777.0612  4s   -244.5293  4p   -180.8206  4d    -87.7905
```

The ground state in LAK, on a 8×8×1 mesh, where the Fermi level is at 4.8558 eV. Its core levels, by atom, are:

```
       N       E                     dE             d eps       ncg     rms          rms(c)
DAV:  28     0.232321384768E+03   -0.17890E-07   -0.37993E-05  2616   0.240E-02
   1 F= 0.23232138E+03 E0= 0.23240148E+03  d E =-.160196E+00

the core state eigenenergies are
   1-  1s  -1803.8266  2s   -138.1192  2p    -93.3883
   2-  1s  -1803.8811  2s   -138.1674  2p    -93.4368
   3-  1s  -1803.8811  2s   -138.1674  2p    -93.4368
   4-  1s  -1803.8266  2s   -138.1192  2p    -93.3883
   5-  1s  -1803.8299  2s   -138.1217  2p    -93.3908
   6-  1s  -1803.8299  2s   -138.1217  2p    -93.3908
   7-  1s  -4912.2286  2s   -545.0805  2p   -453.3172
   8-  1s  -4912.2286  2s   -545.0805  2p   -453.3172
   9-  1s  -4912.2195  2s   -545.0674  2p   -453.3044
  10-  1s  -4912.2195  2s   -545.0674  2p   -453.3044
  11-  1s  -4912.2195  2s   -545.0674  2p   -453.3044
  12-  1s  -4912.2195  2s   -545.0674  2p   -453.3044
  13-  1s -37403.7100  2s  -5944.9862  2p  -5339.6459  3s  -1263.2244  3p  -1067.8363
       3d   -785.0152  4s   -248.5529  4p   -184.7347  4d    -91.2343
  14-  1s -37402.8417  2s  -5944.1217  2p  -5338.7809  3s  -1262.3647  3p  -1066.9767
       3d   -784.1554  4s   -247.7034  4p   -183.8857  4d    -90.3895
  15-  1s -37402.8230  2s  -5944.1029  2p  -5338.7620  3s  -1262.3459  3p  -1066.9579
       3d   -784.1366  4s   -247.6848  4p   -183.8670  4d    -90.3707
  16-  1s -37402.7627  2s  -5944.0384  2p  -5338.6977  3s  -1262.2831  3p  -1066.8950
       3d   -784.0733  4s   -247.6254  4p   -183.8076  4d    -90.3098
  17-  1s -37402.8417  2s  -5944.1217  2p  -5338.7809  3s  -1262.3647  3p  -1066.9767
       3d   -784.1554  4s   -247.7034  4p   -183.8857  4d    -90.3895
  18-  1s -37403.7100  2s  -5944.9862  2p  -5339.6459  3s  -1263.2244  3p  -1067.8363
       3d   -785.0152  4s   -248.5529  4p   -184.7347  4d    -91.2343
  19-  1s -37402.7627  2s  -5944.0384  2p  -5338.6977  3s  -1262.2831  3p  -1066.8950
       3d   -784.0733  4s   -247.6254  4p   -183.8076  4d    -90.3098
  20-  1s -37402.8230  2s  -5944.1029  2p  -5338.7620  3s  -1262.3459  3p  -1066.9579
       3d   -784.1366  4s   -247.6848  4p   -183.8670  4d    -90.3707
```

A level's depth is the Fermi level less its own energy:

| Site | Shell | Depth in r²SCAN (eV) | Depth in LAK (eV) |
| --- | --- | --- | --- |
| Si1 | 2p | 96.405 | 98.244 |
| Si2 | 2p | 96.447 | 98.293 |
| Si3 | 2p | 96.402 | 98.247 |
| Ti1 | 2p | 453.776 | 458.173 |
| Ti2 | 2p | 453.767 | 458.160 |
| Ba1 | 3d | 782.667 | 789.871 |
| Ba2 | 3d | 781.785 | 789.011 |
| Ba3 | 3d | 781.773 | 788.992 |
| Ba4 | 3d | 781.686 | 788.929 |

Its holes are made in a supercell of 100 atoms, in which a hole's images lie at least 9.6 Å away. It has no gap, so the electron stays in the cell, at the Fermi level.

A hole in Si1's 2p shell, on a 4×4×1 mesh. The settings with the hole are below, and then the last cycles without it and with it.

```
ENCUT = 450
LREAL = Auto
NBANDS = 455
ISMEAR = 0
SIGMA = 0.1
METAGGA = R2SCAN
ICORELEVEL = 2
CLNT = 1
CLN = 2
CLL = 1
CLZ = 1
NELECT = 821.0

       N       E                     dE             d eps       ncg     rms          rms(c)
DAV:  40    -0.174399616623E+04    0.11253E-03   -0.24536E-04  6880   0.275E-02    0.388E-01
DAV:  41    -0.174399614269E+04    0.23541E-04   -0.63238E-05  5552   0.170E-02
   1 F= -.17439961E+04 E0= -.17435844E+04  d E =-.823475E+00
the core state eigenenergies are
   1-  1s  -1802.4615  2s   -137.6128  2p    -93.2361

       N       E                     dE             d eps       ncg     rms          rms(c)
DAV:  19    -0.176282253006E+04    0.44922E-03   -0.94143E-04  8464   0.380E-02    0.149E-01
DAV:  20    -0.176282247048E+04    0.59579E-04   -0.54208E-04  8280   0.345E-02
   1 F= -.17628225E+04 E0= -.17624112E+04  d E =-.822519E+00
```

VASP's list of core levels for the supercell without the hole has it at -93.2361 eV, and that run has its Fermi level at 3.1761 eV. So the hole adds (-1762.411) − (-1743.584) + (-93.236) − (3.176) = -115.239 eV to the level's depth.

A hole in Ti1's 2p shell, on a 4×4×1 mesh. The settings with the hole are below, and then the last cycles without it and with it.

```
ENCUT = 450
LREAL = Auto
NBANDS = 456
ISMEAR = 0
SIGMA = 0.1
NELECT = 823.0
METAGGA = R2SCAN
ICORELEVEL = 2
CLNT = 2
CLN = 2
CLL = 1
CLZ = 1

       N       E                     dE             d eps       ncg     rms          rms(c)
DAV:  40    -0.174622747099E+04    0.28471E-03   -0.50297E-04  9952   0.465E-02    0.805E-01
DAV:  41    -0.174622737343E+04    0.97560E-04   -0.18700E-04  6024   0.404E-02
   1 F= -.17462274E+04 E0= -.17458149E+04  d E =-.824848E+00
the core state eigenenergies are
  31-  1s  -4905.4334  2s   -542.6343  2p   -450.5326

       N       E                     dE             d eps       ncg     rms          rms(c)
DAV:  19    -0.199007061482E+04    0.70855E-03   -0.17173E-03 10424   0.670E-02    0.273E-01
DAV:  20    -0.199007053100E+04    0.83820E-04   -0.83311E-04 10864   0.632E-02
   1 F= -.19900705E+04 E0= -.19896617E+04  d E =-.817587E+00
```

VASP's list of core levels for the supercell without the hole has it at -450.5326 eV, and that run has its Fermi level at 3.1892 eV. So the hole adds (-1989.662) − (-1745.815) + (-450.533) − (3.189) = -697.569 eV to the level's depth.

The hole in Ba1 gave nothing, since it ran out of time.

The hole in Ba2 gave nothing, since it ran out of time.

The hole in Ba4 gave nothing, since the electrons didn't settle.

| Site | Depth (eV) | Hole taken from | What it adds (eV) | Sum (eV) |
| --- | --- | --- | --- | --- |
| Si1 | 96.405 | Si1 | -115.239 | -18.834 |
| Si2 | 96.447 | Si1 | -115.239 | -18.792 |
| Si3 | 96.402 | Si1 | -115.239 | -18.837 |
| Ti1 | 453.776 | Ti1 | -697.569 | -243.792 |
| Ti2 | 453.767 | Ti1 | -697.569 | -243.801 |

### Ti5Si3, a competing phase

Within 0.02 Å its space group is P63/mcm, and its cell of 16 atoms has these vectors in Å, which fix x, y and z: a₁ = (0.0000, 0.0000, -5.1023); a₂ = (3.7172, -6.4384, 0.0000); a₃ = (-3.7172, -6.4384, 0.0000). Each atom's number in VASP's tables for this cell (a supercell has its own), its site and its fractional coordinates are:

(This output is printed above, under “Field gradients at the nuclei of Ba4Ti3Si3, polymorph S1”.)

(This table is printed above, under “Field gradients at the nuclei of Ba4Ti3Si3, polymorph S1”.)

The ground state in r²SCAN, on a 7×5×5 mesh, where the Fermi level is at 9.0608 eV. Its core levels, by atom, are:

```
       N       E                     dE             d eps       ncg     rms          rms(c)
DAV:  14    -0.217113272735E+03   -0.25824E-05   -0.27516E-05  3056   0.263E-02
   1 F= -.21711327E+03 E0= -.21709062E+03  d E =-.453015E-01

the core state eigenenergies are
   1-  1s  -1797.0050  2s   -132.1115  2p    -87.7373
   2-  1s  -1797.0050  2s   -132.1115  2p    -87.7373
   3-  1s  -1797.0050  2s   -132.1115  2p    -87.7373
   4-  1s  -1797.0050  2s   -132.1115  2p    -87.7373
   5-  1s  -1797.0050  2s   -132.1115  2p    -87.7373
   6-  1s  -1797.0050  2s   -132.1115  2p    -87.7373
   7-  1s  -4898.8422  2s   -536.0226  2p   -443.9239
   8-  1s  -4898.8422  2s   -536.0226  2p   -443.9239
   9-  1s  -4898.8422  2s   -536.0226  2p   -443.9239
  10-  1s  -4898.8422  2s   -536.0226  2p   -443.9239
  11-  1s  -4899.6659  2s   -536.8666  2p   -444.7673
  12-  1s  -4899.6659  2s   -536.8666  2p   -444.7673
  13-  1s  -4899.6659  2s   -536.8666  2p   -444.7673
  14-  1s  -4899.6659  2s   -536.8666  2p   -444.7673
  15-  1s  -4899.6659  2s   -536.8666  2p   -444.7673
  16-  1s  -4899.6659  2s   -536.8666  2p   -444.7673
```

The ground state in LAK, on a 7×5×5 mesh, where the Fermi level is at 9.2888 eV. Its core levels, by atom, are:

```
       N       E                     dE             d eps       ncg     rms          rms(c)
DAV:  15    -0.731433912633E+02   -0.11172E-05   -0.18625E-05  3016   0.237E-02
   1 F= -.73143391E+02 E0= -.73121008E+02  d E =-.447664E-01

the core state eigenenergies are
   1-  1s  -1799.8580  2s   -134.1096  2p    -89.3812
   2-  1s  -1799.8580  2s   -134.1097  2p    -89.3812
   3-  1s  -1799.8580  2s   -134.1097  2p    -89.3812
   4-  1s  -1799.8580  2s   -134.1097  2p    -89.3812
   5-  1s  -1799.8580  2s   -134.1097  2p    -89.3812
   6-  1s  -1799.8580  2s   -134.1096  2p    -89.3812
   7-  1s  -4906.9556  2s   -539.8188  2p   -448.0543
   8-  1s  -4906.9556  2s   -539.8188  2p   -448.0543
   9-  1s  -4906.9556  2s   -539.8188  2p   -448.0543
  10-  1s  -4906.9556  2s   -539.8188  2p   -448.0543
  11-  1s  -4907.8074  2s   -540.6847  2p   -448.9208
  12-  1s  -4907.8074  2s   -540.6847  2p   -448.9208
  13-  1s  -4907.8074  2s   -540.6847  2p   -448.9208
  14-  1s  -4907.8074  2s   -540.6847  2p   -448.9208
  15-  1s  -4907.8074  2s   -540.6847  2p   -448.9208
  16-  1s  -4907.8074  2s   -540.6847  2p   -448.9208
```

A level's depth is the Fermi level less its own energy:

| Site | Shell | Depth in r²SCAN (eV) | Depth in LAK (eV) |
| --- | --- | --- | --- |
| Si1 | 2p | 96.798 | 98.670 |
| Ti1 | 2p | 452.985 | 457.343 |
| Ti2 | 2p | 453.828 | 458.210 |

Its holes are made in a supercell of 48 atoms, in which a hole's images lie at least 9.0 Å away. It has no gap, so the electron stays in the cell, at the Fermi level.

A hole in Si1's 2p shell, on a 4×4×4 mesh. The settings with the hole are below, and then the last cycles without it and with it.

```
ENCUT = 450
LREAL = Auto
NBANDS = 208
ISMEAR = 0
SIGMA = 0.1
METAGGA = R2SCAN
ICORELEVEL = 2
CLNT = 1
CLN = 2
CLL = 1
CLZ = 1
NELECT = 373.0

       N       E                     dE             d eps       ncg     rms          rms(c)
DAV:  11    -0.583993172952E+03    0.17805E-03   -0.20040E-03 13000   0.214E-01    0.531E-02
DAV:  12    -0.583993200848E+03   -0.27897E-04   -0.29220E-04  9464   0.747E-02
   1 F= -.58399320E+03 E0= -.58393576E+03  d E =-.114875E+00
the core state eigenenergies are
   1-  1s  -1798.5547  2s   -133.6611  2p    -89.2870

       N       E                     dE             d eps       ncg     rms          rms(c)
DAV:  12    -0.602248740904E+03   -0.18715E-04   -0.49833E-04 10880   0.745E-02    0.659E-02
DAV:  13    -0.602248698287E+03    0.42617E-04   -0.95153E-05  6832   0.439E-02
   1 F= -.60224870E+03 E0= -.60218409E+03  d E =-.129216E+00
```

VASP's list of core levels for the supercell without the hole has it at -89.2870 eV, and that run has its Fermi level at 7.5385 eV. So the hole adds (-602.184) − (-583.936) + (-89.287) − (7.539) = -115.074 eV to the level's depth.

A hole in Ti1's 2p shell, on a 4×4×4 mesh. The settings with the hole are below, and then the last cycles without it and with it.

```
ENCUT = 450
LREAL = Auto
NBANDS = 209
ISMEAR = 0
SIGMA = 0.1
NELECT = 375.0
METAGGA = R2SCAN
ICORELEVEL = 2
CLNT = 2
CLN = 2
CLL = 1
CLZ = 1

       N       E                     dE             d eps       ncg     rms          rms(c)
DAV:  10    -0.586228734675E+03    0.28598E-04   -0.72277E-04  7112   0.133E-01    0.452E-02
DAV:  11    -0.586228728494E+03    0.61804E-05   -0.23738E-04  5136   0.792E-02
   1 F= -.58622873E+03 E0= -.58617128E+03  d E =-.114889E+00
the core state eigenenergies are
  19-  1s  -4900.2627  2s   -537.4671  2p   -445.3654

       N       E                     dE             d eps       ncg     rms          rms(c)
DAV:  18    -0.830569023387E+03   -0.24959E-03   -0.13563E-03  6920   0.105E-01    0.568E-02
DAV:  19    -0.830569003223E+03    0.20164E-04   -0.90262E-05  4064   0.545E-02
   1 F= -.83056900E+03 E0= -.83050956E+03  d E =-.118896E+00
```

VASP's list of core levels for the supercell without the hole has it at -445.3654 eV, and that run has its Fermi level at 7.6052 eV. So the hole adds (-830.510) − (-586.171) + (-445.365) − (7.605) = -697.309 eV to the level's depth.

A hole in Ti2's 2p shell, on a 4×4×4 mesh. The settings with the hole are below, and then the last cycles without it and with it.

```
ENCUT = 450
LREAL = Auto
NBANDS = 209
ISMEAR = 0
SIGMA = 0.1
NELECT = 375.0
METAGGA = R2SCAN
ICORELEVEL = 2
CLNT = 2
CLN = 2
CLL = 1
CLZ = 1

       N       E                     dE             d eps       ncg     rms          rms(c)
DAV:  11    -0.586227207146E+03    0.27084E-04   -0.72698E-04 12944   0.133E-01    0.391E-02
DAV:  12    -0.586227202947E+03    0.41991E-05   -0.13992E-04  7944   0.759E-02
   1 F= -.58622720E+03 E0= -.58616979E+03  d E =-.114817E+00
the core state eigenenergies are
  19-  1s  -4901.0716  2s   -538.3010  2p   -446.1983

       N       E                     dE             d eps       ncg     rms          rms(c)
DAV:  14    -0.829832978863E+03   -0.20791E-04   -0.67808E-04 10600   0.127E-01    0.807E-02
DAV:  15    -0.829832937734E+03    0.41128E-04   -0.14901E-04  7368   0.858E-02
   1 F= -.82983294E+03 E0= -.82976615E+03  d E =-.133585E+00
```

VASP's list of core levels for the supercell without the hole has it at -446.1983 eV, and that run has its Fermi level at 7.6057 eV. So the hole adds (-829.766) − (-586.170) + (-446.198) − (7.606) = -697.400 eV to the level's depth.

| Site | Depth (eV) | Hole taken from | What it adds (eV) | Sum (eV) |
| --- | --- | --- | --- | --- |
| Si1 | 96.798 | Si1 | -115.074 | -18.276 |
| Ti1 | 452.985 | Ti1 | -697.309 | -244.324 |
| Ti2 | 453.828 | Ti2 | -697.400 | -243.572 |

### Ba2Si, a competing phase

Within 0.02 Å its space group is Pnma, and its cell of 12 atoms has these vectors in Å, which fix x, y and z: a₁ = (0.0000, -5.3927, 0.0000); a₂ = (-8.3989, 0.0000, 0.0000); a₃ = (0.0000, 0.0000, -10.0328). Each atom's number in VASP's tables for this cell (a supercell has its own), its site and its fractional coordinates are:

(This output is printed above, under “Field gradients at the nuclei of Ba4Ti3Si3, polymorph S1”.)

(This table is printed above, under “Field gradients at the nuclei of Ba4Ti3Si3, polymorph S1”.)

The ground state in r²SCAN, on a 4×3×3 mesh, where the highest filled level is at 4.8175 and the lowest empty one at 4.9852 eV. Its core levels, by atom, are:

```
       N       E                     dE             d eps       ncg     rms          rms(c)
DAV:  10    -0.262513258880E+03   -0.69690E-06   -0.18778E-06  1106   0.168E-02
   1 F= -.26251326E+03 E0= -.26251326E+03  d E =-.383492E-06

the core state eigenenergies are
   1-  1s  -1800.9698  2s   -135.9041  2p    -91.5399
   2-  1s  -1800.9698  2s   -135.9041  2p    -91.5399
   3-  1s  -1800.9698  2s   -135.9041  2p    -91.5399
   4-  1s  -1800.9698  2s   -135.9041  2p    -91.5399
   5-  1s -37376.6911  2s  -5929.0853  2p  -5322.5386  3s  -1256.3343  3p  -1060.7170
       3d   -776.9841  4s   -244.4469  4p   -180.7377  4d    -87.7057
   6-  1s -37376.6911  2s  -5929.0853  2p  -5322.5386  3s  -1256.3343  3p  -1060.7170
       3d   -776.9841  4s   -244.4469  4p   -180.7377  4d    -87.7057
   7-  1s -37376.6911  2s  -5929.0853  2p  -5322.5386  3s  -1256.3343  3p  -1060.7170
       3d   -776.9841  4s   -244.4469  4p   -180.7377  4d    -87.7057
   8-  1s -37376.6911  2s  -5929.0853  2p  -5322.5386  3s  -1256.3343  3p  -1060.7170
       3d   -776.9841  4s   -244.4469  4p   -180.7377  4d    -87.7057
   9-  1s -37376.2107  2s  -5928.6015  2p  -5322.0546  3s  -1255.8582  3p  -1060.2408
       3d   -776.5067  4s   -243.9869  4p   -180.2790  4d    -87.2495
  10-  1s -37376.2107  2s  -5928.6015  2p  -5322.0546  3s  -1255.8582  3p  -1060.2408
       3d   -776.5067  4s   -243.9869  4p   -180.2790  4d    -87.2495
  11-  1s -37376.2107  2s  -5928.6015  2p  -5322.0546  3s  -1255.8582  3p  -1060.2408
       3d   -776.5067  4s   -243.9869  4p   -180.2790  4d    -87.2495
  12-  1s -37376.2107  2s  -5928.6015  2p  -5322.0546  3s  -1255.8582  3p  -1060.2408
       3d   -776.5067  4s   -243.9869  4p   -180.2790  4d    -87.2495
```

The ground state in LAK, on a 4×3×3 mesh, where the highest filled level is at 4.9042 and the lowest empty one at 5.1867 eV. Its core levels, by atom, are:

```
       N       E                     dE             d eps       ncg     rms          rms(c)
DAV:  10     0.264103419554E+03    0.20274E-05   -0.81233E-06  1360   0.150E-02
   1 F= 0.26410342E+03 E0= 0.26410342E+03  d E =-.730112E-11

the core state eigenenergies are
   1-  1s  -1803.8707  2s   -137.9442  2p    -93.2228
   2-  1s  -1803.8707  2s   -137.9442  2p    -93.2228
   3-  1s  -1803.8707  2s   -137.9442  2p    -93.2228
   4-  1s  -1803.8707  2s   -137.9442  2p    -93.2228
   5-  1s -37402.7825  2s  -5944.0552  2p  -5338.7149  3s  -1262.2952  3p  -1066.9072
       3d   -784.0859  4s   -247.6300  4p   -183.8116  4d    -90.3122
   6-  1s -37402.7825  2s  -5944.0552  2p  -5338.7149  3s  -1262.2952  3p  -1066.9072
       3d   -784.0859  4s   -247.6300  4p   -183.8116  4d    -90.3122
   7-  1s -37402.7825  2s  -5944.0552  2p  -5338.7149  3s  -1262.2952  3p  -1066.9072
       3d   -784.0859  4s   -247.6300  4p   -183.8116  4d    -90.3122
   8-  1s -37402.7825  2s  -5944.0552  2p  -5338.7149  3s  -1262.2952  3p  -1066.9072
       3d   -784.0859  4s   -247.6300  4p   -183.8116  4d    -90.3122
   9-  1s -37402.2770  2s  -5943.5492  2p  -5338.2082  3s  -1261.8000  3p  -1066.4119
       3d   -783.5892  4s   -247.1551  4p   -183.3382  4d    -89.8400
  10-  1s -37402.2770  2s  -5943.5492  2p  -5338.2082  3s  -1261.8000  3p  -1066.4119
       3d   -783.5892  4s   -247.1551  4p   -183.3382  4d    -89.8400
  11-  1s -37402.2770  2s  -5943.5492  2p  -5338.2082  3s  -1261.8000  3p  -1066.4119
       3d   -783.5892  4s   -247.1551  4p   -183.3382  4d    -89.8400
  12-  1s -37402.2770  2s  -5943.5492  2p  -5338.2082  3s  -1261.8000  3p  -1066.4119
       3d   -783.5892  4s   -247.1551  4p   -183.3382  4d    -89.8400
```

A level's depth is the highest filled level less its own energy:

| Site | Shell | Depth in r²SCAN (eV) | Depth in LAK (eV) |
| --- | --- | --- | --- |
| Si1 | 2p | 96.357 | 98.127 |
| Ba1 | 3d | 781.802 | 788.990 |
| Ba2 | 3d | 781.324 | 788.493 |

Its holes are made in a supercell of 48 atoms, in which a hole's images lie at least 13.1 Å away. The electron leaves the cell, whose charge a uniform background cancels.

With a gap under 0.15 eV in its relaxation, its permittivity wasn't calculated, so the images aren't corrected for, and only its lines' spacings can be set against another crystal's.

A hole in Si1's 2p shell, on a 2×2×2 mesh. The settings with the hole are below, and then the last cycles without it and with it.

```
ENCUT = 450
LREAL = Auto
NBANDS = 200
ISMEAR = 0
SIGMA = 0.03
METAGGA = R2SCAN
ICORELEVEL = 2
CLNT = 1
CLN = 2
CLL = 1
CLZ = 1
NELECT = 384.0

       N       E                     dE             d eps       ncg     rms          rms(c)
DAV:   7    -0.100602104589E+04   -0.10337E-03   -0.13286E-04  1536   0.292E-02    0.671E-03
DAV:   8    -0.100602103593E+04    0.99589E-05   -0.23132E-05  1344   0.158E-02
   1 F= -.10060210E+04 E0= -.10060210E+04  d E =-.214442E-04
the core state eigenenergies are
   1-  1s  -1802.7773  2s   -137.7155  2p    -93.3511

       N       E                     dE             d eps       ncg     rms          rms(c)
DAV:  10    -0.102810589969E+04   -0.18459E-03   -0.73122E-04  2072   0.431E-02    0.357E-02
DAV:  11    -0.102810592259E+04   -0.22893E-04   -0.15451E-04  1728   0.260E-02
   1 F= -.10281059E+04 E0= -.10281059E+04  d E =-.372264E-05
```

VASP's list of core levels for the supercell without the hole has it at -93.3511 eV. So the hole adds (-1028.106) − (-1006.021) + (-93.351) + 0.000 = -115.436 eV to the level's depth.

The hole in Ba1 gave nothing, since the electrons didn't settle.

A hole in Ba2's 3d shell, on a 2×2×2 mesh. The settings with the hole are below, and then the last cycles without it and with it.

```
ENCUT = 450
LREAL = Auto
NBANDS = 200
ISMEAR = 0
SIGMA = 0.03
METAGGA = R2SCAN
ICORELEVEL = 2
CLNT = 2
CLN = 3
CLL = 2
CLZ = 1
NELECT = 384.0

       N       E                     dE             d eps       ncg     rms          rms(c)
DAV:   7    -0.100740355886E+04   -0.13135E-03   -0.17803E-04  1760   0.391E-02    0.133E-02
DAV:   8    -0.100740358284E+04   -0.23982E-04   -0.34373E-05  1344   0.357E-02
   1 F= -.10074036E+04 E0= -.10074036E+04  d E =-.203474E-04
the core state eigenenergies are
  17-  1s -37377.9515  2s  -5930.3422  2p  -5323.7953  3s  -1257.5989  3p  -1061.9814
       3d   -778.2473  4s   -245.7273  4p   -182.0195  4d    -88.9899

       N       E                     dE             d eps       ncg     rms          rms(c)
DAV:  94    -0.103831213751E+04    0.28239E-03   -0.72373E-05  1512   0.548E-02    0.243E-01
DAV:  95    -0.103831214590E+04   -0.83884E-05   -0.26309E-04  2160   0.285E-02
   1 F= -.10383121E+04 E0= -.10383121E+04  d E =-.546630E-05
```

VASP's list of core levels for the supercell without the hole has it at -778.2473 eV. So the hole adds (-1038.312) − (-1007.404) + (-778.247) + 0.000 = -809.156 eV to the level's depth.

| Site | Depth (eV) | Hole taken from | What it adds (eV) | Sum (eV) |
| --- | --- | --- | --- | --- |
| Si1 | 96.357 | Si1 | -115.436 | -19.079 |
| Ba1 | 781.802 | Ba2 | -809.156 | -27.354 |
| Ba2 | 781.324 | Ba2 | -809.156 | -27.832 |

### Ba, a competing phase

Within 0.02 Å its space group is Im-3m, and its cell of 1 atom has these vectors in Å, which fix x, y and z: a₁ = (-2.5138, 2.5138, 2.5138); a₂ = (2.5138, -2.5138, 2.5138); a₃ = (2.5138, 2.5138, -2.5138). Each atom's number in VASP's tables for this cell (a supercell has its own), its site and its fractional coordinates are:

```
  1 Ba1   0.00000 0.00000 0.00000
```

| Site | Atoms in the cell | Neighbours (within 1.2 times either atom's nearest, as they are or scaled by covalent radii, with no atom but hydrogen between; a cation among anions lists only those) |
| --- | --- | --- |
| Ba1 | 1 | 8 Ba at 4.35 Å; 6 Ba at 5.03 Å |

The ground state in r²SCAN, on a 9×9×9 mesh, where the Fermi level is at 3.3913 eV. Its core levels, by atom, are:

```
       N       E                     dE             d eps       ncg     rms          rms(c)
DAV:  10    -0.277627642017E+02    0.10361E-06   -0.11566E-08  1320   0.113E-03
   1 F= -.27762764E+02 E0= -.27759750E+02  d E =-.602850E-02

the core state eigenenergies are
   1-  1s -37378.7513  2s  -5931.1484  2p  -5324.6019  3s  -1258.3937  3p  -1062.7763
       3d   -779.0440  4s   -246.4953  4p   -182.7850  4d    -89.7511
```

The ground state in LAK, on a 9×9×9 mesh, where the Fermi level is at 3.4938 eV. Its core levels, by atom, are:

```
       N       E                     dE             d eps       ncg     rms          rms(c)
DAV:   8     0.357022868461E+02    0.18225E-06   -0.12017E-07  1624   0.388E-03
   1 F= 0.35702287E+02 E0= 0.35705164E+02  d E =-.575498E-02

the core state eigenenergies are
   1-  1s -37404.8098  2s  -5946.0859  2p  -5340.7456  3s  -1264.3237  3p  -1068.9357
       3d   -786.1146  4s   -249.6517  4p   -185.8334  4d    -92.3329
```

A level's depth is the Fermi level less its own energy:

| Site | Shell | Depth in r²SCAN (eV) | Depth in LAK (eV) |
| --- | --- | --- | --- |
| Ba1 | 3d | 782.435 | 789.608 |

Its holes are made in a supercell of 27 atoms, in which a hole's images lie at least 13.1 Å away. It has no gap, so the electron stays in the cell, at the Fermi level.

The hole in Ba1 gave nothing, since the electrons didn't settle.

### Shifts

The mean of Si's sums in Ti5Si3, weighted by atoms, is -18.276 eV. So Si1's line lies at -18.834 − (-18.276) = -0.56 eV from it. The column without the hole is the same difference of the depths alone, and the error bar is how much that changes in LAK.

| Element | Reference | Mean of its sums (eV) |
| --- | --- | --- |
| Si | Ti5Si3 | -18.276 |
| Ti | Ti5Si3 | -243.873 |

| Line | Phase | Site | Atoms | Reference | Shift (eV) | That shell's level, without the hole (eV) | Own hole |
| --- | --- | --- | --- | --- | --- | --- | --- |
| Si 2p | S1 | Si1 | 2 | Ti5Si3 | -0.56 ± 0.03 | -0.39 | yes |
| Si 2p | S1 | Si2 | 2 | Ti5Si3 | -0.52 ± 0.03 | -0.35 | no |
| Si 2p | S1 | Si3 | 2 | Ti5Si3 | -0.56 ± 0.03 | -0.40 | no |
| Ti 2p | S1 | Ti1 | 2 | Ti5Si3 | +0.08 ± 0.02 | +0.29 | yes |
| Ti 2p | S1 | Ti2 | 4 | Ti5Si3 | +0.07 ± 0.02 | +0.28 | no |
| Ti 2p | Ti5Si3 | Ti1 | 4 | Ti5Si3 | -0.45 ± 0.01 | -0.51 | yes |
| Ti 2p | Ti5Si3 | Ti2 | 6 | Ti5Si3 | +0.30 ± 0.01 | +0.34 | yes |

The spacing of two elements' lines needs no valence top, and no correction for images while both holes stay compact, so its change from a competing phase is the surer mark. Its error bar is how much the same change, taken from the depths alone, differs in LAK.

| Lines | Phase | Competing phase | Difference of the mean sums (eV) | The same in the competing phase (eV) | Change (eV) |
| --- | --- | --- | --- | --- | --- |
| Ti 2p − Si 2p | S1 | Ti5Si3 | -224.977 | -225.597 | +0.62 ± 0.05 |

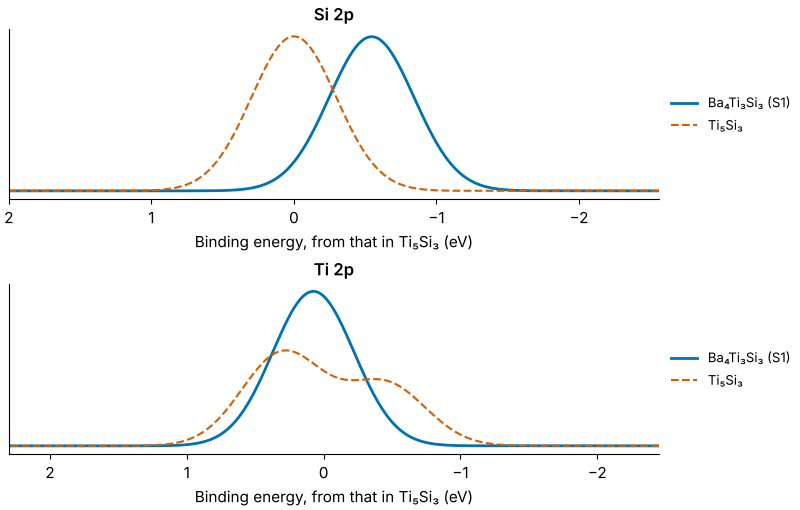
The core-level photoemission lines of Ba4Ti3Si3 (S1) and of its competing phases, with a core hole, in r²SCAN. Each crystal's energies are counted from its own valence top, or Fermi level if it has no gap, so unless both are metals, an offset between two crystals' lines includes the difference between those zeros. Each panel's zero is the mean line of the phase that its axis names. Lines are drawn 0.7 eV wide, without spin–orbit partners or satellites.


Each is the whole time from the start to the converged result. Like runs can differ several times over from one machine to another.

```
```

## Valence photoemission of Ba4Ti3Si3, polymorph S1

An X-ray ejects a valence electron from close to a nucleus, where its orbital is much as in the free atom. So the spectrum is the density of filled states, with each element's s, p, d and f parts weighted by that atomic shell's cross-section: I(E) = Σ (σ/s) × D(E), with s the share that is explained below. The weights fall at different rates as the photons harden, so two photon energies tell the orbitals apart.

The states are from r²SCAN, at a cutoff of 500 eV, on the structure that r²SCAN+rVV10 relaxed, and are repeated in LAK, a meta-GGA of another design, for an error bar. Their energies are Kohn–Sham levels, which put localised bands at too small a binding energy. Spin–orbit splitting, satellites, lifetimes and the angle of emission are left out. Spectra are broadened to 0.6 eV at half height.

A cross-section is for a whole electron, while D(E) counts only the part of each state that lies inside the atoms' spheres. So each cross-section is divided by the share of the free atom's orbital that lies inside the same sphere. That is rough where the share is small, as for a cation's empty outer shells.

Nothing bound by more than 34 eV is shown. That limit cuts through these bands, whose peaks may be missing or too low: Ti p in S1, Ti p in Ti5Si3.

Polymorph S1 has the space group P4/nmm and 20 atoms in its cell. Taken as metals: Ba4Ti3Si3, Ti5Si3, Ba.

S1 was relaxed and is calculated here without spin. Allowed spin, r²SCAN gives moments on its Ti in the magnetic study, so these aren't that magnetic state's results, and ± leaves out the difference.

For reference, Ti5Si3, Ba2Si and Ba are relaxed in the same way and put through the same calculation. They made up the lowest mixture of competing phases at 0 K in the learned potential of the structure search. DFT may favour another mixture, so a sample that split could hold other phases, with other spectra.

The cross-sections are calculated for free atoms in their ground configurations, in the Hartree–Fock–Slater model, without relativity. For each electron of a shell l they are σ = (4π²αω/3)[l R(l − 1)² + (l + 1) R(l + 1)²]/(2l + 1), with R the radial dipole integral to the continuum. Each orbital is given the cross-section of the element's outermost shell of that kind. Where the filled s or p shell beneath is in the valence too, states within 6 eV of that deep band's peak are given the deep shell's cross-section instead. A d or f part with no such shell in the valence is mostly the neighbours' tails, and gets no weight.

| Shell | Level in the free atom (eV) | Barns per electron at 1.5 keV | Barns per electron at 6 keV | Radius set for the sphere (Å) | Share inside it |
| --- | --- | --- | --- | --- | --- |
| Si 3s | -13.6 | 538 | 16.4 | 1.11 | 0.571 |
| Si 3p | -6.5 | 92.5 | 0.771 | 1.11 | 0.358 |
| Ti 4s | -6.2 | 237 | 10.4 | 1.45 | 0.315 |
| Ti 4p | -3.4 | 58.3 | 0.831 | 1.45 | 0.104 |
| Ti 3d | -8.6 | 90.9 | 0.285 | 1.45 | 0.938 |
| Ba 6s | -4.5 | 146 | 10.2 | 1.45 | 0.0748 |
| Ba 5s | -36.0 | 1490 | 103 | 1.45 | 0.961 |
| Ba 6p | -2.7 | 70.7 | 3.51 | 1.45 | 0.0259 |
| Ba 5p | -22.9 | 1370 | 68.1 | 1.45 | 0.907 |
| Ba 5d | -4.9 | 552 | 9.43 | 1.45 | 0.538 |

### Ba4Ti3Si3, polymorph S1

In r²SCAN, on a 9×9×1 mesh, the Fermi level is at 4.7785 eV. The settings and the last cycles are below, and then, as a sample of VASP's projections, those of the highest filled band at the first k-point. The atoms are 6 Si, 6 Ti, 8 Ba, in that order.

```
ENCUT = 500
ISMEAR = 0
SIGMA = 0.1
METAGGA = R2SCAN
LORBIT = 1
RWIGS = 1.11 1.45 1.45

       N       E                     dE             d eps       ncg     rms          rms(c)
DAV:  30    -0.373108020832E+03    0.20082E-04   -0.17099E-04  2688   0.441E-02    0.129E-02
DAV:  31    -0.373108029544E+03   -0.87113E-05   -0.87304E-05  2864   0.440E-02
   1 F= -.37310803E+03 E0= -.37302830E+03  d E =-.159455E+00

band    91 # energy    4.77420755 # occ.  1.04887214
ion      s     py     pz     px    dxy    dyz    dz2    dxz  x2-y2  fy3x2   fxyz   fyz2    fz3   fxz2   fzx2    fx3    tot
    1  0.000  0.000  0.000  0.000  0.000  0.000  0.000  0.000  0.000  0.000  0.000  0.000  0.000  0.000  0.000  0.000  0.000
    2  0.000  0.000  0.000  0.000  0.000  0.000  0.000  0.000  0.000  0.000  0.000  0.000  0.000  0.000  0.000  0.000  0.000
    3  0.000  0.000  0.000  0.000  0.000  0.000  0.000  0.000  0.000  0.000  0.000  0.000  0.000  0.000  0.000  0.000  0.000
    4  0.000  0.000  0.000  0.000  0.000  0.000  0.000  0.000  0.000  0.000  0.000  0.000  0.000  0.000  0.000  0.000  0.000
    5  0.000  0.000  0.000  0.000  0.000  0.000  0.000  0.000  0.008  0.000  0.000  0.000  0.000  0.000  0.000  0.000  0.009
    6  0.000  0.000  0.000  0.000  0.000  0.000  0.000  0.000  0.008  0.000  0.000  0.000  0.000  0.000  0.000  0.000  0.009
    7  0.021  0.000  0.000  0.000  0.000  0.000  0.122  0.000  0.000  0.000  0.000  0.000  0.000  0.000  0.000  0.000  0.144
    8  0.021  0.000  0.000  0.000  0.000  0.000  0.122  0.000  0.000  0.000  0.000  0.000  0.000  0.000  0.000  0.000  0.144
    9  0.000  0.000  0.000  0.000  0.000  0.000  0.003  0.000  0.000  0.000  0.000  0.000  0.000  0.000  0.000  0.000  0.003
   10  0.000  0.000  0.000  0.000  0.000  0.000  0.003  0.000  0.000  0.000  0.000  0.000  0.000  0.000  0.000  0.000  0.003
   11  0.000  0.000  0.000  0.000  0.000  0.000  0.003  0.000  0.000  0.000  0.000  0.000  0.000  0.000  0.000  0.000  0.003
   12  0.000  0.000  0.000  0.000  0.000  0.000  0.003  0.000  0.000  0.000  0.000  0.000  0.000  0.000  0.000  0.000  0.003
   13  0.000  0.000  0.000  0.000  0.000  0.000  0.000  0.000  0.002  0.000  0.000  0.000  0.000  0.000  0.000  0.000  0.002
   14  0.000  0.000  0.000  0.000  0.000  0.000  0.000  0.000  0.062  0.000  0.000  0.000  0.000  0.000  0.001  0.000  0.063
   15  0.000  0.000  0.000  0.000  0.000  0.000  0.000  0.000  0.000  0.000  0.000  0.000  0.000  0.000  0.000  0.000  0.000
   16  0.000  0.000  0.000  0.000  0.000  0.000  0.000  0.000  0.003  0.000  0.000  0.000  0.000  0.000  0.000  0.000  0.003
   17  0.000  0.000  0.000  0.000  0.000  0.000  0.000  0.000  0.062  0.000  0.000  0.000  0.000  0.000  0.001  0.000  0.063
   18  0.000  0.000  0.000  0.000  0.000  0.000  0.000  0.000  0.002  0.000  0.000  0.000  0.000  0.000  0.000  0.000  0.002
   19  0.000  0.000  0.000  0.000  0.000  0.000  0.000  0.000  0.003  0.000  0.000  0.000  0.000  0.000  0.000  0.000  0.003
   20  0.000  0.000  0.000  0.000  0.000  0.000  0.000  0.000  0.000  0.000  0.000  0.000  0.000  0.000  0.000  0.000  0.000
tot    0.044  0.000  0.000  0.000  0.000  0.000  0.256  0.000  0.153  0.000  0.000  0.000  0.000  0.000  0.003  0.000  0.455
```

In LAK, on a 9×9×1 mesh, the Fermi level is at 4.9216 eV. The settings and the last cycles are below, and then, as a sample of VASP's projections, those of the highest filled band at the first k-point. The atoms are 6 Si, 6 Ti, 8 Ba, in that order.

```
ENCUT = 500
ISMEAR = 0
SIGMA = 0.1
METAGGA = LAK
LORBIT = 1
RWIGS = 1.11 1.45 1.45

       N       E                     dE             d eps       ncg     rms          rms(c)
DAV:  28     0.232348675463E+03    0.35283E-04   -0.12640E-04  2968   0.611E-02    0.186E-02
DAV:  29     0.232348688994E+03    0.13530E-04   -0.70158E-05  2784   0.504E-02
   1 F= 0.23234869E+03 E0= 0.23242568E+03  d E =-.153980E+00

band    90 # energy    4.87692130 # occ.  1.47221500
ion      s     py     pz     px    dxy    dyz    dz2    dxz  x2-y2  fy3x2   fxyz   fyz2    fz3   fxz2   fzx2    fx3    tot
    1  0.000  0.000  0.000  0.000  0.000  0.000  0.000  0.000  0.004  0.000  0.000  0.000  0.000  0.000  0.000  0.000  0.004
    2  0.000  0.000  0.000  0.000  0.000  0.000  0.000  0.000  0.005  0.000  0.000  0.000  0.000  0.000  0.000  0.000  0.005
    3  0.000  0.000  0.000  0.000  0.000  0.000  0.000  0.000  0.005  0.000  0.000  0.000  0.000  0.000  0.000  0.000  0.005
    4  0.000  0.000  0.000  0.000  0.000  0.000  0.000  0.000  0.004  0.000  0.000  0.000  0.000  0.000  0.000  0.000  0.004
    5  0.000  0.000  0.000  0.000  0.000  0.000  0.000  0.000  0.000  0.000  0.000  0.000  0.000  0.000  0.000  0.000  0.000
    6  0.000  0.000  0.000  0.000  0.000  0.000  0.000  0.000  0.000  0.000  0.000  0.000  0.000  0.000  0.000  0.000  0.000
    7  0.000  0.000  0.000  0.000  0.000  0.000  0.000  0.000  0.000  0.000  0.000  0.000  0.000  0.000  0.000  0.000  0.000
    8  0.000  0.000  0.000  0.000  0.000  0.000  0.000  0.000  0.000  0.000  0.000  0.000  0.000  0.000  0.000  0.000  0.000
    9  0.011  0.000  0.000  0.000  0.000  0.000  0.061  0.000  0.000  0.000  0.000  0.000  0.000  0.000  0.000  0.000  0.072
   10  0.011  0.000  0.000  0.000  0.000  0.000  0.061  0.000  0.000  0.000  0.000  0.000  0.000  0.000  0.000  0.000  0.072
   11  0.011  0.000  0.000  0.000  0.000  0.000  0.061  0.000  0.000  0.000  0.000  0.000  0.000  0.000  0.000  0.000  0.072
   12  0.011  0.000  0.000  0.000  0.000  0.000  0.061  0.000  0.000  0.000  0.000  0.000  0.000  0.000  0.000  0.000  0.072
   13  0.000  0.000  0.000  0.000  0.000  0.000  0.000  0.000  0.002  0.000  0.000  0.000  0.000  0.000  0.000  0.000  0.002
   14  0.000  0.000  0.000  0.000  0.000  0.000  0.000  0.000  0.000  0.000  0.000  0.000  0.000  0.000  0.000  0.000  0.000
   15  0.000  0.000  0.000  0.000  0.000  0.000  0.000  0.000  0.026  0.000  0.000  0.000  0.000  0.000  0.000  0.000  0.026
   16  0.000  0.000  0.000  0.000  0.000  0.000  0.000  0.000  0.041  0.000  0.000  0.000  0.000  0.000  0.000  0.000  0.042
   17  0.000  0.000  0.000  0.000  0.000  0.000  0.000  0.000  0.000  0.000  0.000  0.000  0.000  0.000  0.000  0.000  0.000
   18  0.000  0.000  0.000  0.000  0.000  0.000  0.000  0.000  0.002  0.000  0.000  0.000  0.000  0.000  0.000  0.000  0.002
   19  0.000  0.000  0.000  0.000  0.000  0.000  0.000  0.000  0.041  0.000  0.000  0.000  0.000  0.000  0.000  0.000  0.042
   20  0.000  0.000  0.000  0.000  0.000  0.000  0.000  0.000  0.026  0.000  0.000  0.000  0.000  0.000  0.000  0.000  0.026
tot    0.043  0.000  0.000  0.000  0.000  0.000  0.245  0.000  0.156  0.000  0.000  0.000  0.000  0.000  0.002  0.000  0.447
```

The filled states of r²SCAN, per eV and atom, summed from VASP's projections with a Gaussian of standard deviation 0.15 eV, and the two spectra in barns per eV and atom, are below. Rows with next to no filled states are left out.

| Binding energy (eV) | Si s | Si p | Si d | Ti s | Ti p | Ti d | Ti f | Ba s | Ba p | Ba d | At 1.5 keV | At 6 keV |
| --- | --- | --- | --- | --- | --- | --- | --- | --- | --- | --- | --- | --- |
| -0.4 | 0.000 | 0.000 | 0.000 | 0.000 | 0.000 | 0.005 | 0.000 | 0.000 | 0.000 | 0.001 | 13.5 | 0.35 |
| -0.2 | 0.000 | 0.002 | 0.001 | 0.000 | 0.002 | 0.058 | 0.000 | 0.000 | 0.003 | 0.011 | 40.7 | 1.07 |
| 0.0 | 0.000 | 0.006 | 0.004 | 0.002 | 0.006 | 0.202 | 0.000 | 0.002 | 0.010 | 0.032 | 78.4 | 2.09 |
| 0.2 | 0.001 | 0.009 | 0.006 | 0.002 | 0.010 | 0.279 | 0.001 | 0.004 | 0.014 | 0.038 | 106 | 2.87 |
| 0.4 | 0.001 | 0.008 | 0.007 | 0.001 | 0.014 | 0.306 | 0.001 | 0.005 | 0.013 | 0.035 | 113 | 3.07 |
| 0.6 | 0.001 | 0.006 | 0.007 | 0.001 | 0.013 | 0.288 | 0.000 | 0.006 | 0.009 | 0.033 | 103 | 2.8 |
| 0.8 | 0.000 | 0.016 | 0.003 | 0.000 | 0.012 | 0.163 | 0.000 | 0.006 | 0.006 | 0.024 | 87.6 | 2.37 |
| 1.0 | 0.000 | 0.050 | 0.001 | 0.000 | 0.021 | 0.079 | 0.001 | 0.004 | 0.005 | 0.014 | 82.5 | 2.1 |
| 1.2 | 0.000 | 0.081 | 0.001 | 0.001 | 0.027 | 0.092 | 0.002 | 0.004 | 0.004 | 0.015 | 103 | 2.41 |
| 1.4 | 0.001 | 0.135 | 0.001 | 0.003 | 0.041 | 0.152 | 0.004 | 0.004 | 0.009 | 0.027 | 155 | 3.49 |
| 1.6 | 0.001 | 0.252 | 0.002 | 0.006 | 0.086 | 0.281 | 0.006 | 0.004 | 0.021 | 0.048 | 208 | 4.71 |
| 1.8 | 0.001 | 0.245 | 0.002 | 0.008 | 0.079 | 0.325 | 0.005 | 0.006 | 0.021 | 0.040 | 206 | 4.78 |
| 2.0 | 0.001 | 0.119 | 0.001 | 0.006 | 0.032 | 0.194 | 0.002 | 0.005 | 0.011 | 0.015 | 147 | 3.62 |
| 2.2 | 0.001 | 0.061 | 0.000 | 0.004 | 0.013 | 0.104 | 0.001 | 0.006 | 0.005 | 0.005 | 88.6 | 2.43 |
| 2.4 | 0.001 | 0.040 | 0.000 | 0.005 | 0.009 | 0.064 | 0.000 | 0.005 | 0.003 | 0.003 | 62.9 | 1.96 |
| 2.6 | 0.001 | 0.033 | 0.000 | 0.009 | 0.010 | 0.043 | 0.000 | 0.005 | 0.003 | 0.002 | 72.5 | 2.44 |
| 2.8 | 0.007 | 0.072 | 0.001 | 0.038 | 0.020 | 0.071 | 0.001 | 0.007 | 0.007 | 0.007 | 109 | 3.75 |
| 3.0 | 0.014 | 0.105 | 0.001 | 0.072 | 0.024 | 0.094 | 0.001 | 0.007 | 0.011 | 0.011 | 140 | 4.82 |
| 3.2 | 0.011 | 0.091 | 0.001 | 0.074 | 0.015 | 0.081 | 0.001 | 0.005 | 0.009 | 0.010 | 132 | 4.55 |
| 3.4 | 0.005 | 0.054 | 0.001 | 0.053 | 0.004 | 0.052 | 0.001 | 0.002 | 0.005 | 0.007 | 91.2 | 3.15 |
| 3.6 | 0.001 | 0.020 | 0.000 | 0.023 | 0.001 | 0.019 | 0.000 | 0.000 | 0.002 | 0.003 | 46.1 | 1.6 |
| 3.8 | 0.000 | 0.003 | 0.000 | 0.003 | 0.000 | 0.002 | 0.000 | 0.000 | 0.000 | 0.000 | 16.2 | 0.562 |
| 6.8 | 0.004 | 0.000 | 0.000 | 0.000 | 0.001 | 0.001 | 0.000 | 0.000 | 0.000 | 0.000 | 45.3 | 1.42 |
| 7.0 | 0.074 | 0.000 | 0.000 | 0.001 | 0.010 | 0.012 | 0.000 | 0.000 | 0.003 | 0.001 | 140 | 4.39 |
| 7.2 | 0.288 | 0.001 | 0.000 | 0.008 | 0.038 | 0.047 | 0.002 | 0.001 | 0.013 | 0.004 | 249 | 7.87 |
| 7.4 | 0.279 | 0.001 | 0.000 | 0.016 | 0.036 | 0.042 | 0.002 | 0.001 | 0.014 | 0.004 | 271 | 8.66 |
| 7.6 | 0.134 | 0.001 | 0.000 | 0.019 | 0.016 | 0.015 | 0.001 | 0.000 | 0.008 | 0.002 | 205 | 6.7 |
| 7.8 | 0.080 | 0.001 | 0.000 | 0.020 | 0.008 | 0.006 | 0.001 | 0.000 | 0.006 | 0.001 | 137 | 4.63 |
| 8.0 | 0.064 | 0.001 | 0.000 | 0.021 | 0.005 | 0.004 | 0.001 | 0.001 | 0.006 | 0.001 | 99.6 | 3.49 |
| 8.2 | 0.052 | 0.001 | 0.000 | 0.021 | 0.003 | 0.002 | 0.001 | 0.001 | 0.005 | 0.000 | 77.9 | 2.77 |
| 8.4 | 0.042 | 0.001 | 0.000 | 0.019 | 0.001 | 0.001 | 0.001 | 0.001 | 0.004 | 0.000 | 57.7 | 2.07 |
| 8.6 | 0.022 | 0.000 | 0.000 | 0.011 | 0.000 | 0.000 | 0.000 | 0.000 | 0.002 | 0.000 | 34.8 | 1.26 |
| 8.8 | 0.004 | 0.000 | 0.000 | 0.002 | 0.000 | 0.000 | 0.000 | 0.000 | 0.000 | 0.000 | 14.8 | 0.54 |
| 13.4 | 0.000 | 0.000 | 0.000 | 0.000 | 0.000 | 0.000 | 0.000 | 0.000 | 0.001 | 0.000 | 92.8 | 4.59 |
| 13.6 | 0.000 | 0.000 | 0.000 | 0.000 | 0.000 | 0.000 | 0.000 | 0.000 | 0.040 | 0.000 | 496 | 24.6 |
| 13.8 | 0.000 | 0.000 | 0.000 | 0.000 | 0.000 | 0.000 | 0.000 | 0.000 | 0.637 | 0.000 | 1530 | 75.6 |
| 14.0 | 0.001 | 0.001 | 0.000 | 0.001 | 0.001 | 0.000 | 0.000 | 0.000 | 2.420 | 0.000 | 2760 | 137 |
| 14.2 | 0.004 | 0.001 | 0.000 | 0.001 | 0.001 | 0.000 | 0.000 | 0.000 | 2.683 | 0.000 | 3060 | 152 |
| 14.4 | 0.003 | 0.001 | 0.000 | 0.001 | 0.000 | 0.000 | 0.000 | 0.000 | 1.308 | 0.000 | 2270 | 112 |
| 14.6 | 0.001 | 0.000 | 0.000 | 0.000 | 0.000 | 0.000 | 0.000 | 0.000 | 0.568 | 0.000 | 1490 | 73.9 |
| 14.8 | 0.000 | 0.000 | 0.000 | 0.000 | 0.000 | 0.000 | 0.000 | 0.000 | 0.932 | 0.000 | 1230 | 61.1 |
| 15.0 | 0.000 | 0.000 | 0.000 | 0.000 | 0.000 | 0.000 | 0.000 | 0.000 | 0.848 | 0.000 | 1020 | 50.4 |
| 15.2 | 0.000 | 0.000 | 0.000 | 0.000 | 0.000 | 0.000 | 0.000 | 0.000 | 0.310 | 0.000 | 593 | 29.4 |
| 15.4 | 0.000 | 0.000 | 0.000 | 0.000 | 0.000 | 0.000 | 0.000 | 0.000 | 0.034 | 0.000 | 217 | 10.7 |
| 15.6 | 0.000 | 0.000 | 0.000 | 0.000 | 0.000 | 0.000 | 0.000 | 0.000 | 0.001 | 0.000 | 47.8 | 2.37 |
| 28.8 | 0.000 | 0.000 | 0.000 | 0.000 | 0.000 | 0.000 | 0.000 | 0.012 | 0.000 | 0.000 | 234 | 16.2 |
| 29.0 | 0.000 | 0.000 | 0.000 | 0.000 | 0.000 | 0.000 | 0.000 | 0.280 | 0.000 | 0.000 | 730 | 50.7 |
| 29.2 | 0.000 | 0.000 | 0.000 | 0.000 | 0.000 | 0.000 | 0.000 | 1.231 | 0.000 | 0.000 | 1250 | 87 |
| 29.4 | 0.000 | 0.000 | 0.000 | 0.000 | 0.000 | 0.000 | 0.000 | 1.042 | 0.000 | 0.000 | 1190 | 82.4 |
| 29.6 | 0.000 | 0.000 | 0.000 | 0.000 | 0.000 | 0.000 | 0.000 | 0.167 | 0.000 | 0.000 | 667 | 46.3 |
| 29.8 | 0.000 | 0.000 | 0.000 | 0.000 | 0.000 | 0.000 | 0.000 | 0.065 | 0.000 | 0.000 | 385 | 26.7 |
| 30.0 | 0.000 | 0.000 | 0.000 | 0.000 | 0.000 | 0.000 | 0.000 | 0.375 | 0.000 | 0.000 | 431 | 30 |
| 30.2 | 0.000 | 0.000 | 0.000 | 0.000 | 0.000 | 0.000 | 0.000 | 0.400 | 0.000 | 0.000 | 416 | 28.9 |
| 30.4 | 0.000 | 0.000 | 0.000 | 0.000 | 0.000 | 0.000 | 0.000 | 0.073 | 0.000 | 0.000 | 229 | 15.9 |
| 30.6 | 0.000 | 0.000 | 0.000 | 0.000 | 0.000 | 0.000 | 0.000 | 0.002 | 0.000 | 0.000 | 68.6 | 4.77 |
| 33.8 | 0.000 | 0.000 | 0.000 | 0.000 | 0.005 | 0.000 | 0.000 | 0.000 | 0.000 | 0.000 | 23.7 | 0.338 |
| 34.0 | 0.000 | 0.000 | 0.000 | 0.000 | 0.179 | 0.000 | 0.000 | 0.000 | 0.000 | 0.000 | 43.4 | 0.619 |

The peaks at 1.5 keV are below. A peak's place in LAK is the energy that has the same share of the electrons above it.

| Phase | Binding energy (eV) | In LAK (eV) | Height (b/eV per atom) | Made of |
| --- | --- | --- | --- | --- |
| S1 | 0.4 ± <0.1 | 0.4 | 113 | Ba d 31%, Ba p 27%, Ti d 24% |
| S1 | 1.7 ± 0.1 | 1.8 | 216 | Si p 25%, Ba p 22%, Ti p 18%, Ba d 17%, Ti d 12% |
| S1 | 3.1 ± 0.1 | 3.2 | 141 | Ti s 34%, Ba p 17%, Si p 16% |
| S1 | 7.3 ± 0.2 | 7.5 | 274 | Si s 77%, Ba p 11% |
| S1 | 14.1 ± <0.1 | 14.1 | 3080 | Ba p 100% |
| S1 | 29.3 ± 0.1 | 29.4 | 1310 | Ba s 100% |
| S1 | 30.1 ± <0.1 | 30.1 | 451 | Ba s 100% |

### Ti5Si3, a competing phase

In r²SCAN, on a 7×6×6 mesh, the Fermi level is at 9.2469 eV. The settings and the last cycles are below, and then, as a sample of VASP's projections, those of the highest filled band at the first k-point. The atoms are 6 Si, 10 Ti, in that order.

```
ENCUT = 500
ISMEAR = 0
SIGMA = 0.1
METAGGA = R2SCAN
LORBIT = 1
RWIGS = 1.11 1.45

       N       E                     dE             d eps       ncg     rms          rms(c)
DAV:  10    -0.217089773300E+03   -0.17050E-04   -0.18214E-04  4368   0.647E-02    0.133E-03
DAV:  11    -0.217089781667E+03   -0.83665E-05   -0.88897E-05  4200   0.491E-02
   1 F= -.21708978E+03 E0= -.21706583E+03  d E =-.478990E-01

band    72 # energy    8.75058488 # occ.  2.00000000
ion      s     py     pz     px    dxy    dyz    dz2    dxz  x2-y2  fy3x2   fxyz   fyz2    fz3   fxz2   fzx2    fx3    tot
    1  0.000  0.002  0.000  0.000  0.000  0.000  0.000  0.000  0.000  0.000  0.000  0.000  0.000  0.000  0.000  0.000  0.002
    2  0.000  0.000  0.000  0.001  0.000  0.000  0.000  0.000  0.000  0.000  0.000  0.000  0.000  0.000  0.000  0.000  0.002
    3  0.000  0.000  0.000  0.001  0.000  0.000  0.000  0.000  0.000  0.000  0.000  0.000  0.000  0.000  0.000  0.000  0.002
    4  0.000  0.000  0.000  0.001  0.000  0.000  0.000  0.000  0.000  0.000  0.000  0.000  0.000  0.000  0.000  0.000  0.002
    5  0.000  0.000  0.000  0.001  0.000  0.000  0.000  0.000  0.000  0.000  0.000  0.000  0.000  0.000  0.000  0.000  0.002
    6  0.000  0.002  0.000  0.000  0.000  0.000  0.000  0.000  0.000  0.000  0.000  0.000  0.000  0.000  0.000  0.000  0.002
    7  0.002  0.000  0.000  0.000  0.000  0.000  0.216  0.000  0.000  0.000  0.000  0.000  0.000  0.000  0.000  0.000  0.218
    8  0.002  0.000  0.000  0.000  0.000  0.000  0.216  0.000  0.000  0.000  0.000  0.000  0.000  0.000  0.000  0.000  0.218
    9  0.002  0.000  0.000  0.000  0.000  0.000  0.216  0.000  0.000  0.000  0.000  0.000  0.000  0.000  0.000  0.000  0.218
   10  0.002  0.000  0.000  0.000  0.000  0.000  0.216  0.000  0.000  0.000  0.000  0.000  0.000  0.000  0.000  0.000  0.218
   11  0.000  0.002  0.000  0.000  0.002  0.000  0.000  0.000  0.000  0.000  0.000  0.000  0.000  0.000  0.000  0.000  0.004
   12  0.000  0.001  0.000  0.002  0.000  0.000  0.000  0.000  0.001  0.000  0.000  0.000  0.000  0.000  0.000  0.000  0.004
   13  0.000  0.001  0.000  0.002  0.000  0.000  0.000  0.000  0.001  0.000  0.000  0.000  0.000  0.000  0.000  0.000  0.004
   14  0.000  0.001  0.000  0.002  0.000  0.000  0.000  0.000  0.001  0.000  0.000  0.000  0.000  0.000  0.000  0.000  0.004
   15  0.000  0.001  0.000  0.002  0.000  0.000  0.000  0.000  0.001  0.000  0.000  0.000  0.000  0.000  0.000  0.000  0.004
   16  0.000  0.002  0.000  0.000  0.002  0.000  0.000  0.000  0.000  0.000  0.000  0.000  0.000  0.000  0.000  0.000  0.004
tot    0.009  0.012  0.000  0.012  0.006  0.000  0.863  0.000  0.006  0.001  0.000  0.001  0.000  0.001  0.000  0.000  0.910
```

In LAK, on a 7×6×6 mesh, the Fermi level is at 9.4709 eV. The settings and the last cycles are below, and then, as a sample of VASP's projections, those of the highest filled band at the first k-point. The atoms are 6 Si, 10 Ti, in that order.

```
ENCUT = 500
ISMEAR = 0
SIGMA = 0.1
METAGGA = LAK
LORBIT = 1
RWIGS = 1.11 1.45

       N       E                     dE             d eps       ncg     rms          rms(c)
DAV:  11    -0.731003852444E+02   -0.17396E-04   -0.15520E-04  4368   0.749E-02    0.605E-03
DAV:  12    -0.731003906539E+02   -0.54096E-05   -0.74823E-05  4320   0.633E-02
   1 F= -.73100391E+02 E0= -.73076594E+02  d E =-.475923E-01

band    72 # energy    9.00660426 # occ.  2.00000000
ion      s     py     pz     px    dxy    dyz    dz2    dxz  x2-y2  fy3x2   fxyz   fyz2    fz3   fxz2   fzx2    fx3    tot
    1  0.000  0.002  0.000  0.000  0.000  0.000  0.000  0.000  0.000  0.000  0.000  0.000  0.000  0.000  0.000  0.000  0.002
    2  0.000  0.000  0.000  0.001  0.000  0.000  0.000  0.000  0.000  0.000  0.000  0.000  0.000  0.000  0.000  0.000  0.002
    3  0.000  0.000  0.000  0.001  0.000  0.000  0.000  0.000  0.000  0.000  0.000  0.000  0.000  0.000  0.000  0.000  0.002
    4  0.000  0.000  0.000  0.001  0.000  0.000  0.000  0.000  0.000  0.000  0.000  0.000  0.000  0.000  0.000  0.000  0.002
    5  0.000  0.000  0.000  0.001  0.000  0.000  0.000  0.000  0.000  0.000  0.000  0.000  0.000  0.000  0.000  0.000  0.002
    6  0.000  0.002  0.000  0.000  0.000  0.000  0.000  0.000  0.000  0.000  0.000  0.000  0.000  0.000  0.000  0.000  0.002
    7  0.002  0.000  0.000  0.000  0.000  0.000  0.216  0.000  0.000  0.000  0.000  0.000  0.000  0.000  0.000  0.000  0.219
    8  0.002  0.000  0.000  0.000  0.000  0.000  0.216  0.000  0.000  0.000  0.000  0.000  0.000  0.000  0.000  0.000  0.219
    9  0.002  0.000  0.000  0.000  0.000  0.000  0.216  0.000  0.000  0.000  0.000  0.000  0.000  0.000  0.000  0.000  0.219
   10  0.002  0.000  0.000  0.000  0.000  0.000  0.216  0.000  0.000  0.000  0.000  0.000  0.000  0.000  0.000  0.000  0.219
   11  0.000  0.002  0.000  0.000  0.001  0.000  0.000  0.000  0.000  0.000  0.000  0.000  0.000  0.000  0.000  0.000  0.004
   12  0.000  0.001  0.000  0.002  0.000  0.000  0.000  0.000  0.001  0.000  0.000  0.000  0.000  0.000  0.000  0.000  0.004
   13  0.000  0.001  0.000  0.002  0.000  0.000  0.000  0.000  0.001  0.000  0.000  0.000  0.000  0.000  0.000  0.000  0.004
   14  0.000  0.001  0.000  0.002  0.000  0.000  0.000  0.000  0.001  0.000  0.000  0.000  0.000  0.000  0.000  0.000  0.004
   15  0.000  0.001  0.000  0.002  0.000  0.000  0.000  0.000  0.001  0.000  0.000  0.000  0.000  0.000  0.000  0.000  0.004
   16  0.000  0.002  0.000  0.000  0.001  0.000  0.000  0.000  0.000  0.000  0.000  0.000  0.000  0.000  0.000  0.000  0.004
tot    0.010  0.011  0.000  0.011  0.005  0.000  0.865  0.000  0.005  0.001  0.000  0.001  0.000  0.001  0.000  0.000  0.910
```

The filled states of r²SCAN, per eV and atom, summed from VASP's projections with a Gaussian of standard deviation 0.15 eV, and the two spectra in barns per eV and atom, are below. Rows with next to no filled states are left out.

| Binding energy (eV) | Si s | Si p | Si d | Ti s | Ti p | Ti d | Ti f | At 1.5 keV | At 6 keV |
| --- | --- | --- | --- | --- | --- | --- | --- | --- | --- |
| -0.4 | 0.000 | 0.000 | 0.000 | 0.000 | 0.000 | 0.003 | 0.000 | 3.72 | 0.0276 |
| -0.2 | 0.000 | 0.001 | 0.001 | 0.000 | 0.002 | 0.050 | 0.001 | 12.7 | 0.0949 |
| 0.0 | 0.000 | 0.005 | 0.005 | 0.002 | 0.008 | 0.215 | 0.002 | 28.2 | 0.212 |
| 0.2 | 0.000 | 0.010 | 0.009 | 0.004 | 0.013 | 0.361 | 0.004 | 45.3 | 0.343 |
| 0.4 | 0.000 | 0.012 | 0.010 | 0.005 | 0.016 | 0.469 | 0.004 | 60.1 | 0.462 |
| 0.6 | 0.000 | 0.012 | 0.013 | 0.005 | 0.023 | 0.539 | 0.004 | 72.8 | 0.583 |
| 0.8 | 0.001 | 0.019 | 0.013 | 0.006 | 0.035 | 0.567 | 0.004 | 84.3 | 0.731 |
| 1.0 | 0.001 | 0.030 | 0.013 | 0.008 | 0.049 | 0.577 | 0.004 | 92.9 | 0.884 |
| 1.2 | 0.002 | 0.044 | 0.010 | 0.008 | 0.054 | 0.452 | 0.004 | 100 | 1.04 |
| 1.4 | 0.003 | 0.085 | 0.009 | 0.008 | 0.069 | 0.404 | 0.006 | 111 | 1.25 |
| 1.6 | 0.004 | 0.117 | 0.010 | 0.013 | 0.086 | 0.444 | 0.007 | 119 | 1.44 |
| 1.8 | 0.004 | 0.103 | 0.009 | 0.016 | 0.072 | 0.356 | 0.006 | 112 | 1.47 |
| 2.0 | 0.005 | 0.082 | 0.005 | 0.015 | 0.056 | 0.227 | 0.005 | 98 | 1.36 |
| 2.2 | 0.004 | 0.079 | 0.003 | 0.010 | 0.050 | 0.169 | 0.005 | 93.6 | 1.3 |
| 2.4 | 0.004 | 0.125 | 0.003 | 0.011 | 0.072 | 0.232 | 0.006 | 104 | 1.43 |
| 2.6 | 0.004 | 0.147 | 0.003 | 0.017 | 0.083 | 0.261 | 0.007 | 113 | 1.62 |
| 2.8 | 0.005 | 0.117 | 0.003 | 0.024 | 0.066 | 0.203 | 0.005 | 107 | 1.7 |
| 3.0 | 0.005 | 0.097 | 0.003 | 0.027 | 0.051 | 0.162 | 0.004 | 93.8 | 1.65 |
| 3.2 | 0.005 | 0.071 | 0.002 | 0.024 | 0.034 | 0.116 | 0.003 | 82.8 | 1.61 |
| 3.4 | 0.006 | 0.077 | 0.002 | 0.033 | 0.037 | 0.112 | 0.003 | 78.6 | 1.67 |
| 3.6 | 0.007 | 0.071 | 0.002 | 0.035 | 0.035 | 0.097 | 0.003 | 72.6 | 1.64 |
| 3.8 | 0.006 | 0.045 | 0.001 | 0.027 | 0.021 | 0.059 | 0.002 | 61.7 | 1.48 |
| 4.0 | 0.006 | 0.038 | 0.001 | 0.025 | 0.016 | 0.049 | 0.001 | 57.2 | 1.45 |
| 4.2 | 0.008 | 0.046 | 0.001 | 0.033 | 0.016 | 0.059 | 0.001 | 66.6 | 1.77 |
| 4.4 | 0.011 | 0.071 | 0.001 | 0.054 | 0.025 | 0.081 | 0.002 | 83.3 | 2.27 |
| 4.6 | 0.010 | 0.080 | 0.001 | 0.064 | 0.030 | 0.080 | 0.002 | 92.6 | 2.59 |
| 4.8 | 0.006 | 0.067 | 0.001 | 0.063 | 0.025 | 0.061 | 0.001 | 89.6 | 2.6 |
| 5.0 | 0.004 | 0.059 | 0.001 | 0.067 | 0.022 | 0.049 | 0.001 | 76.8 | 2.32 |
| 5.2 | 0.003 | 0.037 | 0.000 | 0.046 | 0.014 | 0.027 | 0.000 | 53.6 | 1.67 |
| 5.4 | 0.001 | 0.011 | 0.000 | 0.016 | 0.004 | 0.008 | 0.000 | 27.3 | 0.866 |
| 5.6 | 0.000 | 0.002 | 0.000 | 0.003 | 0.001 | 0.001 | 0.000 | 9.49 | 0.307 |
| 6.6 | 0.004 | 0.000 | 0.000 | 0.000 | 0.001 | 0.001 | 0.000 | 8.46 | 0.241 |
| 6.8 | 0.017 | 0.000 | 0.000 | 0.001 | 0.003 | 0.006 | 0.000 | 20.3 | 0.581 |
| 7.0 | 0.029 | 0.001 | 0.000 | 0.002 | 0.006 | 0.010 | 0.001 | 37.5 | 1.08 |
| 7.2 | 0.052 | 0.002 | 0.000 | 0.005 | 0.010 | 0.017 | 0.001 | 58.7 | 1.7 |
| 7.4 | 0.067 | 0.003 | 0.000 | 0.007 | 0.012 | 0.024 | 0.001 | 82.5 | 2.4 |
| 7.6 | 0.093 | 0.003 | 0.000 | 0.011 | 0.017 | 0.032 | 0.001 | 108 | 3.15 |
| 7.8 | 0.125 | 0.005 | 0.000 | 0.015 | 0.022 | 0.042 | 0.001 | 123 | 3.59 |
| 8.0 | 0.103 | 0.004 | 0.000 | 0.012 | 0.020 | 0.031 | 0.001 | 116 | 3.38 |
| 8.2 | 0.076 | 0.003 | 0.000 | 0.009 | 0.017 | 0.018 | 0.001 | 97.8 | 2.85 |
| 8.4 | 0.066 | 0.003 | 0.000 | 0.008 | 0.016 | 0.013 | 0.001 | 87.3 | 2.55 |
| 8.6 | 0.068 | 0.003 | 0.000 | 0.010 | 0.017 | 0.012 | 0.001 | 91.2 | 2.69 |
| 8.8 | 0.088 | 0.003 | 0.000 | 0.015 | 0.021 | 0.014 | 0.001 | 103 | 3.07 |
| 9.0 | 0.099 | 0.003 | 0.000 | 0.019 | 0.024 | 0.014 | 0.001 | 107 | 3.22 |
| 9.2 | 0.076 | 0.002 | 0.000 | 0.018 | 0.018 | 0.009 | 0.001 | 95.8 | 2.91 |
| 9.4 | 0.055 | 0.002 | 0.000 | 0.018 | 0.012 | 0.005 | 0.000 | 77.8 | 2.42 |
| 9.6 | 0.044 | 0.002 | 0.000 | 0.018 | 0.008 | 0.003 | 0.000 | 64.1 | 2.04 |
| 9.8 | 0.041 | 0.001 | 0.000 | 0.019 | 0.007 | 0.002 | 0.000 | 55.1 | 1.79 |
| 10.0 | 0.031 | 0.001 | 0.000 | 0.016 | 0.005 | 0.001 | 0.000 | 48.2 | 1.59 |
| 10.2 | 0.031 | 0.001 | 0.000 | 0.018 | 0.004 | 0.001 | 0.000 | 43.3 | 1.45 |
| 10.4 | 0.028 | 0.001 | 0.000 | 0.017 | 0.003 | 0.001 | 0.000 | 37.6 | 1.27 |
| 10.6 | 0.019 | 0.000 | 0.000 | 0.013 | 0.002 | 0.000 | 0.000 | 28.3 | 0.97 |
| 10.8 | 0.011 | 0.000 | 0.000 | 0.008 | 0.001 | 0.000 | 0.000 | 17.4 | 0.601 |
| 11.0 | 0.003 | 0.000 | 0.000 | 0.002 | 0.000 | 0.000 | 0.000 | 8.08 | 0.281 |
| 11.2 | 0.000 | 0.000 | 0.000 | 0.000 | 0.000 | 0.000 | 0.000 | 2.58 | 0.0901 |
| 32.8 | 0.000 | 0.000 | 0.000 | 0.000 | 0.001 | 0.000 | 0.000 | 13.6 | 0.194 |
| 33.0 | 0.000 | 0.000 | 0.000 | 0.000 | 0.032 | 0.000 | 0.000 | 54.9 | 0.784 |
| 33.2 | 0.000 | 0.000 | 0.000 | 0.000 | 0.228 | 0.000 | 0.000 | 146 | 2.08 |
| 33.4 | 0.000 | 0.000 | 0.000 | 0.000 | 0.418 | 0.000 | 0.000 | 322 | 4.59 |
| 33.6 | 0.000 | 0.000 | 0.000 | 0.000 | 0.812 | 0.001 | 0.000 | 657 | 9.37 |
| 33.8 | 0.000 | 0.000 | 0.000 | 0.000 | 2.411 | 0.001 | 0.000 | 1070 | 15.2 |
| 34.0 | 0.000 | 0.000 | 0.000 | 0.000 | 2.306 | 0.001 | 0.000 | 1290 | 18.4 |

The peaks at 1.5 keV are below. A peak's place in LAK is the energy that has the same share of the electrons above it.

| Phase | Binding energy (eV) | In LAK (eV) | Height (b/eV per atom) | Made of |
| --- | --- | --- | --- | --- |
| Ti5Si3 | 1.6 ± 0.1 | 1.7 | 119 | Ti p 35%, Ti d 33%, Si p 22% |
| Ti5Si3 | 2.6 ± 0.1 | 2.7 | 113 | Ti p 36%, Si p 29%, Ti d 20%, Ti s 12% |
| Ti5Si3 | 4.6 ± 0.2 | 4.8 | 92.6 | Ti s 48%, Si p 20%, Ti p 16% |
| Ti5Si3 | 7.8 ± 0.2 | 8.0 | 123 | Si s 80% |
| Ti5Si3 | 9.0 ± 0.3 | 9.3 | 107 | Si s 75%, Ti s 12%, Ti p 11% |

### Ba2Si, a competing phase

In r²SCAN, on a 5×3×3 mesh, the highest filled level is at 4.8817 eV. The settings and the last cycles are below, and then, as a sample of VASP's projections, those of the highest filled band at the first k-point. The atoms are 4 Si, 8 Ba, in that order.

```
ENCUT = 500
ISMEAR = 0
SIGMA = 0.03
METAGGA = R2SCAN
LORBIT = 1
RWIGS = 1.11 1.45

       N       E                     dE             d eps       ncg     rms          rms(c)
DAV:   8    -0.262519543153E+03    0.19978E-04   -0.14999E-04  1888   0.534E-02    0.333E-02
DAV:   9    -0.262519547471E+03   -0.43180E-05   -0.92205E-06  1152   0.269E-02
   1 F= -.26251955E+03 E0= -.26251955E+03  d E =-.301165E-06

band    48 # energy    4.88170526 # occ.  1.99992364
ion      s     py     pz     px    dxy    dyz    dz2    dxz  x2-y2  fy3x2   fxyz   fyz2    fz3   fxz2   fzx2    fx3    tot
    1  0.000  0.045  0.000  0.000  0.000  0.000  0.000  0.000  0.000  0.000  0.000  0.000  0.000  0.000  0.000  0.000  0.045
    2  0.000  0.045  0.000  0.000  0.000  0.000  0.000  0.000  0.000  0.000  0.000  0.000  0.000  0.000  0.000  0.000  0.045
    3  0.000  0.045  0.000  0.000  0.000  0.000  0.000  0.000  0.000  0.000  0.000  0.000  0.000  0.000  0.000  0.000  0.045
    4  0.000  0.045  0.000  0.000  0.000  0.000  0.000  0.000  0.000  0.000  0.000  0.000  0.000  0.000  0.000  0.000  0.045
    5  0.000  0.005  0.000  0.000  0.001  0.008  0.000  0.000  0.000  0.001  0.000  0.000  0.000  0.000  0.000  0.000  0.014
    6  0.000  0.005  0.000  0.000  0.001  0.008  0.000  0.000  0.000  0.001  0.000  0.000  0.000  0.000  0.000  0.000  0.014
    7  0.000  0.005  0.000  0.000  0.001  0.008  0.000  0.000  0.000  0.001  0.000  0.000  0.000  0.000  0.000  0.000  0.014
    8  0.000  0.005  0.000  0.000  0.001  0.008  0.000  0.000  0.000  0.001  0.000  0.000  0.000  0.000  0.000  0.000  0.014
    9  0.000  0.005  0.000  0.000  0.004  0.007  0.000  0.000  0.000  0.000  0.000  0.000  0.000  0.000  0.000  0.000  0.016
   10  0.000  0.005  0.000  0.000  0.004  0.007  0.000  0.000  0.000  0.000  0.000  0.000  0.000  0.000  0.000  0.000  0.016
   11  0.000  0.005  0.000  0.000  0.004  0.007  0.000  0.000  0.000  0.000  0.000  0.000  0.000  0.000  0.000  0.000  0.016
   12  0.000  0.005  0.000  0.000  0.004  0.007  0.000  0.000  0.000  0.000  0.000  0.000  0.000  0.000  0.000  0.000  0.016
tot    0.000  0.218  0.000  0.000  0.018  0.059  0.000  0.000  0.000  0.004  0.002  0.002  0.000  0.000  0.000  0.000  0.302
```

In LAK, on a 5×3×3 mesh, the highest filled level is at 4.9696 eV. The settings and the last cycles are below, and then, as a sample of VASP's projections, those of the highest filled band at the first k-point. The atoms are 4 Si, 8 Ba, in that order.

```
ENCUT = 500
ISMEAR = 0
SIGMA = 0.03
METAGGA = LAK
LORBIT = 1
RWIGS = 1.11 1.45

       N       E                     dE             d eps       ncg     rms          rms(c)
DAV:   8     0.264113549416E+03    0.81432E-04   -0.25211E-04  1560   0.716E-02    0.381E-02
DAV:   9     0.264113538182E+03   -0.11234E-04   -0.38356E-05  1456   0.497E-02
   1 F= 0.26411354E+03 E0= 0.26411354E+03  d E =-.221302E-12

band    48 # energy    4.96958872 # occ.  2.00000000
ion      s     py     pz     px    dxy    dyz    dz2    dxz  x2-y2  fy3x2   fxyz   fyz2    fz3   fxz2   fzx2    fx3    tot
    1  0.000  0.046  0.000  0.000  0.000  0.000  0.000  0.000  0.000  0.000  0.000  0.000  0.000  0.000  0.000  0.000  0.046
    2  0.000  0.046  0.000  0.000  0.000  0.000  0.000  0.000  0.000  0.000  0.000  0.000  0.000  0.000  0.000  0.000  0.046
    3  0.000  0.046  0.000  0.000  0.000  0.000  0.000  0.000  0.000  0.000  0.000  0.000  0.000  0.000  0.000  0.000  0.046
    4  0.000  0.046  0.000  0.000  0.000  0.000  0.000  0.000  0.000  0.000  0.000  0.000  0.000  0.000  0.000  0.000  0.046
    5  0.000  0.005  0.000  0.000  0.001  0.006  0.000  0.000  0.000  0.001  0.000  0.000  0.000  0.000  0.000  0.000  0.013
    6  0.000  0.005  0.000  0.000  0.001  0.006  0.000  0.000  0.000  0.001  0.000  0.000  0.000  0.000  0.000  0.000  0.013
    7  0.000  0.005  0.000  0.000  0.001  0.006  0.000  0.000  0.000  0.001  0.000  0.000  0.000  0.000  0.000  0.000  0.013
    8  0.000  0.005  0.000  0.000  0.001  0.006  0.000  0.000  0.000  0.001  0.000  0.000  0.000  0.000  0.000  0.000  0.013
    9  0.000  0.005  0.000  0.000  0.003  0.006  0.000  0.000  0.000  0.000  0.000  0.000  0.000  0.000  0.000  0.000  0.015
   10  0.000  0.005  0.000  0.000  0.003  0.006  0.000  0.000  0.000  0.000  0.000  0.000  0.000  0.000  0.000  0.000  0.015
   11  0.000  0.005  0.000  0.000  0.003  0.006  0.000  0.000  0.000  0.000  0.000  0.000  0.000  0.000  0.000  0.000  0.015
   12  0.000  0.005  0.000  0.000  0.003  0.006  0.000  0.000  0.000  0.000  0.000  0.000  0.000  0.000  0.000  0.000  0.015
tot    0.000  0.222  0.000  0.000  0.016  0.051  0.000  0.000  0.000  0.003  0.002  0.002  0.000  0.000  0.000  0.000  0.297
```

The filled states of r²SCAN, per eV and atom, summed from VASP's projections with a Gaussian of standard deviation 0.15 eV, and the two spectra in barns per eV and atom, are below. Rows with next to no filled states are left out.

| Binding energy (eV) | Si s | Si p | Ba s | Ba p | Ba d | Ba f | At 1.5 keV | At 6 keV |
| --- | --- | --- | --- | --- | --- | --- | --- | --- |
| -0.2 | 0.000 | 0.001 | 0.000 | 0.000 | 0.001 | 0.000 | 13.5 | 0.448 |
| 0.0 | 0.000 | 0.014 | 0.000 | 0.003 | 0.005 | 0.000 | 54.3 | 1.8 |
| 0.2 | 0.000 | 0.080 | 0.002 | 0.020 | 0.031 | 0.003 | 144 | 4.72 |
| 0.4 | 0.001 | 0.210 | 0.007 | 0.049 | 0.093 | 0.007 | 258 | 8.27 |
| 0.6 | 0.001 | 0.259 | 0.010 | 0.056 | 0.134 | 0.008 | 328 | 10.3 |
| 0.8 | 0.001 | 0.236 | 0.010 | 0.047 | 0.141 | 0.007 | 326 | 10.1 |
| 1.0 | 0.001 | 0.180 | 0.010 | 0.033 | 0.118 | 0.004 | 275 | 8.6 |
| 1.2 | 0.001 | 0.115 | 0.015 | 0.021 | 0.069 | 0.002 | 223 | 7.58 |
| 1.4 | 0.002 | 0.110 | 0.028 | 0.021 | 0.055 | 0.001 | 198 | 7.48 |
| 1.6 | 0.003 | 0.118 | 0.035 | 0.019 | 0.060 | 0.001 | 170 | 6.79 |
| 1.8 | 0.002 | 0.059 | 0.018 | 0.008 | 0.031 | 0.000 | 110 | 4.45 |
| 2.0 | 0.000 | 0.009 | 0.003 | 0.001 | 0.005 | 0.000 | 45.7 | 1.85 |
| 2.2 | 0.000 | 0.000 | 0.000 | 0.000 | 0.000 | 0.000 | 11.4 | 0.463 |
| 5.6 | 0.001 | 0.000 | 0.000 | 0.000 | 0.000 | 0.000 | 35.5 | 1.25 |
| 5.8 | 0.029 | 0.000 | 0.000 | 0.003 | 0.001 | 0.000 | 149 | 5.25 |
| 6.0 | 0.282 | 0.000 | 0.002 | 0.033 | 0.011 | 0.000 | 347 | 12.3 |
| 6.2 | 0.546 | 0.000 | 0.006 | 0.062 | 0.020 | 0.001 | 457 | 16.2 |
| 6.4 | 0.266 | 0.000 | 0.006 | 0.027 | 0.008 | 0.001 | 350 | 12.4 |
| 6.6 | 0.068 | 0.000 | 0.003 | 0.005 | 0.001 | 0.000 | 164 | 5.87 |
| 6.8 | 0.013 | 0.000 | 0.001 | 0.001 | 0.000 | 0.000 | 51.1 | 1.84 |
| 7.0 | 0.001 | 0.000 | 0.000 | 0.000 | 0.000 | 0.000 | 11.2 | 0.408 |
| 13.0 | 0.000 | 0.000 | 0.000 | 0.001 | 0.000 | 0.000 | 153 | 7.56 |
| 13.2 | 0.000 | 0.000 | 0.000 | 0.084 | 0.000 | 0.000 | 737 | 36.5 |
| 13.4 | 0.000 | 0.000 | 0.000 | 1.065 | 0.000 | 0.000 | 2050 | 102 |
| 13.6 | 0.002 | 0.001 | 0.000 | 3.045 | 0.000 | 0.000 | 3500 | 173 |
| 13.8 | 0.003 | 0.001 | 0.000 | 2.922 | 0.000 | 0.000 | 4100 | 203 |
| 14.0 | 0.002 | 0.001 | 0.000 | 2.412 | 0.000 | 0.000 | 4100 | 203 |
| 14.2 | 0.003 | 0.001 | 0.001 | 2.977 | 0.000 | 0.000 | 3970 | 197 |
| 14.4 | 0.004 | 0.001 | 0.001 | 2.627 | 0.000 | 0.000 | 3250 | 161 |
| 14.6 | 0.002 | 0.000 | 0.000 | 1.004 | 0.000 | 0.000 | 1880 | 93.1 |
| 14.8 | 0.000 | 0.000 | 0.000 | 0.107 | 0.000 | 0.000 | 692 | 34.3 |
| 15.0 | 0.000 | 0.000 | 0.000 | 0.003 | 0.000 | 0.000 | 153 | 7.59 |
| 28.4 | 0.000 | 0.000 | 0.007 | 0.000 | 0.000 | 0.000 | 217 | 15.1 |
| 28.6 | 0.000 | 0.000 | 0.220 | 0.000 | 0.000 | 0.000 | 765 | 53.2 |
| 28.8 | 0.000 | 0.000 | 1.288 | 0.000 | 0.000 | 0.000 | 1560 | 108 |
| 29.0 | 0.000 | 0.000 | 1.489 | 0.000 | 0.000 | 0.000 | 2070 | 144 |
| 29.2 | 0.000 | 0.000 | 1.464 | 0.000 | 0.000 | 0.000 | 2090 | 145 |
| 29.4 | 0.000 | 0.000 | 1.352 | 0.000 | 0.000 | 0.000 | 1600 | 111 |
| 29.6 | 0.000 | 0.000 | 0.249 | 0.000 | 0.000 | 0.000 | 805 | 55.9 |
| 29.8 | 0.000 | 0.000 | 0.008 | 0.000 | 0.000 | 0.000 | 235 | 16.3 |

The peaks at 1.5 keV are below. A peak's place in LAK is the energy that has the same share of the electrons above it.

| Phase | Binding energy (eV) | In LAK (eV) | Height (b/eV per atom) | Made of |
| --- | --- | --- | --- | --- |
| Ba2Si | 0.7 ± <0.1 | 0.7 | 336 | Ba p 38%, Ba d 38%, Si p 17% |
| Ba2Si | 6.2 ± 0.1 | 6.3 | 457 | Si s 72%, Ba p 23% |
| Ba2Si | 13.9 ± <0.1 | 13.9 | 4130 | Ba p 100% |
| Ba2Si | 29.1 ± <0.1 | 29.1 | 2140 | Ba s 100% |

### Ba, a competing phase

In r²SCAN, on a 11×11×11 mesh, the Fermi level is at 3.3633 eV. The settings and the last cycles are below, and then, as a sample of VASP's projections, those of the highest filled band at the first k-point. The atoms are 1 Ba, in that order.

```
ENCUT = 500
ISMEAR = 0
SIGMA = 0.1
METAGGA = R2SCAN
LORBIT = 1
RWIGS = 1.45

       N       E                     dE             d eps       ncg     rms          rms(c)
DAV:   5    -0.277635884978E+02    0.58018E-05   -0.33439E-05  2036   0.402E-02    0.105E-02
DAV:   6    -0.277635892991E+02   -0.80131E-06   -0.16487E-06  2032   0.147E-02
   1 F= -.27763589E+02 E0= -.27761235E+02  d E =-.470780E-02

band     5 # energy    0.52148169 # occ.  2.00000000
ion      s     py     pz     px    dxy    dyz    dz2    dxz  x2-y2  fy3x2   fxyz   fyz2    fz3   fxz2   fzx2    fx3    tot
    1  0.070  0.000  0.000  0.000  0.000  0.000  0.000  0.000  0.000  0.000  0.000  0.000  0.000  0.000  0.000  0.000  0.070
```

In LAK, on a 11×11×11 mesh, the Fermi level is at 3.4701 eV. The settings and the last cycles are below, and then, as a sample of VASP's projections, those of the highest filled band at the first k-point. The atoms are 1 Ba, in that order.

```
ENCUT = 500
ISMEAR = 0
SIGMA = 0.1
METAGGA = LAK
LORBIT = 1
RWIGS = 1.45

       N       E                     dE             d eps       ncg     rms          rms(c)
DAV:   7     0.357017626263E+02    0.11423E-04   -0.89451E-06  1856   0.210E-02    0.634E-04
DAV:   8     0.357017626322E+02    0.58342E-08   -0.96723E-08  1444   0.480E-03
   1 F= 0.35701763E+02 E0= 0.35704266E+02  d E =-.500734E-02

band     5 # energy    0.62843543 # occ.  2.00000000
ion      s     py     pz     px    dxy    dyz    dz2    dxz  x2-y2  fy3x2   fxyz   fyz2    fz3   fxz2   fzx2    fx3    tot
    1  0.067  0.000  0.000  0.000  0.000  0.000  0.000  0.000  0.000  0.000  0.000  0.000  0.000  0.000  0.000  0.000  0.067
```

The filled states of r²SCAN, per eV and atom, summed from VASP's projections with a Gaussian of standard deviation 0.15 eV, and the two spectra in barns per eV and atom, are below. Rows with next to no filled states are left out.

| Binding energy (eV) | Ba s | Ba p | Ba d | At 1.5 keV | At 6 keV |
| --- | --- | --- | --- | --- | --- |
| -0.4 | 0.000 | 0.000 | 0.001 | 21 | 0.642 |
| -0.2 | 0.001 | 0.003 | 0.019 | 81.3 | 2.53 |
| 0.0 | 0.009 | 0.018 | 0.112 | 197 | 6.24 |
| 0.2 | 0.022 | 0.040 | 0.235 | 311 | 10.2 |
| 0.4 | 0.028 | 0.038 | 0.222 | 349 | 12.1 |
| 0.6 | 0.038 | 0.035 | 0.151 | 315 | 11.9 |
| 0.8 | 0.038 | 0.030 | 0.096 | 249 | 10.4 |
| 1.0 | 0.029 | 0.022 | 0.044 | 183 | 8.41 |
| 1.2 | 0.027 | 0.021 | 0.021 | 134 | 6.74 |
| 1.4 | 0.022 | 0.015 | 0.010 | 99.6 | 5.39 |
| 1.6 | 0.018 | 0.011 | 0.005 | 76.2 | 4.33 |
| 1.8 | 0.018 | 0.009 | 0.003 | 60.5 | 3.56 |
| 2.0 | 0.014 | 0.006 | 0.001 | 47.5 | 2.88 |
| 2.2 | 0.012 | 0.004 | 0.001 | 35.9 | 2.23 |
| 2.4 | 0.010 | 0.002 | 0.000 | 25.9 | 1.65 |
| 2.6 | 0.007 | 0.001 | 0.000 | 16.5 | 1.07 |
| 2.8 | 0.003 | 0.000 | 0.000 | 8.43 | 0.557 |
| 3.0 | 0.001 | 0.000 | 0.000 | 3.14 | 0.21 |
| 14.0 | 0.000 | 0.028 | 0.000 | 904 | 44.8 |
| 14.2 | 0.000 | 0.857 | 0.000 | 3440 | 170 |
| 14.4 | 0.000 | 5.519 | 0.000 | 7650 | 379 |
| 14.6 | 0.000 | 9.487 | 0.000 | 10300 | 510 |
| 14.8 | 0.000 | 6.696 | 0.000 | 8630 | 427 |
| 15.0 | 0.000 | 1.942 | 0.000 | 4540 | 225 |
| 15.2 | 0.000 | 0.149 | 0.000 | 1480 | 73.2 |
| 15.4 | 0.000 | 0.002 | 0.000 | 288 | 14.3 |
| 29.2 | 0.001 | 0.000 | 0.000 | 185 | 12.9 |
| 29.4 | 0.064 | 0.000 | 0.000 | 982 | 68.2 |
| 29.6 | 1.320 | 0.000 | 0.000 | 2810 | 195 |
| 29.8 | 4.645 | 0.000 | 0.000 | 4360 | 303 |
| 30.0 | 2.804 | 0.000 | 0.000 | 3660 | 254 |
| 30.2 | 0.291 | 0.000 | 0.000 | 1660 | 115 |
| 30.4 | 0.005 | 0.000 | 0.000 | 408 | 28.3 |

The peaks at 1.5 keV are below. A peak's place in LAK is the energy that has the same share of the electrons above it.

| Phase | Binding energy (eV) | In LAK (eV) | Height (b/eV per atom) | Made of |
| --- | --- | --- | --- | --- |
| Ba | 0.4 ± <0.1 | 0.4 | 349 | Ba d 56%, Ba p 28%, Ba s 16% |
| Ba | 14.6 ± <0.1 | 14.6 | 10300 | Ba p 100% |
| Ba | 29.8 ± <0.1 | 29.8 | 4360 | Ba s 100% |

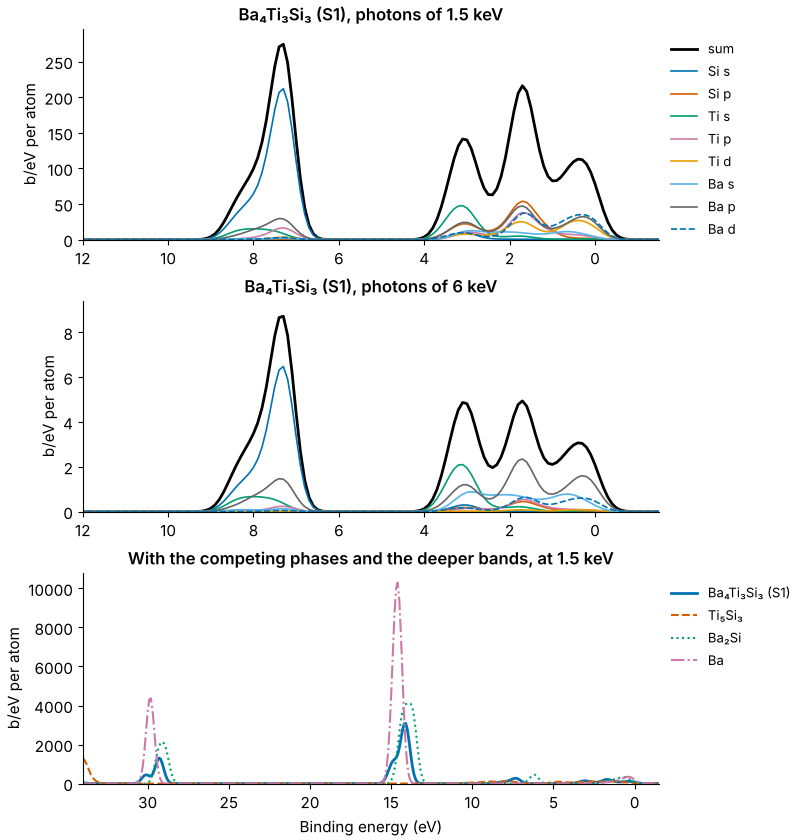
The valence photoemission of Ba4Ti3Si3 (S1) in r²SCAN without spin–orbit coupling, by orbital at two photon energies, and beside its competing phases. Each crystal's energies are counted from its own valence top, or Fermi level if it has no gap, and lines are drawn 0.6 eV wide. The first two panels are scaled to the upper band, so a deeper peak may run off them.


Each is the whole time from the start to the converged result. Like runs can differ several times over from one machine to another.

```
```

## X-ray absorption at the K edges of Ba4Ti3Si3, polymorph S1

At a K edge an X-ray lifts a 1s electron into the empty states that have p character at the same atom. The edge's place follows the atom's charge, and its shape the neighbours' arrangement, so it is a fingerprint of the site that needs no long-range order. An electron-loss spectrum at small angles has the same shape.

The hole pulls those states down, so it is put in. For each absorbing site a supercell is converged in r²SCAN at a cutoff of 450 eV, with the atoms held and one electron taken from that atom's 1s shell. With that density held, many more bands are found on a mesh at least as fine, and VASP sums the dipole transitions into the imaginary permittivity ε₂. It prints that multiplied by the factor CH_AMPLIFICATION, and the cross-section is σ = ωε₂V/c, with V the supercell's volume.

A transition's energy is the cost of making the hole, plus the empty level's own energy, which in a metal is counted from the Fermi level. That holds a constant of the absorber's PAW file, so only differences between crystals have meaning. The absorbing atom can have a fuller PAW file than the others, with its hole or without, so one supercell's energy and count of electrons can differ from one absorbing element to the next. The holes are made on sites that are picked to differ in the ground state's core levels and in neighbours, and each stands for the sites that are most like it in both. Quadrupole transitions, spin–orbit coupling, vibrations, multiplets and the hole's lifetime are left out.

Polymorph S1 has the space group P4/nmm and 20 atoms in its cell. Taken as metals: Ba4Ti3Si3, Ti5Si3, Ba.

S1 was relaxed and is calculated here without spin. Allowed spin, r²SCAN gives moments on its Ti in the magnetic study, so these aren't that magnetic state's results, and ± leaves out the difference.

For reference, Ti5Si3, Ba2Si and Ba are relaxed in r²SCAN+rVV10 with no U and put through the same calculation. They made up the lowest mixture of competing phases at 0 K in the learned potential of the structure search. DFT may favour another mixture, so a sample that split could hold other phases, with other spectra.

### Ba4Ti3Si3, polymorph S1

Within 0.02 Å its space group is P4/nmm, and its cell of 20 atoms has these vectors in Å, which fix x, y and z: a₁ = (4.2868, 0.0000, 0.0000); a₂ = (0.0000, 4.2868, 0.0000); a₃ = (0.0000, 0.0000, 37.5164). Each atom's number in VASP's tables for this cell (a supercell has its own), its site and its fractional coordinates are:

(This output is printed above, under “Field gradients at the nuclei of Ba4Ti3Si3, polymorph S1”.)

(This table is printed above, under “Field gradients at the nuclei of Ba4Ti3Si3, polymorph S1”.)

Its holes are made in a supercell of 100 atoms, in which a hole's images lie at least 9.6 Å away. It has no gap, so the electron stays in the cell, at the Fermi level.

A hole in Si1's 1s shell, on a 4×4×1 mesh. The settings with the hole are below, and then the last cycles without it and with it.

```
ENCUT = 450
LREAL = Auto
NBANDS = 459
ISMEAR = 0
SIGMA = 0.1
NELECT = 829.0
METAGGA = R2SCAN
ICORELEVEL = 2
CLNT = 1
CLN = 1
CLL = 0
CLZ = 1

       N       E                     dE             d eps       ncg     rms          rms(c)
DAV:  39    -0.174325854167E+04    0.36952E-03   -0.43909E-04  8010   0.270E-02    0.789E-01
DAV:  40    -0.174325851232E+04    0.29350E-04   -0.77396E-05  5550   0.180E-02
   1 F= -.17432585E+04 E0= -.17428456E+04  d E =-.825918E+00
the core state eigenenergies are
   1-  1s  -1802.9647

       N       E                     dE             d eps       ncg     rms          rms(c)
DAV:  19    -0.218926221394E+04   -0.18721E-03   -0.59347E-04  9375   0.430E-02    0.916E-02
DAV:  20    -0.218926219009E+04    0.23851E-04   -0.25333E-04  6945   0.250E-02
   1 F= -.21892622E+04 E0= -.21888508E+04  d E =-.822760E+00
```

The transitions use 2340 bands on a 4×4×1 mesh, and are amplified 100000 times. These are VASP's rows round the strongest, with the energy in eV on its own scale and ε₂ along xx, yy and zz, cut of the off-diagonal columns, which aren't used:

```
   1795.008347544549      0.128939533614      0.132847239519      0.062922390913
   1795.045731819476      0.141159887683      0.140491241095      0.061302105802
   1795.083116094404      0.122275023521      0.123894271119      0.039681281592
   1795.120500369332      0.123484141168      0.119728031500      0.032242401096
   1795.157884644260      0.127727987452      0.124639737674      0.042565409015
   1795.195268919188      0.144805959794      0.137103277435      0.049396021227
   1795.232653194116      0.151631198134      0.152762157285      0.043265585936
   1795.270037469044      0.124813952642      0.142552300053      0.034464606163
   1795.307421743972      0.090185984300      0.096661173192      0.032439151547
   1795.344806018900      0.069148185393      0.067015050032      0.034776980207
   1795.382190293828      0.061231128730      0.058618278464      0.031333293332
   1795.419574568755      0.073442133523      0.066519671878      0.030926975432
   1795.456958843683      0.080248061334      0.074187979777      0.035885716926
```

In the strongest row the mean of xx, yy and zz is 0.116, so before any further broadening σ = 1795.2 eV × (0.116/100000) × 3447 Å³/(ħc = 1973.3 eV Å) = 0.363 Mb, as 1 Å² is 100 Mb. The table's scale differs from the bands' by a constant, and on theirs that row is at 8.55 eV.

With the PAW file's arbitrary constant, the hole changes the energy by (-2188.851) − (-1742.846) = -446.005 eV, and the lowest empty level is at 3.168 eV, with the Fermi level at 3.165. So on the scale with that constant, which isn't the photon's energy, the transitions begin at -446.002 eV. This site stands for Si1, Si2, Si3.

The K edge of Ti1 gave nothing, since the electrons didn't settle.

The K edge of Ba1 gave nothing, since the electrons didn't settle.

The K edge of Ba2 gave nothing, since the electrons didn't settle.

The K edge of Ba4 gave nothing, since the electrons didn't settle.

### Ti5Si3, a competing phase

Within 0.02 Å its space group is P63/mcm, and its cell of 16 atoms has these vectors in Å, which fix x, y and z: a₁ = (0.0000, 0.0000, -5.1023); a₂ = (3.7172, -6.4384, 0.0000); a₃ = (-3.7172, -6.4384, 0.0000). Each atom's number in VASP's tables for this cell (a supercell has its own), its site and its fractional coordinates are:

(This output is printed above, under “Field gradients at the nuclei of Ba4Ti3Si3, polymorph S1”.)

(This table is printed above, under “Field gradients at the nuclei of Ba4Ti3Si3, polymorph S1”.)

Its holes are made in a supercell of 48 atoms, in which a hole's images lie at least 9.0 Å away. It has no gap, so the electron stays in the cell, at the Fermi level.

A hole in Si1's 1s shell, on a 4×4×4 mesh. The settings with the hole are below, and then the last cycles without it and with it.

```
ENCUT = 450
LREAL = Auto
NBANDS = 212
ISMEAR = 0
SIGMA = 0.1
NELECT = 381.0
METAGGA = R2SCAN
ICORELEVEL = 2
CLNT = 1
CLN = 1
CLL = 0
CLZ = 1

       N       E                     dE             d eps       ncg     rms          rms(c)
DAV:  10    -0.583267585561E+03   -0.75148E-04   -0.15169E-03 13240   0.172E-01    0.820E-02
DAV:  11    -0.583267543294E+03    0.42267E-04   -0.41904E-04 10720   0.101E-01
   1 F= -.58326754E+03 E0= -.58321011E+03  d E =-.114866E+00
the core state eigenenergies are
   1-  1s  -1799.0840

       N       E                     dE             d eps       ncg     rms          rms(c)
DAV:  13    -0.102866198119E+04    0.68007E-04   -0.12727E-04  8190   0.794E-02    0.564E-02
DAV:  14    -0.102866198144E+04   -0.25181E-06   -0.29927E-04 10660   0.588E-02
   1 F= -.10286620E+04 E0= -.10285972E+04  d E =-.129519E+00
```

The transitions use 660 bands on a 4×4×4 mesh, and are amplified 100000 times. These are VASP's rows round the strongest, with the energy in eV on its own scale and ε₂ along xx, yy and zz, cut of the off-diagonal columns, which aren't used:

```
   1798.684494666151      0.230359531336      0.148381055112      0.365986778844
   1798.721720806391      0.272727754044      0.159618883676      0.453627151096
   1798.758946946631      0.332473393431      0.180591724837      0.624141194877
   1798.796173086871      0.458622302747      0.236404526327      0.606570415058
   1798.833399227112      0.576813867134      0.338790178533      0.566243679419
   1798.870625367352      0.511438653253      0.438798238144      0.581459963608
   1798.907851507592      0.462158942668      0.482247838553      0.616294265144
   1798.945077647833      0.419455109093      0.485426431949      0.597449297039
   1798.982303788073      0.376247795158      0.500950301459      0.497381920680
   1799.019529928313      0.407873452421      0.582316704893      0.483063577878
   1799.056756068554      0.383781949531      0.605578765134      0.466857517897
   1799.093982208794      0.339406552921      0.464588894186      0.362106741086
   1799.131208349034      0.372489121324      0.321832583722      0.341189622177
```

In the strongest row the mean of xx, yy and zz is 0.52, so before any further broadening σ = 1798.9 eV × (0.52/100000) × 733 Å³/(ħc = 1973.3 eV Å) = 0.347 Mb, as 1 Å² is 100 Mb. The table's scale differs from the bands' by a constant, and on theirs that row is at 12.23 eV.

With the PAW file's arbitrary constant, the hole changes the energy by (-1028.597) − (-583.210) = -445.387 eV, and the lowest empty level is at 7.514 eV, with the Fermi level at 7.512. So on the scale with that constant, which isn't the photon's energy, the transitions begin at -445.385 eV. This site stands for Si1.

A hole in Ti1's 1s shell, on a 4×4×4 mesh. The settings with the hole are below, and then the last cycles without it and with it.

```
ENCUT = 450
LREAL = Auto
NBANDS = 209
ISMEAR = 0
SIGMA = 0.1
NELECT = 375.0
METAGGA = R2SCAN
ICORELEVEL = 2
CLNT = 2
CLN = 1
CLL = 0
CLZ = 1

       N       E                     dE             d eps       ncg     rms          rms(c)
DAV:  10    -0.586228721422E+03    0.27550E-03   -0.14526E-03  7914   0.205E-01    0.629E-02
DAV:  11    -0.586228726184E+03   -0.47620E-05   -0.46275E-04  6168   0.860E-02
   1 F= -.58622873E+03 E0= -.58617128E+03  d E =-.114892E+00
the core state eigenenergies are
  19-  1s  -4900.2694  2s   -537.4730  2p   -445.3714

       N       E                     dE             d eps       ncg     rms          rms(c)
DAV:  15    -0.695366374436E+03    0.12630E-04   -0.48169E-04  6384   0.908E-02    0.672E-02
DAV:  16    -0.695366357384E+03    0.17052E-04   -0.11974E-04  4314   0.553E-02
   1 F= -.69536636E+03 E0= -.69530611E+03  d E =-.120486E+00
```

The transitions use 600 bands on a 4×4×4 mesh, and are amplified 900000 times. These are VASP's rows round the strongest, with the energy in eV on its own scale and ε₂ along xx, yy and zz, cut of the off-diagonal columns, which aren't used:

```
   4879.868214018534      0.301275484380      0.301275484381      0.057076030225
   4879.893520524949      0.285543287630      0.285543287630      0.058736449229
   4879.918827031364      0.321214002854      0.321214002855      0.077860955918
   4879.944133537781      0.411961988496      0.411961988496      0.131710658539
   4879.969440044196      0.496407552106      0.496407552107      0.232219939893
   4879.994746550611      0.533038334772      0.533038334772      0.343037466887
   4880.020053057026      0.548977414260      0.548977414260      0.384645885552
   4880.045359563442      0.569598992712      0.569598992713      0.324630204262
   4880.070666069857      0.566388106851      0.566388106852      0.227418392958
   4880.095972576272      0.526281793964      0.526281793965      0.160779492167
   4880.121279082688      0.504531758203      0.504531758204      0.124153314696
   4880.146585589104      0.543625559801      0.543625559802      0.095997101639
   4880.171892095519      0.609456728728      0.609456728729      0.077364741812
```

In the strongest row the mean of xx, yy and zz is 0.494, so before any further broadening σ = 4880.0 eV × (0.494/900000) × 733 Å³/(ħc = 1973.3 eV Å) = 0.0995 Mb, as 1 Å² is 100 Mb. The table's scale differs from the bands' by a constant, and on theirs that row is at 15.67 eV.

With the PAW file's arbitrary constant, the hole changes the energy by (-695.306) − (-586.171) = -109.135 eV, and the lowest empty level is at 7.597 eV, with the Fermi level at 7.593. So on the scale with that constant, which isn't the photon's energy, the transitions begin at -109.130 eV. This site stands for Ti1.

A hole in Ti2's 1s shell, on a 4×4×4 mesh. The settings with the hole are below, and then the last cycles without it and with it.

```
ENCUT = 450
LREAL = Auto
NBANDS = 209
ISMEAR = 0
SIGMA = 0.1
NELECT = 375.0
METAGGA = R2SCAN
ICORELEVEL = 2
CLNT = 2
CLN = 1
CLL = 0
CLZ = 1

       N       E                     dE             d eps       ncg     rms          rms(c)
DAV:  11    -0.586227203490E+03    0.91127E-05   -0.11245E-03 13240   0.146E-01    0.393E-02
DAV:  12    -0.586227194610E+03    0.88802E-05   -0.18876E-04  9500   0.725E-02
   1 F= -.58622719E+03 E0= -.58616978E+03  d E =-.114837E+00
the core state eigenenergies are
  19-  1s  -4901.0845  2s   -538.3129  2p   -446.2104

       N       E                     dE             d eps       ncg     rms          rms(c)
DAV:  14    -0.694621353238E+03    0.21237E-03   -0.77784E-04 12380   0.114E-01    0.934E-02
DAV:  15    -0.694621372256E+03   -0.19018E-04   -0.32677E-04 10120   0.662E-02
   1 F= -.69462137E+03 E0= -.69455494E+03  d E =-.132865E+00
```

The transitions use 600 bands on a 4×4×4 mesh, and are amplified 900000 times. These are VASP's rows round the strongest, with the energy in eV on its own scale and ε₂ along xx, yy and zz, cut of the off-diagonal columns, which aren't used:

```
   4880.277971064595      0.215736361356      0.438462170630      0.286584303292
   4880.303285466803      0.221981093424      0.410239773877      0.307853183157
   4880.328599869010      0.227539089297      0.338105480146      0.314829685665
   4880.353914271216      0.268818499467      0.311251941924      0.362532894446
   4880.379228673423      0.360438028363      0.373932318705      0.474710015087
   4880.404543075630      0.451460389998      0.459747969220      0.592124127061
   4880.429857477837      0.474137911367      0.477605130596      0.624587929050
   4880.455171880044      0.430361255568      0.424928074488      0.560994678042
   4880.480486282251      0.373655378512      0.361323748528      0.482684172264
   4880.505800684457      0.319430187585      0.314934222409      0.448844084997
   4880.531115086665      0.260736935611      0.264680694079      0.459349148339
   4880.556429488872      0.232450773865      0.202541128700      0.513752796342
   4880.581743891078      0.265424735554      0.169937017476      0.573351097413
```

In the strongest row the mean of xx, yy and zz is 0.525, so before any further broadening σ = 4880.4 eV × (0.525/900000) × 733 Å³/(ħc = 1973.3 eV Å) = 0.106 Mb, as 1 Å² is 100 Mb. The table's scale differs from the bands' by a constant, and on theirs that row is at 16.08 eV.

With the PAW file's arbitrary constant, the hole changes the energy by (-694.555) − (-586.170) = -108.385 eV, and the lowest empty level is at 7.594 eV, with the Fermi level at 7.594. So on the scale with that constant, which isn't the photon's energy, the transitions begin at -108.385 eV. This site stands for Ti2.

### Ba2Si, a competing phase

Within 0.02 Å its space group is Pnma, and its cell of 12 atoms has these vectors in Å, which fix x, y and z: a₁ = (0.0000, -5.3927, 0.0000); a₂ = (-8.3989, 0.0000, 0.0000); a₃ = (0.0000, 0.0000, -10.0328). Each atom's number in VASP's tables for this cell (a supercell has its own), its site and its fractional coordinates are:

(This output is printed above, under “Field gradients at the nuclei of Ba4Ti3Si3, polymorph S1”.)

(This table is printed above, under “Field gradients at the nuclei of Ba4Ti3Si3, polymorph S1”.)

Its holes are made in a supercell of 48 atoms, in which a hole's images lie at least 13.1 Å away. The electron leaves the cell, whose charge a uniform background cancels.

A hole in Si1's 1s shell, on a 2×2×2 mesh. The settings with the hole are below, and then the last cycles without it and with it.

```
ENCUT = 450
LREAL = Auto
NBANDS = 204
ISMEAR = 0
SIGMA = 0.03
NELECT = 392.0
METAGGA = R2SCAN
ICORELEVEL = 2
CLNT = 1
CLN = 1
CLL = 0
CLZ = 1

       N       E                     dE             d eps       ncg     rms          rms(c)
DAV:   7    -0.100527865338E+04   -0.10707E-03   -0.20613E-04  2175   0.312E-02    0.816E-03
DAV:   8    -0.100527865722E+04   -0.38417E-05   -0.22466E-05  1530   0.150E-02
   1 F= -.10052787E+04 E0= -.10052786E+04  d E =-.209068E-04
the core state eigenenergies are
   1-  1s  -1803.2158

       N       E                     dE             d eps       ncg     rms          rms(c)
DAV:   9    -0.145446234634E+04   -0.12733E-03   -0.13505E-03  3135   0.588E-02    0.412E-02
DAV:  10    -0.145446238476E+04   -0.38425E-04   -0.25646E-04  2370   0.476E-02
   1 F= -.14544624E+04 E0= -.14544624E+04  d E =-.295385E-05
```

The transitions use 1260 bands on a 3×3×3 mesh, and are amplified 100000 times. These are VASP's rows round the strongest, with the energy in eV on its own scale and ε₂ along xx, yy and zz, cut of the off-diagonal columns, which aren't used:

```
   1795.615986768182      0.074712959800      0.143493689546      0.118822491025
   1795.653530050635      0.071879814706      0.113129624045      0.106385748823
   1795.691073333086      0.110478081414      0.113919383355      0.108488786225
   1795.728616615539      0.143005363656      0.138641339296      0.139241298131
   1795.766159897991      0.139288254911      0.116623333073      0.183622570008
   1795.803703180443      0.125698882371      0.109144771176      0.261934660469
   1795.841246462895      0.091518108086      0.171364280083      0.303040017782
   1795.878789745347      0.081986967583      0.205033421265      0.242908073034
   1795.916333027799      0.108704327440      0.149834750044      0.165912611394
   1795.953876310251      0.120376552467      0.097265974441      0.111249219051
   1795.991419592703      0.111996528917      0.082418720533      0.116548545905
   1796.028962875155      0.105977341614      0.089577224346      0.146428223165
   1796.066506157607      0.111320824703      0.090322012281      0.139979307953
```

In the strongest row the mean of xx, yy and zz is 0.189, so before any further broadening σ = 1795.8 eV × (0.189/100000) × 1818 Å³/(ħc = 1973.3 eV Å) = 0.312 Mb, as 1 Å² is 100 Mb. The table's scale differs from the bands' by a constant, and on theirs that row is at 9.16 eV.

With the PAW file's arbitrary constant, the hole changes the energy by (-1454.462) − (-1005.279) = -449.184 eV, and the lowest empty level is at 3.148 eV. So on the scale with that constant, which isn't the photon's energy, the transitions begin at -446.036 eV. This site stands for Si1.

A hole in Ba1's 1s shell, on a 2×2×2 mesh. The hole pulls an empty level down to the valence top or below it, and the gap, which is negative if an empty level of one spin lies under a filled one of the other, goes from 0.14 to 0.09 eV. Electrons flow into that level, and the charge may spread. The settings with the hole are below, and then the last cycles without it and with it.

```
ENCUT = 450
LREAL = Auto
NBANDS = 200
ISMEAR = 0
SIGMA = 0.03
METAGGA = R2SCAN
ICORELEVEL = 2
CLNT = 2
CLN = 1
CLL = 0
CLZ = 1
NELECT = 384.0

       N       E                     dE             d eps       ncg     rms          rms(c)
DAV:   7    -0.100738835132E+04   -0.13060E-03   -0.22124E-04  2280   0.380E-02    0.175E-02
DAV:   8    -0.100738836544E+04   -0.14112E-04   -0.27208E-05  1725   0.260E-02
   1 F= -.10073884E+04 E0= -.10073884E+04  d E =-.198124E-04
the core state eigenenergies are
  17-  1s -37378.4292  2s  -5930.8233  2p  -5324.2766  3s  -1258.0721  3p  -1062.4547
       3d   -778.7219  4s   -246.1843  4p   -182.4750  4d    -89.4430

       N       E                     dE             d eps       ncg     rms          rms(c)
DAV: 122    -0.433928756061E+03    0.28329E-02   -0.18543E-03  2520   0.911E-02    0.608E-01
DAV: 123    -0.433928800317E+03   -0.44257E-04   -0.11443E-04  2250   0.245E-02
   1 F= -.43392880E+03 E0= -.43392819E+03  d E =-.122674E-02
```

The transitions use 1260 bands on a 3×3×3 mesh, and are amplified 5e+07 times. These are VASP's rows round the strongest, with the energy in eV on its own scale and ε₂ along xx, yy and zz, cut of the off-diagonal columns, which aren't used:

```
  37261.436202609395      0.168136359900      0.072671983623      0.081837938749
  37261.461011948013      0.177350999274      0.084602810934      0.071727422318
  37261.485821286631      0.184556906112      0.100550191677      0.061908671638
  37261.510630625249      0.175581820775      0.108871530980      0.062005197500
  37261.535439963867      0.150561362419      0.114107915783      0.072993517318
  37261.560249302485      0.133111378795      0.127923589708      0.091809554148
  37261.585058641103      0.134915461492      0.142330674902      0.109476455537
  37261.609867979721      0.138915287655      0.135074893097      0.112237844950
  37261.634677318340      0.129927854456      0.106638574723      0.099212422123
  37261.659486656958      0.113073867248      0.077980025559      0.081081762623
  37261.684295995576      0.099988594681      0.064634015587      0.067975436284
  37261.709105334194      0.098712263051      0.074338941996      0.071016035540
  37261.733914672812      0.107712373177      0.100610326773      0.089265214153
```

In the strongest row the mean of xx, yy and zz is 0.129, so before any further broadening σ = 37261.6 eV × (0.129/5e+07) × 1818 Å³/(ħc = 1973.3 eV Å) = 0.00885 Mb, as 1 Å² is 100 Mb. The table's scale differs from the bands' by a constant, and on theirs that row is at 12.99 eV.

With the PAW file's arbitrary constant, the hole changes the energy by (-433.928) − (-1007.388) = 573.460 eV, and the lowest empty level is at 3.131 eV. So on the scale with that constant, which isn't the photon's energy, the transitions begin at 576.591 eV. This site stands for Ba1, Ba2.

The K edge of Ba2 gave nothing, since the electrons didn't settle.

### Ba, a competing phase

Within 0.02 Å its space group is Im-3m, and its cell of 1 atom has these vectors in Å, which fix x, y and z: a₁ = (-2.5138, 2.5138, 2.5138); a₂ = (2.5138, -2.5138, 2.5138); a₃ = (2.5138, 2.5138, -2.5138). Each atom's number in VASP's tables for this cell (a supercell has its own), its site and its fractional coordinates are:

```
  1 Ba1   0.00000 0.00000 0.00000
```

| Site | Atoms in the cell | Neighbours (within 1.2 times either atom's nearest, as they are or scaled by covalent radii, with no atom but hydrogen between; a cation among anions lists only those) |
| --- | --- | --- |
| Ba1 | 1 | 8 Ba at 4.35 Å; 6 Ba at 5.03 Å |

Its holes are made in a supercell of 27 atoms, in which a hole's images lie at least 13.1 Å away. It has no gap, so the electron stays in the cell, at the Fermi level.

A hole in Ba1's 1s shell, on a 3×3×3 mesh. The settings with the hole are below, and then the last cycles without it and with it.

```
ENCUT = 450
LREAL = Auto
NBANDS = 148
ISMEAR = 0
SIGMA = 0.1
METAGGA = R2SCAN
ICORELEVEL = 2
CLNT = 1
CLN = 1
CLL = 0
CLZ = 1
NELECT = 271.0

       N       E                     dE             d eps       ncg     rms          rms(c)
DAV:   7    -0.715070714676E+03   -0.93695E-04   -0.42232E-04  2214   0.478E-02    0.406E-02
DAV:   8    -0.715070717393E+03   -0.27166E-05   -0.21351E-05  1263   0.232E-02
   1 F= -.71507072E+03 E0= -.71499027E+03  d E =-.160888E+00
the core state eigenenergies are
   1-  1s -37380.3546  2s  -5932.7530  2p  -5326.2063  3s  -1260.0004  3p  -1064.3830
       3d   -780.6504  4s   -248.1054  4p   -184.3955  4d    -91.3622

       N       E                     dE             d eps       ncg     rms          rms(c)
DAV: 194    -0.138093697463E+03   -0.60582E-04   -0.33370E-05  1200   0.147E-02    0.107E-01
DAV: 195    -0.138093677960E+03    0.19503E-04   -0.34804E-05  1242   0.129E-02
   1 F= -.13809368E+03 E0= -.13799447E+03  d E =-.198422E+00
```

The transitions use 1140 bands on a 4×4×4 mesh, and are amplified 5e+07 times. These are VASP's rows round the strongest, with the energy in eV on its own scale and ε₂ along xx, yy and zz, cut of the off-diagonal columns, which aren't used:

```
  37250.926757647183      0.230168685049      0.230168685049      0.230168685049
  37250.951575805942      0.222114598246      0.222114598246      0.222114598246
  37250.976393964709      0.210655004650      0.210655004650      0.210655004650
  37251.001212123476      0.204588813865      0.204588813865      0.204588813865
  37251.026030282235      0.211120782655      0.211120782655      0.211120782655
  37251.050848441002      0.230883946884      0.230883946884      0.230883946884
  37251.075666599761      0.248373568585      0.248373568585      0.248373568585
  37251.100484758528      0.243582551465      0.243582551465      0.243582551465
  37251.125302917295      0.220184062748      0.220184062748      0.220184062748
  37251.150121076054      0.203161236274      0.203161236274      0.203161236274
  37251.174939234821      0.201431118527      0.201431118527      0.201431118527
  37251.199757393588      0.199230321347      0.199230321347      0.199230321347
  37251.224575552347      0.190042008655      0.190042008655      0.190042008655
```

In the strongest row the mean of xx, yy and zz is 0.248, so before any further broadening σ = 37251.1 eV × (0.248/5e+07) × 1716 Å³/(ħc = 1973.3 eV Å) = 0.0161 Mb, as 1 Å² is 100 Mb. The table's scale differs from the bands' by a constant, and on theirs that row is at 2.48 eV.

With the PAW file's arbitrary constant, the hole changes the energy by (-137.994) − (-714.990) = 576.996 eV, and the lowest empty level is at 1.741 eV, with the Fermi level at 1.748. So on the scale with that constant, which isn't the photon's energy, the transitions begin at 576.988 eV. This site stands for Ba1.

### The spectra

Each is the mean over directions and sites, broadened by a Gaussian of 0.7 eV and a Lorentzian of 0.4 eV. Energies are counted from where the reference's curve first reaches half its greatest height. Two crystals' maxima need not be the same features. So the reference's whole curve is moved, in steps of 0.01 eV up to 4 either way, and scaled, until it fits the other best by least squares, leaving out the last 4 eV. The misfit is the root mean square of what is left, as a share of the curve's own, and the shift is given only where that is under 15%. Transitions are kept up to 20 eV above the lowest empty level, or until bands run out, so an edge with weak low states ends soon after its main peak. A charged cell's images would raise a tightly bound final state by their energy and lower a free one by as much, so they aren't corrected for. The error bar is the largest of the difference between two crystals' image energies, the fit's own uncertainty, taken as half the range of shifts whose misfit is within a tenth of the best, and the spectra's step of 0.05 eV. Ti's edge in Ba4Ti3Si3 has no result (at Ti1 the electrons didn't settle). Ba's edge in Ba4Ti3Si3 has no result (at Ba1, Ba2 and Ba4 the electrons didn't settle). In S1 these sites' edges stand in for their element's other sites: Si1 (of 3 sites). Ba2Si has no image energy, so the ± of a shift from it leaves that term out.

#### Si

The curves' zero, the half height of Ti5Si3's, lies at -442.61 eV on the scale with the file's constant. The cross-sections are in Mb per atom.

| Energy (eV) | Ba4Ti3Si3 (S1) | Ti5Si3 | Ba2Si |
| --- | --- | --- | --- |
| -6.45 | 0.000542 | 0.00026 | 0.000705 |
| -6.20 | 0.000675 | 0.000324 | 0.000868 |
| -5.95 | 0.000844 | 0.000407 | 0.00105 |
| -5.70 | 0.00103 | 0.000522 | 0.00124 |
| -5.45 | 0.00126 | 0.000661 | 0.00149 |
| -5.20 | 0.00154 | 0.000873 | 0.0018 |
| -4.95 | 0.00193 | 0.00112 | 0.0022 |
| -4.70 | 0.00249 | 0.00141 | 0.00277 |
| -4.45 | 0.00339 | 0.00176 | 0.00366 |
| -4.20 | 0.005 | 0.0022 | 0.00505 |
| -3.95 | 0.00831 | 0.00285 | 0.00705 |
| -3.70 | 0.0145 | 0.00383 | 0.00971 |
| -3.45 | 0.0236 | 0.00556 | 0.014 |
| -3.20 | 0.0331 | 0.00896 | 0.0225 |
| -2.95 | 0.04 | 0.0148 | 0.0369 |
| -2.70 | 0.0434 | 0.0225 | 0.0545 |
| -2.45 | 0.0439 | 0.0298 | 0.069 |
| -2.20 | 0.0436 | 0.0351 | 0.0771 |
| -1.95 | 0.0452 | 0.0389 | 0.0815 |
| -1.70 | 0.0497 | 0.0423 | 0.0872 |
| -1.45 | 0.0583 | 0.0454 | 0.0963 |
| -1.20 | 0.0719 | 0.0488 | 0.109 |
| -0.95 | 0.0884 | 0.0538 | 0.125 |
| -0.70 | 0.104 | 0.0627 | 0.136 |
| -0.45 | 0.116 | 0.0772 | 0.139 |
| -0.20 | 0.124 | 0.0977 | 0.135 |
| +0.05 | 0.127 | 0.124 | 0.13 |
| +0.30 | 0.128 | 0.156 | 0.13 |
| +0.55 | 0.135 | 0.186 | 0.137 |
| +0.80 | 0.152 | 0.208 | 0.151 |
| +1.05 | 0.178 | 0.217 | 0.166 |
| +1.30 | 0.206 | 0.221 | 0.175 |
| +1.55 | 0.223 | 0.225 | 0.179 |
| +1.80 | 0.221 | 0.23 | 0.18 |
| +2.05 | 0.196 | 0.226 | 0.184 |
| +2.30 | 0.156 | 0.208 | 0.189 |
| +2.55 | 0.121 | 0.182 | 0.188 |
| +2.80 | 0.102 | 0.157 | 0.178 |
| +3.05 | 0.0995 | 0.14 | 0.162 |
| +3.30 | 0.106 | 0.133 | 0.145 |
| +3.55 | 0.116 | 0.131 | 0.13 |
| +3.80 | 0.125 | 0.13 | 0.121 |
| +4.05 | 0.131 | 0.131 | 0.119 |
| +4.30 | 0.134 | 0.132 | 0.117 |
| +4.55 | 0.139 | 0.13 | 0.114 |
| +4.80 | 0.146 | 0.127 | 0.109 |
| +5.05 | 0.151 | 0.126 | 0.106 |
| +5.30 | 0.152 | 0.127 | 0.103 |
| +5.55 | 0.152 | 0.128 | 0.102 |
| +5.80 | 0.15 | 0.127 | 0.102 |
| +6.05 | 0.143 | 0.125 | 0.103 |
| +6.30 | 0.129 | 0.124 | 0.101 |
| +6.55 | 0.114 | 0.123 | 0.098 |
| +6.80 | 0.103 | 0.123 | 0.0973 |
| +7.05 | 0.0947 | 0.122 | 0.101 |
| +7.30 | 0.09 | 0.121 | 0.103 |
| +7.55 | 0.0883 | 0.117 | 0.102 |
| +7.80 | 0.0905 | 0.112 | 0.098 |
| +8.05 | 0.0953 | 0.105 | 0.0952 |
| +8.30 | 0.0994 | 0.1 | 0.0952 |
| +8.55 | 0.102 | 0.0994 | 0.0978 |
| +8.80 | 0.103 | 0.101 | 0.1 |
| +9.05 | 0.104 | 0.102 | 0.101 |
| +9.30 | 0.104 | 0.102 | 0.1 |
| +9.55 | 0.104 | 0.1 | 0.0992 |
| +9.80 | 0.104 | 0.101 | 0.0968 |
| +10.05 | 0.105 | 0.107 | 0.094 |
| +10.30 | 0.107 | 0.114 | 0.0933 |
| +10.55 | 0.109 | 0.12 | 0.0962 |
| +10.80 | 0.111 | 0.122 | 0.101 |
| +11.05 | 0.112 | 0.118 | 0.104 |
| +11.30 | 0.113 | 0.111 | 0.104 |
| +11.55 | 0.115 | 0.104 | 0.103 |
| +11.80 | 0.116 | 0.101 | 0.103 |
| +12.05 | 0.115 | 0.103 | 0.103 |
| +12.30 | 0.111 | 0.11 | 0.105 |
| +12.55 | 0.106 | 0.118 | 0.108 |
| +12.80 | 0.102 | 0.119 | 0.11 |
| +13.05 | 0.102 | 0.116 | 0.111 |
| +13.30 | 0.103 | 0.113 | 0.112 |
| +13.55 | 0.103 | 0.113 | 0.113 |
| +13.80 | 0.103 | 0.112 | 0.113 |
| +14.05 | 0.106 | 0.11 | 0.113 |
| +14.30 | 0.11 | 0.109 | 0.112 |
| +14.55 | 0.112 | 0.108 | 0.11 |
| +14.80 | 0.11 | 0.104 | 0.109 |
| +15.05 | 0.104 | 0.101 | 0.109 |
| +15.30 | 0.0991 | 0.0999 | 0.109 |
| +15.55 |  | 0.102 |  |
| +15.80 |  | 0.104 |  |
| +16.05 |  | 0.0986 |  |

| Element | Phase | Reference | Up to five most prominent maxima, in eV (height in Mb) | Misfit to the reference (%) | Shift that aligns them (eV) |
| --- | --- | --- | --- | --- | --- |
| Si | Ba4Ti3Si3 (S1) | Ti5Si3 | +1.6 (0.225), +5.2 (0.152), +11.8 (0.116), +14.5 (0.112) | 17.0 | shapes differ |
| Si | Ti5Si3 | Ti5Si3 | +1.8 (0.231), +10.8 (0.122), +12.7 (0.12) | the reference |  |
| Si | Ba2Si | Ti5Si3 | -0.5 (0.139), +2.4 (0.19), +7.3 (0.103), +9.0 (0.101) | 23.1 | shapes differ |

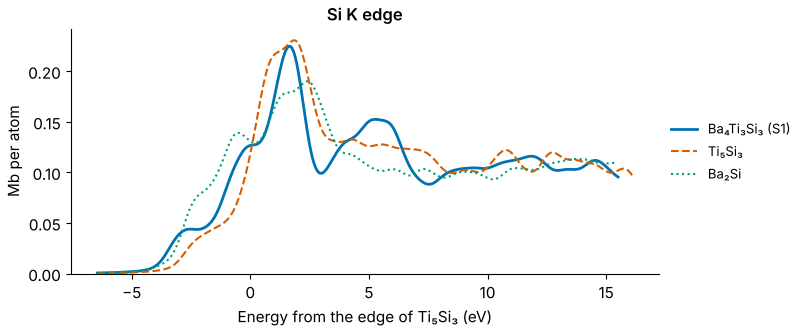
The K edges of a powder of Ba4Ti3Si3 (S1) and of its competing phases, with a whole core hole, in r²SCAN. Lines are broadened by a Gaussian of 0.7 eV and a Lorentzian of 0.4 eV. The hole's lifetime isn't included, and would blur a heavy element's edge much more.


Each is the whole time from the start to the converged result. Like runs can differ several times over from one machine to another.

```
```

## Surface energies, cleavage and equilibrium shape of Ba₄Ti₃Si₃, polymorph S1

### Set-up

The slabs are cut from polymorph S1, as DFT relaxed it. Miller indices refer to the conventional P4/nmm cell with a = 4.287, b = 4.287 and c = 37.516 Å, α = 90.0°, β = 90.0° and γ = 90.0°.

A face's energy γ is what it costs to make a unit of its area, found from a slab with two faces: γ = (E_slab − N e_crystal)/2A, where the slab has N atoms and A is the area of one side. It sets which faces a crystal shows, where it cleaves, and how much small particles or thin films pay for their surface.

The many faces and cuts are ranked first in PET-MAD, an open machine-learned potential trained on r²SCAN, with the D3 dispersion correction added. The faces tried are the lattice's densest planes and those whose planes of atoms lie furthest apart. Each is cut between every two planes of atoms, through a plane whose atoms can be shared between the two sides, and along the path that breaks the weakest bonds, which needn't be flat. Every slab has the crystal's own composition. The lowest cuts are relaxed with their middle held, first in their own symmetry and then after a random shake of 0.1 Å.

### The ranking in PET-MAD

| Face | Spacing of lattice planes (Å) | Widest empty space between planes of atoms (Å) | Faces of its kind, with their opposites |
| --- | --- | --- | --- |
| (001) | 37.52 | 4.21 | 2 |
| (100) | 4.29 | 2.14 | 4 |
| (101) | 4.26 | 0.59 | 8 |
| (102) | 4.18 | 0.71 | 8 |
| (103) | 4.05 | 0.47 | 8 |
| (104) | 3.90 | 0.34 | 8 |
| (105) | 3.72 | 0.44 | 8 |
| (106) | 3.54 | 0.56 | 8 |
| (107) | 3.35 | 1.24 | 8 |
| (108) | 3.16 | 0.29 | 8 |
| (110) | 3.03 | 1.52 | 4 |
| (1 0 11) | 2.67 | 1.12 | 8 |

For the cuts that were relaxed the program returned the following, with energies in J/m². Each relaxation has at most 90 steps, and a shake is kept only if it gains over 0.02 J/m² and 4%. A result is rejected if an atom moves over 3 Å, atoms come too close, the slab swells by 2.4 Å or its surface energy falls below −0.03 J/m², which may also drop a real reconstruction. Broken bonds are counted for one surface cell, whose area is given. A bond's cutoff is put in the widest gap among that pair's distances in the crystal, between 1.15 and 1.4 times the shortest, which gives 5.59 Å for Ba–Ba, 4.20 Å for Ba–Si, 4.73 Å for Ba–Ti, 3.28 Å for Si–Ti and 3.86 Å for Ti–Ti.

| Face | Atoms | Area (Å²) | Like sides | Broken bonds | Largest move (Å) | As cut | Relaxed | Shaken |
| --- | --- | --- | --- | --- | --- | --- | --- | --- |
| (001) | 20 | 18.4 | no | 4 Ba–Ba | 0.14 | 0.286 | 0.263 | 0.263 |
| (001) | 20 | 18.4 | no | 4 Ba–Ba | 0.24 | 0.308 | 0.294 | 0.294 |
| (001) | 20 | 18.4 | yes | 4 Ba–Ba | 0.27 | 0.368 | 0.355 | 0.355 |
| (001) | 40 | 36.8 | no | 10 Ba–Ba | 0.32 | 0.501 | 0.491 | 0.491 |
| (1 0 11) | 80 | 258.3 | yes | 18 Ba–Ti, 6 Ti–Ti, 6 Si–Ti, 34 Ba–Ba, 12 Ba–Si | 0.28 | 0.803 | 0.766 | 0.766 |
| (1 0 11) | 80 | 258.3 | no | 18 Ba–Ti, 8 Si–Ti, 6 Ti–Ti, 34 Ba–Ba, 12 Ba–Si | 1.41 | 0.891 | 0.819 (cut to 15 steps, as more were rejected) | rejected |
| (108) | 80 | 217.9 | yes | 18 Ba–Ti, 6 Ti–Ti, 6 Si–Ti, 22 Ba–Ba, 12 Ba–Si | 0.34 | 0.892 | 0.851 | 0.851 |
| (106) | 80 | 195.0 | no | 6 Si–Ti, 12 Ba–Si, 6 Ba–Ti, 6 Ti–Ti, 26 Ba–Ba | 0.34 | 0.907 | 0.858 | 0.858 |
| (105) | 80 | 185.2 | no | 6 Si–Ti, 12 Ba–Si, 6 Ba–Ti, 6 Ti–Ti, 22 Ba–Ba | 0.36 | 0.926 | 0.864 | 0.864 |
| (107) | 80 | 205.9 | yes | 6 Si–Ti, 6 Ti–Ti, 18 Ba–Ti, 18 Ba–Ba, 12 Ba–Si | 0.32 | 0.908 | 0.867 | 0.867 |
| (106) | 80 | 195.0 | no | 6 Si–Ti, 12 Ba–Si, 18 Ba–Ba, 14 Ba–Ti, 6 Ti–Ti | 0.40 | 0.925 | 0.875 | 0.875 |
| (106) | 80 | 195.0 | yes | 6 Si–Ti, 12 Ba–Si, 18 Ba–Ba, 14 Ba–Ti, 6 Ti–Ti | 0.32 | 0.925 | 0.877 | 0.877 |
| (104) | 80 | 176.8 | yes | 6 Si–Ti, 12 Ba–Si, 6 Ba–Ti, 6 Ti–Ti, 18 Ba–Ba | 0.36 | 0.944 | 0.880 | 0.880 |
| (1 0 11) | 80 | 258.3 | no | 10 Si–Ti, 12 Ba–Si, 6 Ti–Ti, 18 Ba–Ti, 34 Ba–Ba | 1.47 | 0.986 | 0.885 (cut to 15 steps, as more were rejected) | rejected |
| (105) | 80 | 185.2 | no | 18 Ba–Ba, 12 Ba–Si, 12 Ba–Ti, 6 Si–Ti, 6 Ti–Ti | 0.35 | 0.950 | 0.900 | 0.900 |
| (105) | 80 | 185.2 | no | 12 Ba–Ti, 6 Ti–Ti, 6 Si–Ti, 12 Ba–Si, 18 Ba–Ba | 0.38 | 0.957 | 0.903 | 0.903 |
| (108) | 80 | 217.9 | no | 22 Ba–Ba, 8 Si–Ti, 18 Ba–Ti, 6 Ti–Ti, 12 Ba–Si | 1.54 | 0.987 | 0.903 (cut to 15 steps, as more were rejected) | rejected |
| (108) | 80 | 217.9 | no | 8 Si–Ti, 18 Ba–Ti, 6 Ti–Ti, 22 Ba–Ba, 12 Ba–Si | 1.58 | 0.997 | 0.909 (cut to 15 steps, as more were rejected) | rejected |
| (105) | 160 | 370.4 | no | 36 Ba–Ba, 24 Ba–Si, 26 Ba–Ti, 12 Si–Ti, 12 Ti–Ti | 0.37 | 0.963 | 0.913 | 0.913 |
| (103) | 80 | 170.0 | no | 6 Si–Ti, 12 Ba–Si, 6 Ba–Ti, 6 Ti–Ti, 18 Ba–Ba | 0.46 | 0.982 | 0.914 | 0.914 |
| (106) | 160 | 390.0 | no | 14 Si–Ti, 24 Ba–Si, 36 Ba–Ba, 28 Ba–Ti, 12 Ti–Ti | 1.23 | 0.986 | 0.919 | 0.919 |
| (103) | 80 | 170.0 | no | 18 Ba–Ba, 8 Ba–Ti, 6 Ti–Ti, 6 Si–Ti, 12 Ba–Si | 1.82 | 1.005 | 0.921 | 0.921 |
| (108) | 80 | 217.9 | no | 12 Ba–Si, 14 Ba–Ti, 26 Ba–Ba, 8 Si–Ti, 6 Ti–Ti | 2.04 | 0.998 | 0.924 | 0.924 |
| (105) | 80 | 185.2 | yes | 18 Ba–Ba, 12 Ba–Si, 14 Ba–Ti, 6 Si–Ti, 6 Ti–Ti | 0.37 | 0.976 | 0.925 | 0.925 |
| (107) | 80 | 205.9 | no | 18 Ba–Ti, 8 Si–Ti, 6 Ti–Ti, 18 Ba–Ba, 12 Ba–Si | 1.47 | 1.019 | 0.925 (cut to 15 steps, as more were rejected) | rejected |
| (103) | 160 | 340.0 | no | 36 Ba–Ba, 16 Ba–Ti, 12 Ti–Ti, 12 Si–Ti, 24 Ba–Si | 1.81 | 1.005 | 0.931 | 0.931 |
| (102) | 80 | 165.0 | yes | 18 Ba–Ba, 12 Ba–Si, 6 Ba–Ti, 6 Si–Ti, 6 Ti–Ti | 0.48 | 1.010 | 0.937 | 0.937 |
| (102) | 80 | 165.0 | no | 12 Ba–Si, 6 Ba–Ti, 18 Ba–Ba, 6 Si–Ti, 6 Ti–Ti | 0.46 | 1.010 | 0.938 | 0.938 |
| (103) | 80 | 170.0 | no | 8 Ba–Ti, 6 Ti–Ti, 6 Si–Ti, 12 Ba–Si, 18 Ba–Ba | 0.41 | 1.006 | 0.940 | 0.940 |
| (102) | 80 | 165.0 | yes | 18 Ba–Ba, 6 Ba–Ti, 12 Ba–Si, 6 Si–Ti, 6 Ti–Ti | 0.48 | 1.021 | 0.942 | 0.942 |
| (102) | 80 | 165.0 | no | 18 Ba–Ba, 12 Ba–Si, 8 Ba–Ti, 6 Si–Ti, 6 Ti–Ti | 1.85 | 1.034 | 0.951 | 0.951 |
| (110) | 80 | 227.4 | no | 12 Si–Ti, 12 Ba–Ti, 6 Ti–Ti, 12 Ba–Si, 26 Ba–Ba | 1.04 | 1.059 | 0.951 | 0.951 |
| (103) | 160 | 340.0 | yes | 36 Ba–Ba, 20 Ba–Ti, 24 Ba–Si, 12 Si–Ti, 12 Ti–Ti | 0.50 | 1.017 | 0.953 | 0.953 |
| (101) | 80 | 161.9 | yes | 6 Si–Ti, 12 Ba–Si, 6 Ba–Ti, 6 Ti–Ti, 18 Ba–Ba | 0.46 | 1.034 | 0.956 | 0.956 |
| (110) | 80 | 227.4 | no | 12 Si–Ti, 12 Ba–Si, 26 Ba–Ba, 12 Ba–Ti, 6 Ti–Ti | 0.83 | 1.059 | 0.956 | 0.957 |
| (104) | 80 | 176.8 | no | 18 Ba–Ba, 14 Ba–Ti, 12 Ba–Si, 6 Ti–Ti, 6 Si–Ti | 1.92 | 1.024 | 0.957 | 0.957 |
| (101) | 80 | 161.9 | no | 18 Ba–Ba, 12 Ba–Si, 6 Ba–Ti, 6 Ti–Ti, 6 Si–Ti | 0.48 | 1.033 | 0.958 | 0.958 |
| (101) | 80 | 161.9 | no | 18 Ba–Ba, 12 Ba–Si, 6 Ba–Ti, 6 Ti–Ti, 6 Si–Ti | 0.49 | 1.028 | 0.959 | 0.960 |
| (101) | 80 | 161.9 | no | 6 Si–Ti, 12 Ba–Si, 6 Ba–Ti, 18 Ba–Ba, 6 Ti–Ti | 0.50 | 1.039 | 0.959 | 0.959 |
| (100) | 80 | 160.8 | no | 6 Si–Ti, 12 Ba–Si, 6 Ba–Ti, 6 Ti–Ti, 18 Ba–Ba | 0.49 | 1.040 | 0.965 | 0.965 |
| (110) | 80 | 227.4 | no | 12 Si–Ti, 8 Ti–Ti, 12 Ba–Ti, 12 Ba–Si, 26 Ba–Ba | 1.31 | 1.103 | 0.967 | 0.967 |
| (102) | 80 | 165.0 | no | 6 Si–Ti, 12 Ba–Si, 18 Ba–Ba, 8 Ba–Ti, 6 Ti–Ti | 0.47 | 1.045 | 0.970 | 0.970 |
| (104) | 80 | 176.8 | no | 18 Ba–Ba, 14 Ba–Ti, 12 Ba–Si, 6 Ti–Ti, 6 Si–Ti | 0.44 | 1.024 | 0.971 | 0.971 |
| (104) | 80 | 176.8 | yes | 12 Ba–Si, 14 Ba–Ti, 18 Ba–Ba, 6 Ti–Ti, 6 Si–Ti | 0.44 | 1.025 | 0.971 | 0.971 |
| (101) | 160 | 323.7 | no | 36 Ba–Ba, 24 Ba–Si, 14 Ba–Ti, 12 Ti–Ti, 12 Si–Ti | 0.49 | 1.045 | 0.971 | 0.971 |
| (100) | 80 | 160.8 | no | 6 Si–Ti, 12 Ba–Si, 6 Ba–Ti, 6 Ti–Ti, 18 Ba–Ba | 0.49 | 1.034 | 0.971 | 0.971 |
| (100) | 80 | 160.8 | no | 6 Si–Ti, 12 Ba–Si, 6 Ba–Ti, 6 Ti–Ti, 18 Ba–Ba | 0.49 | 1.034 | 0.973 | 0.973 |
| (100) | 80 | 160.8 | yes | 6 Si–Ti, 12 Ba–Si, 6 Ba–Ti, 6 Ti–Ti, 18 Ba–Ba | 0.30 | 1.043 | 0.977 | 0.977 |
| (101) | 80 | 161.9 | yes | 6 Si–Ti, 6 Ti–Ti, 10 Ba–Ti, 18 Ba–Ba, 12 Ba–Si | 0.38 | 1.083 | 1.018 | 1.018 |
| (110) | 80 | 227.4 | yes | 12 Si–Ti, 12 Ti–Ti, 12 Ba–Ti, 12 Ba–Si, 26 Ba–Ba | 1.29 | 1.193 | 1.033 | 1.018 |
| (107) | 80 | 205.9 | no | 14 Ba–Ti, 6 Ti–Ti, 10 Si–Ti, 22 Ba–Ba, 12 Ba–Si | 1.51 | 1.143 | 1.036 (cut to 15 steps, as more were rejected) | rejected |
| (106) | 80 | 195.0 | yes | 22 Ba–Ba, 10 Ba–Ti, 6 Ti–Ti, 10 Si–Ti, 12 Ba–Si | 1.22 | 1.191 | 1.076 | 1.076 |
| (104) | 80 | 176.8 | yes | 12 Ba–Si, 10 Si–Ti, 6 Ba–Ti, 6 Ti–Ti, 18 Ba–Ba | 1.28 | 1.234 | 1.108 | 1.107 |
| (107) | 80 | 205.9 | no | 26 Ba–Ba, 12 Ba–Si, 10 Ba–Ti, 12 Si–Ti, 6 Ti–Ti | 1.71 | 1.264 | 1.123 (cut to 15 steps, as more were rejected) | rejected |
| (108) | 80 | 217.9 | yes | 14 Ba–Ti, 6 Ti–Ti, 14 Si–Ti, 12 Ba–Si, 26 Ba–Ba | 1.48 | 1.294 | 1.148 (cut to 15 steps, as more were rejected) | rejected |
| (1 0 11) | 80 | 258.3 | yes | 22 Ba–Ba, 12 Ba–Si, 30 Ba–Ti, 18 Si–Ti, 6 Ti–Ti | 2.40 | 1.295 | 1.198 | 1.198 |
| (107) | 80 | 205.9 | yes | 12 Ba–Si, 14 Si–Ti, 30 Ba–Ba, 6 Ba–Ti, 6 Ti–Ti | 2.40 | 1.385 | 1.236 | 1.236 |
| (001) | 40 | 36.8 | yes | 8 Ba–Ti, 8 Si–Ti, 4 Ti–Ti | 2.46 | 2.998 | 2.367 (cut to 40 steps, as more were rejected) | rejected |

A face's best cut is its lowest, though a tie within 5% goes to one with like sides, and then to the one with fewest atoms.

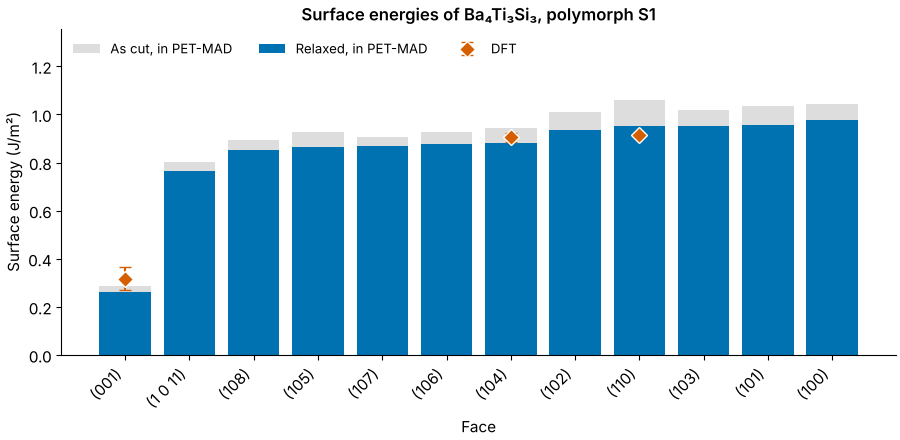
The energy of each face's best cut, before and after relaxing in PET-MAD, and in DFT for the faces that were run there, with their numerical errors where those are larger than the markers.

### The equilibrium shape

By Wulff's construction, the shape of least surface energy for its volume has each face at a distance from the centre in proportion to its γ. A face whose plane lies outside the others' doesn't appear. Where a slab's sides differ, both get their mean energy.

| Face | γ (J/m²) | Share of the area |
| --- | --- | --- |
| (001) | 0.263 | 60% |
| (1 0 11) | 0.766 | none |
| (108) | 0.851 | none |
| (105) | 0.864 | 3% |
| (107) | 0.867 | none |
| (106) | 0.877 | none |
| (104) | 0.880 | 18% |
| (102) | 0.937 | 2% |
| (110) | 0.951 | 16% |
| (103) | 0.953 | none |
| (101) | 0.956 | none |
| (100) | 0.977 | none |

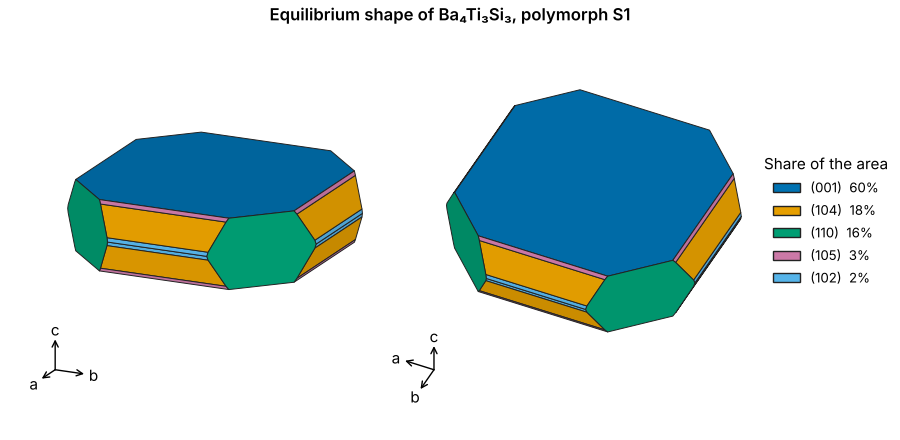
The equilibrium shape by Wulff's construction from PET-MAD's surface energies, seen from two directions. Faces that symmetry makes equal share a colour with their opposites, and the arrows are the cell's edges.

The mean over the area is Σ share × γ = 0.519 J/m², and the faces' spread about it is 61% of that. With the distances in units of γ, the shape has an area of 8.652 and a volume of 1.497, so its shape factor A/V^(2/3) is 6.61, against (36π)^(1/3) = 4.84 for a sphere. The crystal has 34.47 Å³ an atom, so a particle whose volume is that of a cube of side L has a surface energy per atom of 32.40 meV/Å² × 6.61 × 34.47 Å³/L, which is 148 meV for 5 nm, 37 meV for 20 nm and 7 meV for 100 nm.

### Slabs in DFT

The faces (001), (104) and (110) are calculated in r²SCAN+rVV10, in VASP with a 600 eV cutoff. As it is calculated here, without spin or U, the crystal is a metal, so its levels are smeared by a Gaussian of 0.1 eV, and the energies used are energy(sigma->0). Each run starts from PET-MAD's slab. After each DFT point, the next geometry is the least of PET-MAD's energy with its slope corrected to DFT's forces, within 0.2 Å.

#### The (001) face

The slab has 20 atoms in 1 repeat of the crystal, and as cut is 33.3 Å thick between its outermost atoms, with 15.8 Å of vacuum. Its surface cell is 4.287 by 4.287 Å at 90.0°, with an area of 18.38 Å², and its k-mesh is 12×12×1. The cut breaks 4 Ba–Ba bonds in each surface cell. Its two sides differ, so a dipole correction is applied, and the energy is the mean of the two. The 10 atoms nearest the middle are held.

The crystal itself is calculated first, in a cell with the same surface vectors and a 12×12×2 mesh, so that errors of the mesh cancel. VASP printed:

```
  FREE ENERGIE OF THE ION-ELECTRON SYSTEM (eV)
  ---------------------------------------------------
  free  energy   TOTEN  =      -367.76349273 eV

  energy  without entropy=     -367.59703561  energy(sigma->0) =     -367.68026417

 POSITION                                       TOTAL-FORCE (eV/Angst)
 -----------------------------------------------------------------------------------
      2.14340      0.00000     33.76071         0.000000     -0.000000      0.017928
      2.14340      0.00000     17.00212         0.000000     -0.000000     -0.017892
      0.00000      2.14340     30.89123         0.000000      0.000000      0.017892
      0.00000      2.14340     14.13264        -0.000000      0.000000     -0.017928
      2.14340      0.00000      6.62107         0.000000      0.000000     -0.013737
      0.00000      2.14340      3.75586         0.000000      0.000000      0.013737
      2.14340      2.14340      5.18847         0.000000     -0.000000      0.000000
      0.00000      0.00000      5.18847        -0.000000     -0.000000      0.000000
      0.00000      0.00000     32.33332        -0.000000      0.000000     -0.017788
      0.00000      0.00000     15.56003         0.000000      0.000000      0.017788
      2.14340      2.14340     15.56003         0.000000      0.000000      0.017788
      2.14340      2.14340     32.33332        -0.000000      0.000000     -0.017788
      2.14340      0.00000     22.24283        -0.000000     -0.000000      0.003219
      2.14340      0.00000      2.10326         0.000000      0.000000     -0.025346
      2.14340      0.00000     12.48020         0.000000     -0.000000     -0.043619
      2.14340      0.00000     29.30237         0.000000      0.000000     -0.039627
      0.00000      2.14340      8.27367         0.000000      0.000000      0.025346
      0.00000      2.14340     25.65052         0.000000      0.000000     -0.003219
      0.00000      2.14340     18.59098        -0.000000     -0.000000      0.039627
      0.00000      2.14340     35.41316         0.000000     -0.000000      0.043619
 -----------------------------------------------------------------------------------
    total drift:                                0.000000     -0.000000      0.000146
```

Its 20 atoms have −367.6803 eV, or −18.38401 eV each, and its largest force is 0.044 eV/Å. Those leftover forces are taken off the slab's, and the work that they do is added back to its energy, so that only the face moves the atoms.

The slab's point 1:

```
       N       E                     dE             d eps       ncg     rms          rms(c)
DAV:   1    -0.562028113058E+03   -0.56203E+03   -0.51411E+02 10312   0.406E+01    0.461E+01
DAV:   2    -0.679643359671E+04   -0.62344E+04   -0.77672E+04 11088   0.257E+02    0.882E+02
DAV:   3    -0.684336684214E+04   -0.46933E+02   -0.14051E+04 12280   0.981E+02    0.250E+02
DAV:   4    -0.676328293009E+03    0.61670E+04   -0.35019E+03 10120   0.596E+02    0.159E+02
DAV:   5     0.444669406081E+03    0.11210E+04   -0.43746E+03 12512   0.243E+02    0.135E+02
DAV:   6     0.111636670968E+02   -0.43351E+03   -0.50382E+03 12680   0.314E+02    0.142E+02
DAV:   7    -0.316280873047E+03   -0.32744E+03   -0.27844E+03 12592   0.282E+02    0.109E+02
DAV:   8    -0.370534041239E+03   -0.54253E+02   -0.95695E+02 12656   0.136E+02    0.733E+01
DAV:   9    -0.364195858627E+03    0.63382E+01   -0.30601E+02 12616   0.951E+01    0.331E+01
DAV:  10    -0.340705088794E+03    0.23491E+02   -0.15837E+02 12352   0.431E+01    0.177E+01
DAV:  11    -0.352835929625E+03   -0.12131E+02   -0.19326E+02 11712   0.653E+01    0.125E+01
DAV:  12    -0.364949106949E+03   -0.12113E+02   -0.96113E+01 11616   0.334E+01    0.116E+01
DAV:  13    -0.365728143247E+03   -0.77904E+00   -0.30061E+01 10896   0.222E+01    0.732E+00
DAV:  14    -0.368129611252E+03   -0.24015E+01   -0.14514E+01 11912   0.131E+01    0.811E+00
DAV:  15    -0.368287274566E+03   -0.15766E+00   -0.29839E+00 10832   0.723E+00    0.745E+00
DAV:  16    -0.368172471252E+03    0.11480E+00   -0.27546E+00 11088   0.451E+00    0.660E+00
DAV:  17    -0.367524039392E+03    0.64843E+00   -0.19282E+00 10648   0.482E+00    0.418E+00
DAV:  18    -0.367180694244E+03    0.34335E+00   -0.19930E+00 11536   0.392E+00    0.399E+00
DAV:  19    -0.367193663188E+03   -0.12969E-01   -0.48171E-01 10964   0.241E+00    0.364E+00
DAV:  20    -0.367095791164E+03    0.97872E-01   -0.57922E-01 10544   0.223E+00    0.296E+00
DAV:  21    -0.368595797794E+03   -0.15000E+01   -0.63566E+00 10948   0.287E+00    0.734E+00
DAV:  22    -0.367570441523E+03    0.10254E+01   -0.21670E+00  9960   0.216E+00    0.498E+00
DAV:  23    -0.367311485881E+03    0.25896E+00   -0.39179E-01 10834   0.178E+00    0.367E+00
DAV:  24    -0.367119901747E+03    0.19158E+00   -0.79628E-01 11392   0.125E+00    0.255E+00
DAV:  25    -0.367162816342E+03   -0.42915E-01   -0.94538E-02 10492   0.115E+00    0.267E+00
DAV:  26    -0.367083699415E+03    0.79117E-01   -0.15885E-01 11400   0.103E+00    0.229E+00
DAV:  27    -0.367134382531E+03   -0.50683E-01   -0.23801E-01 10632   0.102E+00    0.297E+00
DAV:  28    -0.367096295028E+03    0.38088E-01   -0.34934E-02 10920   0.667E-01    0.265E+00
DAV:  29    -0.367118705957E+03   -0.22411E-01   -0.46269E-01 10544   0.745E-01    0.216E+00
DAV:  30    -0.367096468255E+03    0.22238E-01   -0.49135E-02 10648   0.887E-01    0.224E+00
DAV:  31    -0.367072326970E+03    0.24141E-01   -0.16742E-02 11944   0.431E-01    0.207E+00
DAV:  32    -0.367082978278E+03   -0.10651E-01   -0.64757E-03 10792   0.279E-01    0.215E+00
DAV:  33    -0.367063929809E+03    0.19048E-01   -0.35918E-02 10110   0.465E-01    0.201E+00
DAV:  34    -0.367060095603E+03    0.38342E-02   -0.76730E-03 11224   0.366E-01    0.194E+00
DAV:  35    -0.367061091613E+03   -0.99601E-03   -0.26274E-03 10890   0.227E-01    0.195E+00
DAV:  36    -0.367056193658E+03    0.48980E-02   -0.15323E-03 11104   0.140E-01    0.193E+00
DAV:  37    -0.367047086851E+03    0.91068E-02   -0.10660E-02  9522   0.317E-01    0.187E+00
DAV:  38    -0.367051269811E+03   -0.41830E-02   -0.48626E-03 11112   0.226E-01    0.190E+00
DAV:  39    -0.367043488963E+03    0.77808E-02   -0.18301E-02  9788   0.224E-01    0.184E+00
DAV:  40    -0.367043532316E+03   -0.43353E-04   -0.46860E-03 10496   0.225E-01    0.186E+00
DAV:  41    -0.367042866213E+03    0.66610E-03   -0.39927E-03 11844   0.153E-01    0.186E+00
DAV:  42    -0.367042705812E+03    0.16040E-03   -0.15431E-03 10312   0.131E-01    0.186E+00
DAV:  43    -0.367043096702E+03   -0.39089E-03   -0.10436E-03 10608   0.107E-01    0.189E+00
DAV:  44    -0.367043514641E+03   -0.41794E-03   -0.95612E-04 10320   0.957E-02    0.193E+00
DAV:  45    -0.367043482492E+03    0.32149E-04   -0.41906E-04 10696   0.657E-02    0.196E+00
DAV:  46    -0.367044068273E+03   -0.58578E-03   -0.40343E-04 10736   0.648E-02    0.201E+00
DAV:  47    -0.367060946989E+03   -0.16879E-01   -0.71047E-02  9162   0.735E-01    0.247E+00
DAV:  48    -0.367058928275E+03    0.20187E-02   -0.74467E-03 10724   0.492E-01    0.244E+00
DAV:  49    -0.367056627914E+03    0.23004E-02   -0.13202E-03 11630   0.184E-01    0.244E+00
DAV:  50    -0.367055263623E+03    0.13643E-02   -0.71001E-04 10038   0.933E-02    0.243E+00
DAV:  51    -0.367056406690E+03   -0.11431E-02   -0.24529E-03 10600   0.111E-01    0.242E+00
DAV:  52    -0.367079141609E+03   -0.22735E-01   -0.38113E-01  8734   0.130E+00    0.193E+00
DAV:  53    -0.367141683096E+03   -0.62541E-01   -0.12543E-01 11472   0.106E+00    0.282E+00
DAV:  54    -0.367189502373E+03   -0.47819E-01   -0.65433E-02 10144   0.906E-01    0.323E+00
DAV:  55    -0.367019305453E+03    0.17020E+00   -0.99960E-01 10918   0.111E+00    0.934E-01
DAV:  56    -0.367077845731E+03   -0.58540E-01   -0.11904E-01 10136   0.931E-01    0.145E+00
DAV:  57    -0.367041760420E+03    0.36085E-01   -0.58381E-02 10368   0.619E-01    0.565E-01
DAV:  58    -0.367039810688E+03    0.19497E-02   -0.12085E-02 10112   0.421E-01    0.329E-01
DAV:  59    -0.367038641846E+03    0.11688E-02   -0.54991E-03 11608   0.264E-01    0.162E-01
DAV:  60    -0.367039023817E+03   -0.38197E-03   -0.12236E-03 11304   0.155E-01    0.156E-01
DAV:  61    -0.367039622687E+03   -0.59887E-03   -0.11049E-03 10584   0.868E-02    0.149E-01
DAV:  62    -0.367040683103E+03   -0.10604E-02   -0.14992E-03  9832   0.938E-02    0.196E-01
DAV:  63    -0.367041665516E+03   -0.98241E-03   -0.16897E-03  9954   0.906E-02    0.240E-01
DAV:  64    -0.367041684947E+03   -0.19431E-04   -0.57777E-04 10302   0.645E-02    0.219E-01
DAV:  65    -0.367041695329E+03   -0.10382E-04   -0.11591E-04  8110   0.449E-02    0.206E-01
DAV:  66    -0.367041524202E+03    0.17113E-03   -0.52767E-04  8924   0.540E-02    0.165E-01
DAV:  67    -0.367041319070E+03    0.20513E-03   -0.49894E-04  9246   0.449E-02    0.114E-01
DAV:  68    -0.367041335192E+03   -0.16121E-04   -0.32090E-04  9416   0.480E-02    0.938E-02
DAV:  69    -0.367041260533E+03    0.74658E-04   -0.39468E-04  9248   0.364E-02    0.389E-02
DAV:  70    -0.367041372876E+03   -0.11234E-03   -0.54473E-05  7856   0.305E-02    0.383E-02
DAV:  71    -0.367041440399E+03   -0.67522E-04   -0.17953E-04  7656   0.353E-02    0.119E-02
DAV:  72    -0.367041516145E+03   -0.75746E-04   -0.87510E-05  8040   0.362E-02    0.175E-02
DAV:  73    -0.367041582986E+03   -0.66840E-04   -0.43883E-05  7008   0.285E-02    0.233E-02
DAV:  74    -0.367041607016E+03   -0.24031E-04   -0.24771E-05  5968   0.259E-02    0.165E-02
DAV:  75    -0.367041633101E+03   -0.26085E-04   -0.16163E-05  5560   0.260E-02    0.163E-02
DAV:  76    -0.367041650956E+03   -0.17855E-04   -0.12089E-05  5488   0.251E-02    0.147E-02
DAV:  77    -0.367041664780E+03   -0.13824E-04   -0.14086E-05  5504   0.248E-02    0.132E-02
DAV:  78    -0.367041678157E+03   -0.13377E-04   -0.78688E-06  5232   0.221E-02    0.115E-02
DAV:  79    -0.367041686815E+03   -0.86577E-05   -0.83632E-06  5352   0.186E-02    0.550E-03
DAV:  80    -0.367041695987E+03   -0.91728E-05   -0.99072E-06  5624   0.188E-02    0.234E-03
DAV:  81    -0.367041697697E+03   -0.17101E-05   -0.45336E-06  5080   0.170E-02
   1 F= -.36704170E+03 E0= -.36694509E+03  d E =-.193215E+00

  FREE ENERGIE OF THE ION-ELECTRON SYSTEM (eV)
  ---------------------------------------------------
  free  energy   TOTEN  =      -367.04169770 eV

  energy  without entropy=     -366.84848239  energy(sigma->0) =     -366.94509004

 dipolmoment           0.000000      0.000000     -0.003674 electrons x Angstroem

 POSITION                                       TOTAL-FORCE (eV/Angst)
 -----------------------------------------------------------------------------------
      0.00000      2.14340      9.53261         0.000000     -0.000000     -0.016874
      2.14340      0.00000     12.42739        -0.000000      0.000000      0.020858
      0.00000      2.14340     19.92938        -0.000000      0.000000     -0.027471
      2.14340      0.00000     22.79886         0.000000     -0.000000     -0.015926
      0.00000      2.14340     36.68312         0.000000     -0.000000     -0.046044
      2.14340      0.00000     39.58423        -0.000000      0.000000     -0.007476
      2.14340      2.14340     10.99744         0.000000     -0.000000      0.039489
      0.00000      0.00000     10.99744        -0.000000     -0.000000      0.039489
      0.00000      0.00000     21.35677        -0.000000     -0.000000      0.019889
      2.14340      2.14340     21.35677         0.000000      0.000000      0.019889
      0.00000      0.00000     38.11824        -0.000000     -0.000000     -0.036256
      2.14340      2.14340     38.11824         0.000000      0.000000     -0.036256
      2.14340      0.00000      8.02939         0.000000     -0.000000     -0.145384
      0.00000      2.14340     14.07040         0.000000     -0.000000      0.066073
      2.14340      0.00000     18.27693         0.000000     -0.000000     -0.039316
      0.00000      2.14340     24.38772         0.000000     -0.000000      0.040612
      2.14340      0.00000     28.03957         0.000000     -0.000000      0.004140
      0.00000      2.14340     31.44726         0.000000     -0.000000     -0.000267
      2.14340      0.00000     35.09911         0.000000     -0.000000     -0.090017
      0.00000      2.14340     41.07087         0.000000      0.000000      0.210850
 -----------------------------------------------------------------------------------
    total drift:                                0.000000      0.000000      0.011951
```

For each point the relaxation's driver returned the following. Its force is the largest on a free atom, after the crystal's are taken off.

| Point | Energy (eV) | Work added back (eV) | Largest force (eV/Å) | Surface energy (J/m²) | Expected further fall (J/m²) | Electronic cycles |
| --- | --- | --- | --- | --- | --- | --- |
| 1 | −366.9451 | −0.0086 | 0.172 | 0.3167 | 0.0040 | 81 |

At the lowest point, γ = (E_slab + W − N e_crystal)/2A = (−366.9451 + (−0.0086) − 20 × (−18.38401))/(2 × 18.38) = 0.01977 eV/Å², or 0.317 J/m². PET-MAD gave 0.263. The largest force on a held atom is 0.09 eV/Å. No step was taken in DFT, so this is its energy at PET-MAD's geometry, and a step is expected to gain 0.0040 J/m².

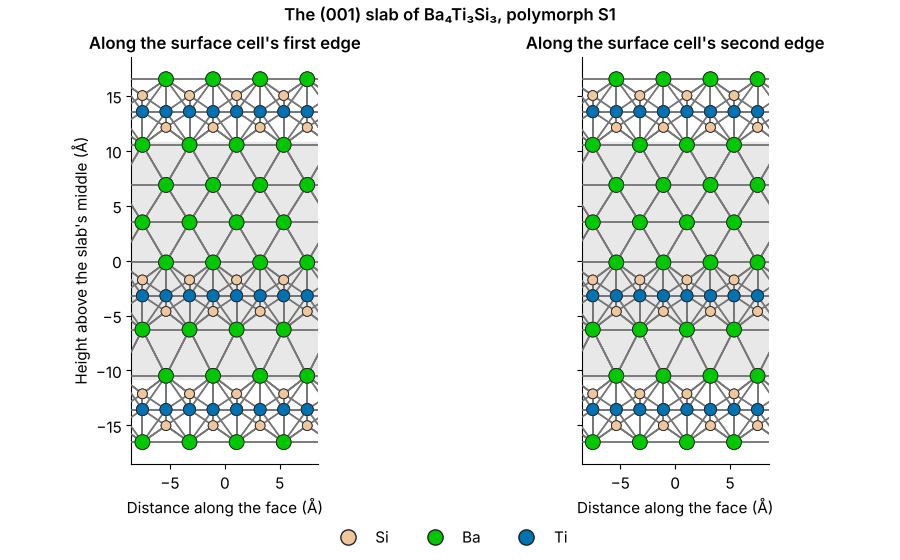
The (001) slab as PET-MAD relaxed it, seen edge on from two directions, with vacuum above and below. The grey band spans the atoms that were held where the crystal has them.

To test the thickness, the same cut is relaxed in PET-MAD with more repeats and a deeper skin of free atoms, in the cut's own symmetry. It returned:

| Atoms | Thickness (Å) | Energy (eV) | Crystal's energy per atom (eV) | γ (J/m²) |
| --- | --- | --- | --- | --- |
| 20 | 33.31 | −104.6784 | −5.264086 | 0.2630 |
| 40 | 70.83 | −210.0311 | −5.264086 | 0.2321 |
| 60 | 108.34 | −315.3498 | −5.264086 | 0.2159 |

To test the mesh, the first point is run again on 16×16×1, with the crystal on 16×16×2. The crystal's energy and then the slab's:

```
  FREE ENERGIE OF THE ION-ELECTRON SYSTEM (eV)
  ---------------------------------------------------
  free  energy   TOTEN  =      -367.76437033 eV

  energy  without entropy=     -367.59930445  energy(sigma->0) =     -367.68183739

  FREE ENERGIE OF THE ION-ELECTRON SYSTEM (eV)
  ---------------------------------------------------
  free  energy   TOTEN  =      -367.04326387 eV

  energy  without entropy=     -366.85210936  energy(sigma->0) =     -366.94768662
```

With −0.0092 eV of work added back, they give 0.3160 J/m² against 0.3167, a change of −0.0007.

Once relaxed it has Ba outermost. The atom that moved most is Ba 20, by 0.14 Å. The atoms are numbered in the order of VASP's output. In the table x and y lie in the face and z is the height above the slab's middle, all in Å. The move is from the atom's place in the crystal, and a positive outward move is away from the middle. Neighbours are counted out to the bonds' cutoffs.

| Atom | x | y | z | Move | Outward | Neighbours in the crystal, as cut and relaxed |
| --- | --- | --- | --- | --- | --- | --- |
| Si 1 | 0.000 | 2.143 | −15.022 | 0.020 | +0.020 | 8, 8, 8 |
| Si 2 | 2.143 | 0.000 | −12.128 | 0.010 | −0.010 | 8, 8, 8 |
| Si 3 | 0.000 | 2.143 | −4.626 | held |  | 8, 8, 8 |
| Si 4 | 2.143 | 0.000 | −1.756 | held |  | 8, 8, 8 |
| Si 5 | 0.000 | 2.143 | 12.128 | 0.005 | −0.005 | 8, 8, 8 |
| Si 6 | 2.143 | 0.000 | 15.029 | 0.027 | +0.027 | 8, 8, 8 |
| Ti 7 | 2.143 | 2.143 | −13.558 | 0.012 | −0.012 | 12, 12, 12 |
| Ti 8 | 0.000 | 0.000 | −13.558 | 0.012 | −0.012 | 12, 12, 12 |
| Ti 9 | 0.000 | 0.000 | −3.198 | held |  | 12, 12, 12 |
| Ti 10 | 2.143 | 2.143 | −3.198 | held |  | 12, 12, 12 |
| Ti 11 | 0.000 | 0.000 | 13.563 | 0.012 | −0.012 | 12, 12, 12 |
| Ti 12 | 2.143 | 2.143 | 13.563 | 0.012 | −0.012 | 12, 12, 12 |
| Ba 13 | 2.143 | 0.000 | −16.526 | 0.129 | −0.129 | 16, 12, 12 |
| Ba 14 | 0.000 | 2.143 | −10.485 | held |  | 16, 16, 16 |
| Ba 15 | 2.143 | 0.000 | −6.278 | held |  | 16, 16, 16 |
| Ba 16 | 0.000 | 2.143 | −0.167 | held |  | 16, 16, 16 |
| Ba 17 | 2.143 | 0.000 | 3.485 | held |  | 12, 12, 12 |
| Ba 18 | 0.000 | 2.143 | 6.892 | held |  | 12, 12, 12 |
| Ba 19 | 2.143 | 0.000 | 10.544 | held |  | 16, 16, 16 |
| Ba 20 | 0.000 | 2.143 | 16.516 | 0.139 | −0.139 | 16, 12, 12 |

These are the cut slab's bonds that have an atom within 2 Å of the outermost ones, with the same pairs of atoms after relaxing.

| Bond | Count | Mean and range as cut (Å) | Relaxed (Å) |
| --- | --- | --- | --- |
| Ba–Ba | 4 | 4.287 (4.29) | 4.287 (4.29) |
| Ba–Si | 8 | 3.452 (3.45) | 3.380 (3.38) |
| Ba–Ti | 8 | 3.754 (3.75 to 3.76) | 3.655 (3.65 to 3.66) |
| Si–Ti | 8 | 2.577 (2.58) | 2.596 (2.60) |

The surface stress f is the face's pull on the crystal along it. VASP printed these stresses for the slab's lowest point and then for the crystal, where a negative one is tension. x and y are those of the coordinates above, in which the surface cell's edges are (4.287, 0.000) and (0.000, 4.287) Å.

```
  Direction    XX          YY          ZZ          XY          YZ          ZX
  in kB      -2.42668    -2.42668     1.39044     0.00000     0.00000     0.00000

  Direction    XX          YY          ZZ          XY          YZ          ZX
  in kB      -3.24851    -3.24851    -0.48216    -0.00000     0.00000     0.00000
```

With the slab's cell of 902.5 Å³, and the 689.4 Å³ that its atoms fill in the crystal, f = −0.01 (σ_slab V_slab − σ_crystal V_crystal)/2A in N/m. So f_xx = −0.01 × (−2.427 × 902.5 − (−3.249) × 689.4)/(2 × 18.38) = −0.01 N/m, and likewise f_yy = −0.01 and f_xy = 0.00. Its principal values are −0.01 and −0.01 N/m. A positive value means that the face would shrink, and each is the mean of the slab's two sides.

At the starting geometry the slab's stress and the crystal's on the finer mesh were:

```
  Direction    XX          YY          ZZ          XY          YZ          ZX
  in kB      -2.40495    -2.40495     1.39742     0.00000     0.00000     0.00000

  Direction    XX          YY          ZZ          XY          YZ          ZX
  in kB      -3.58092    -3.58092    -0.97670     0.00000     0.00000     0.00000
```

There f_xx, f_yy and f_xy are −0.01, −0.01 and 0.00 N/m on the usual mesh, and −0.08, −0.08 and 0.00 on the finer. The largest change of a principal value is 0.07 N/m.

The error bar of this face's principal stresses, in N/m, is 0.068 for the mesh. It leaves out the thickness and the held atoms.

By Tersoff and Hamann's rule, an STM's current follows the density of the states between the Fermi level and the bias, at the tip. The tip is set to follow the density that those states have on average 2.5 Å above the outermost atom, or 8 times their largest near 5 Å if that is more. From VASP's partial densities the program returned:

| States | Window on the slab's zero (eV) | Levels in it | Density followed (e/Å³) | Lowest and highest tip (Å) | Corrugation (Å) |
| --- | --- | --- | --- | --- | --- |
| filled | 2.60 to 3.10 | 122 | 3.44e−03 | 1.69 and 2.65 | 0.96 |
| empty | 3.10 to 3.60 | 184 | 7.07e−03 | 1.48 and 2.75 | at least 1.27 |

The tip is kept between −2.0 and 5 Å. An image that rests on few levels depends on the k-mesh.

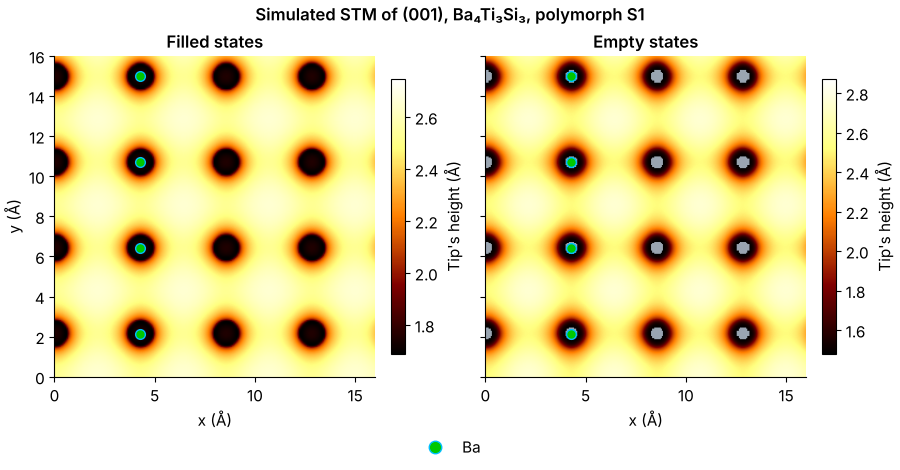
The (001) slab's upper side in a simulated constant-current STM, from its filled and empty states within 0.5 eV of the Fermi level. Heights are from the outermost atom, and the atoms within 1.2 Å of that are marked in the left half. In the grey areas the tip came within 1.5 Å of an atom, or within 0.15 Å of its lowest allowed height, before it reached that current, and gaps of under about 1 Å between such areas are grey too.

#### The (104) face

The slab has 80 atoms in 4 repeats of the crystal, and as cut is 15.7 Å thick between its outermost atoms, with 15.8 Å of vacuum. Its surface cell is 4.287 by 41.249 Å at 90.0°, with an area of 176.83 Å², and its k-mesh is 8×1×1. The cut breaks 6 Si–Ti bonds, 12 Ba–Si bonds, 6 Ba–Ti bonds, 6 Ti–Ti bonds and 18 Ba–Ba bonds in each surface cell. For speed the projectors are applied in real space, here and in the crystal's run. A symmetry turns one side into the other, so the slab has no dipole. The 30 atoms nearest the middle are held.

The crystal itself is calculated first, in a cell with the same surface vectors and a 8×1×9 mesh, so that errors of the mesh cancel. VASP printed:

```
  FREE ENERGIE OF THE ION-ELECTRON SYSTEM (eV)
  ---------------------------------------------------
  free  energy   TOTEN  =      -367.77162862 eV

  energy  without entropy=     -367.61002906  energy(sigma->0) =     -367.69082884

 POSITION                                       TOTAL-FORCE (eV/Angst)
 -----------------------------------------------------------------------------------
      0.00000      8.03490      2.89668         0.000000      0.016334      0.007465
      0.00000     30.47823      3.72792         0.000000     -0.020577     -0.009405
      2.14340      4.53410      3.65328        -0.000000      0.020577      0.009405
      2.14340     28.75943      0.58566         0.000000     -0.016334     -0.007465
      0.00000     19.25462      3.31141        -0.000000     -0.007571     -0.003460
      2.14340     17.53971      0.17093         0.000000      0.007571      0.003460
      2.14340     17.95167      2.71589         0.000000      0.000000     -0.000000
      0.00000     18.84267      0.76646        -0.000000      0.000000     -0.000000
      0.00000      7.62769      0.35390        -0.000000     -0.018409     -0.008414
      0.00000     30.05765      1.17902         0.000000      0.018409      0.008414
      2.14340     29.16664      3.12845         0.000000      0.018409      0.008414
      2.14340      6.73669      2.30333        -0.000000     -0.018409     -0.008414
      0.00000     37.02668      2.00761         0.000000      0.000148      0.000068
      0.00000     15.14566      1.43338         0.000000     -0.018226     -0.008330
      0.00000     26.36552      1.84817        -0.000000     -0.036681     -0.016765
      0.00000      3.98002      1.04337        -0.000000     -0.032390     -0.014804
      2.14340     21.64867      2.04896        -0.000000      0.018226      0.008330
      2.14340     -0.23235      1.47474         0.000000     -0.000148     -0.000068
      2.14340     32.81431      2.43897        -0.000000      0.032390      0.014804
      2.14340     10.42881      1.63417        -0.000000      0.036681      0.016765
 -----------------------------------------------------------------------------------
    total drift:                                0.000000     -0.000707     -0.000632
```

Its 20 atoms have −367.6908 eV, or −18.38454 eV each, and its largest force is 0.040 eV/Å. Those leftover forces are taken off the slab's, and the work that they do is added back to its energy, so that only the face moves the atoms.

The slab's point 1:

```
       N       E                     dE             d eps       ncg     rms          rms(c)
DAV:   1    -0.146174171226E+04   -0.14617E+04   -0.51548E+01  6705   0.182E+01    0.187E+01
DAV:   2    -0.153902408842E+04   -0.77282E+02   -0.17137E+02  7950   0.285E+01    0.440E+01
DAV:   3    -0.144973008706E+04    0.89294E+02   -0.11962E+02  7740   0.158E+01    0.141E+01
DAV:   4    -0.145107541154E+04   -0.13453E+01   -0.18142E+01  7425   0.102E+01    0.877E+00
DAV:   5    -0.145121190716E+04   -0.13650E+00   -0.36122E+00  8010   0.480E+00    0.696E+00
DAV:   6    -0.145129582608E+04   -0.83919E-01   -0.17856E+00  8205   0.411E+00    0.628E+00
DAV:   7    -0.145124777138E+04    0.48055E-01   -0.28018E+00  7680   0.333E+00    0.532E+00
DAV:   8    -0.145112302245E+04    0.12475E+00   -0.23164E+00  7305   0.322E+00    0.299E+00
DAV:   9    -0.145107555472E+04    0.47468E-01   -0.70275E-01  7905   0.228E+00    0.146E+00
DAV:  10    -0.145106840007E+04    0.71546E-02   -0.14024E-01  7755   0.122E+00    0.891E-01
DAV:  11    -0.145106383889E+04    0.45612E-02   -0.54458E-02  7755   0.744E-01    0.586E-01
DAV:  12    -0.145106818268E+04   -0.43438E-02   -0.41336E-02  7965   0.574E-01    0.595E-01
DAV:  13    -0.145106653339E+04    0.16493E-02   -0.21664E-02  7710   0.461E-01    0.240E-01
DAV:  14    -0.145106892461E+04   -0.23912E-02   -0.57015E-03  7950   0.216E-01    0.234E-01
DAV:  15    -0.145107017528E+04   -0.12507E-02   -0.24181E-03  7560   0.136E-01    0.170E-01
DAV:  16    -0.145107385283E+04   -0.36776E-02   -0.20860E-03  7320   0.104E-01    0.112E-01
DAV:  17    -0.145107737128E+04   -0.35184E-02   -0.21507E-03  7245   0.923E-02    0.771E-02
DAV:  18    -0.145107970396E+04   -0.23327E-02   -0.11051E-03  6600   0.687E-02    0.543E-02
DAV:  19    -0.145108535604E+04   -0.56521E-02   -0.29434E-03  6450   0.794E-02    0.448E-02
DAV:  20    -0.145108797530E+04   -0.26193E-02   -0.18543E-03  6015   0.620E-02    0.365E-02
DAV:  21    -0.145108901494E+04   -0.10396E-02   -0.44304E-04  5220   0.499E-02    0.291E-02
DAV:  22    -0.145109174847E+04   -0.27335E-02   -0.14406E-03  6120   0.572E-02    0.229E-02
DAV:  23    -0.145109312728E+04   -0.13788E-02   -0.94228E-04  4875   0.461E-02    0.173E-02
DAV:  24    -0.145109416342E+04   -0.10361E-02   -0.78072E-04  5205   0.448E-02    0.133E-02
DAV:  25    -0.145109460948E+04   -0.44605E-03   -0.53702E-04  5085   0.445E-02    0.108E-02
DAV:  26    -0.145109483572E+04   -0.22624E-03   -0.18834E-04  4575   0.364E-02    0.104E-02
DAV:  27    -0.145109490200E+04   -0.66288E-04   -0.97695E-05  4380   0.342E-02    0.698E-03
DAV:  28    -0.145109503019E+04   -0.12819E-03   -0.84095E-05  4350   0.294E-02    0.556E-03
DAV:  29    -0.145109508895E+04   -0.58757E-04   -0.64485E-05  4230   0.268E-02    0.472E-03
DAV:  30    -0.145109517515E+04   -0.86203E-04   -0.26368E-05  3990   0.227E-02    0.362E-03
DAV:  31    -0.145109526593E+04   -0.90776E-04   -0.29255E-05  4020   0.206E-02    0.350E-03
DAV:  32    -0.145109536932E+04   -0.10339E-03   -0.24769E-05  3945   0.197E-02    0.209E-03
DAV:  33    -0.145109545246E+04   -0.83141E-04   -0.24048E-05  3930   0.178E-02    0.144E-03
DAV:  34    -0.145109551656E+04   -0.64093E-04   -0.20897E-05  3870   0.173E-02    0.932E-04
DAV:  35    -0.145109553737E+04   -0.20812E-04   -0.10773E-05  3540   0.145E-02
   1 F= -.14510955E+04 E0= -.14507679E+04  d E =-.655190E+00

  FREE ENERGIE OF THE ION-ELECTRON SYSTEM (eV)
  ---------------------------------------------------
  free  energy   TOTEN  =     -1451.09553737 eV

  energy  without entropy=    -1450.44034704  energy(sigma->0) =    -1450.76794220

 POSITION                                       TOTAL-FORCE (eV/Angst)
 -----------------------------------------------------------------------------------
      2.14340      4.78342      8.11801         0.000000      0.077033     -0.132089
      2.14340     15.90669      8.55264         0.000000      0.022605     -0.131861
      2.14340     27.07259      8.94592        -0.000000     -0.014161     -0.083611
      0.00000      6.32846     11.19135         0.000000      0.212514      0.117699
      0.00000     17.54451     11.60393        -0.000000      0.170701      0.077425
      2.14340      2.66129     11.80146         0.000000     -0.020536     -0.022252
      0.00000     28.81454     12.00782         0.000000      0.063077     -0.009745
      2.14340     13.88455     12.23870         0.000000     -0.138832     -0.081707
      2.14340     25.11801     12.65905        -0.000000     -0.170480     -0.100904
      0.00000      4.47090     14.94111        -0.000000     -0.087275      0.094507
      0.00000     15.69062     15.35584         0.000000     -0.088324      0.099931
      2.14340      0.97009     15.69771         0.000000      0.148827      0.027369
      0.00000     26.91423     15.77235        -0.000000     -0.148827     -0.027369
      2.14340     12.19371     16.11421        -0.000000      0.088324     -0.099931
      2.14340     23.41343     16.52894         0.000000      0.087275     -0.094507
      0.00000      2.76632     18.81100         0.000000      0.170480      0.100904
      0.00000     13.99978     19.23136        -0.000000      0.138832      0.081707
      2.14340     40.31913     19.46224         0.000000     -0.063077      0.009745
      0.00000     25.22304     19.66859        -0.000000      0.020536      0.022252
      2.14340     10.33982     19.86612         0.000000     -0.170701     -0.077425
      2.14340     21.55587     20.27870        -0.000000     -0.212514     -0.117699
      0.00000      0.81174     22.52413         0.000000      0.014161      0.083611
      0.00000     11.97764     22.91742        -0.000000     -0.022605      0.131861
      0.00000     23.10091     23.35204        -0.000000     -0.077033      0.132089
      0.00000      5.80598      8.73981        -0.000000     -0.189754     -0.020136
      0.00000     16.94622      9.16502         0.000000     -0.208392     -0.016382
      0.00000     28.05675      9.60878         0.000000     -0.090505     -0.037482
      2.14340      4.94741     10.65954        -0.000000      0.222525     -0.127346
      2.14340     16.14767     11.07858         0.000000      0.204707     -0.143892
      2.14340     27.36991     11.48002        -0.000000      0.102955     -0.099755
      0.00000      4.02696     12.41991        -0.000000      0.139797     -0.045813
      0.00000     15.24001     12.83608        -0.000000      0.159301     -0.067437
      0.00000     26.49364     13.22345        -0.000000      0.021974      0.042014
      2.14340      3.17269     14.34775         0.000000      0.020173     -0.079062
      2.14340     14.38766     14.76031        -0.000000      0.049991      0.041187
      2.14340     25.60264     15.17287        -0.000000      0.134521      0.038014
      0.00000      2.28168     16.29718         0.000000     -0.134521     -0.038014
      0.00000     13.49666     16.70974         0.000000     -0.049991     -0.041187
      0.00000     24.71164     17.12230         0.000000     -0.020173      0.079062
      2.14340      1.39068     18.24661         0.000000     -0.021974     -0.042014
      2.14340     12.64432     18.63398         0.000000     -0.159301      0.067437
      2.14340     23.85737     19.05014         0.000000     -0.139797      0.045813
      0.00000      0.51442     19.99003         0.000000     -0.102955      0.099755
      0.00000     11.73666     20.39147        -0.000000     -0.204707      0.143892
      0.00000     22.93692     20.81051        -0.000000     -0.222525      0.127346
      2.14340     41.07691     21.86128        -0.000000      0.090505      0.037482
      2.14340     10.93811     22.30504        -0.000000      0.208392      0.016382
      2.14340     22.07835     22.73024         0.000000      0.189754      0.020136
      0.00000      2.36309      9.13131         0.000000     -0.112120     -0.124232
      0.00000     13.44184      9.55485        -0.000000      0.060752     -0.051399
      2.14340     39.36286      9.76187        -0.000000     -0.063426     -0.016190
      2.14340      8.57779      9.84744        -0.000000     -0.207494     -0.014155
      0.00000     24.62097      9.97796        -0.000000      0.056300     -0.024372
      0.00000     35.27502     10.24080        -0.000000      0.013878     -0.006296
      2.14340     19.77557     10.26204        -0.000000     -0.198538     -0.022930
      2.14340     30.84015     10.45478         0.000000      0.058757     -0.045971
      0.00000      0.41602     13.08780        -0.000000     -0.064777     -0.020888
      0.00000     11.58166     13.47781         0.000000     -0.148329     -0.051610
      2.14340     37.45299     13.51917         0.000000     -0.007871     -0.031050
      2.14340      6.86481     13.67860         0.000000      0.102483      0.345314
      0.00000     22.80152     13.89260         0.000000     -0.131446     -0.065413
      0.00000     33.46268     14.05203        -0.000000     -0.103417     -0.156035
      2.14340     18.08467     14.09339         0.000000      0.082300      0.335013
      2.14340     29.25031     14.48340         0.000000      0.166985      0.349418
      0.00000     39.88336     16.98665        -0.000000     -0.166985     -0.349418
      0.00000      9.79966     17.37666        -0.000000     -0.082300     -0.335013
      2.14340     35.67098     17.41802         0.000000      0.103417      0.156035
      2.14340      5.08281     17.57745        -0.000000      0.131446      0.065413
      0.00000     21.01952     17.79145         0.000000     -0.102483     -0.345314
      0.00000     31.68068     17.95089        -0.000000      0.007871      0.031050
      2.14340     16.30267     17.99224        -0.000000      0.148329      0.051610
      2.14340     27.46831     18.38225         0.000000      0.064777      0.020888
      0.00000     38.29351     21.01528         0.000000     -0.058757      0.045971
      0.00000      8.10876     21.20801         0.000000      0.198538      0.022930
      2.14340     33.85865     21.22925         0.000000     -0.013878      0.006296
      2.14340      3.26336     21.49209         0.000000     -0.056300      0.024372
      0.00000     19.30654     21.62261         0.000000      0.207494      0.014155
      0.00000     29.77080     21.70819         0.000000      0.063426      0.016190
      2.14340     14.44249     21.91521         0.000000     -0.060752      0.051399
      2.14340     25.52124     22.33874        -0.000000      0.112120      0.124232
 -----------------------------------------------------------------------------------
    total drift:                                0.000000      0.001556      0.001910
```

For each point the relaxation's driver returned the following. Its force is the largest on a free atom, after the crystal's are taken off.

| Point | Energy (eV) | Work added back (eV) | Largest force (eV/Å) | Surface energy (J/m²) | Expected further fall (J/m²) | Electronic cycles |
| --- | --- | --- | --- | --- | --- | --- |
| 1 | −1450.7679 | −0.0348 | 0.268 | 0.9043 | 0.0134 | 35 |

At the lowest point, γ = (E_slab + W − N e_crystal)/2A = (−1450.7679 + (−0.0348) − 80 × (−18.38454))/(2 × 176.83) = 0.05644 eV/Å², or 0.904 J/m². PET-MAD gave 0.880. The largest force on a held atom is 0.39 eV/Å. No step was taken in DFT, so this is its energy at PET-MAD's geometry, and a step is expected to gain 0.0134 J/m².

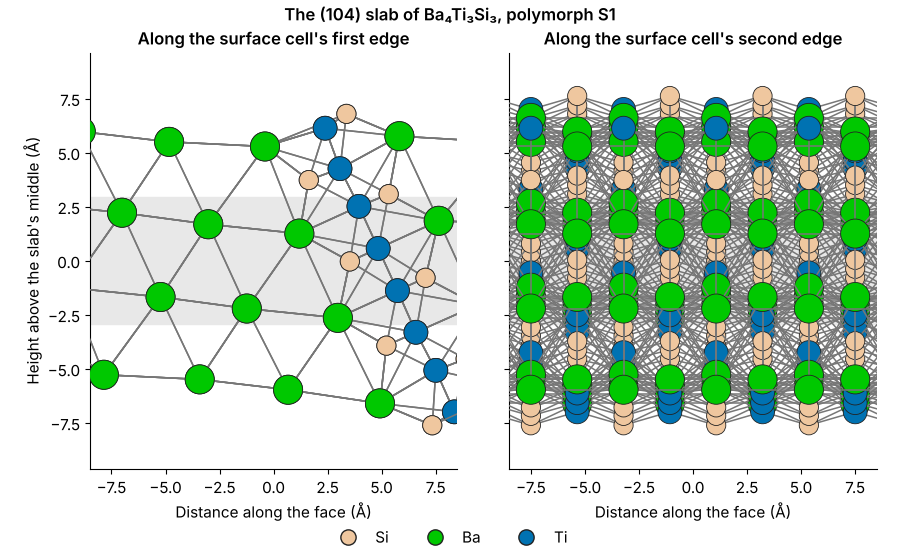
The (104) slab as PET-MAD relaxed it, seen edge on from two directions, with vacuum above and below. The grey band spans the atoms that were held where the crystal has them.

To test the thickness, the same cut is relaxed in PET-MAD with more repeats and a deeper skin of free atoms, in the cut's own symmetry. It returned:

| Atoms | Thickness (Å) | Energy (eV) | Crystal's energy per atom (eV) | γ (J/m²) |
| --- | --- | --- | --- | --- |
| 80 | 15.67 | −401.7079 | −5.264166 | 0.8800 |
| 100 | 19.57 | −507.2550 | −5.264166 | 0.8681 |

Once relaxed it has Si outermost. The atom that moved most is Ti 27, by 0.36 Å. The atoms are numbered in the order of VASP's output. In the table x and y lie in the face and z is the height above the slab's middle, all in Å. The move is from the atom's place in the crystal, and a positive outward move is away from the middle. Neighbours are counted out to the bonds' cutoffs.

| Atom | x | y | z | Move | Outward | Neighbours in the crystal, as cut and relaxed |
| --- | --- | --- | --- | --- | --- | --- |
| Si 1 | 2.143 | 4.783 | −7.617 | 0.331 | −0.218 | 8, 5, 6 |
| Si 2 | 2.143 | 15.907 | −7.182 | 0.279 | −0.236 | 8, 5, 5 |
| Si 3 | 2.143 | 27.073 | −6.789 | 0.235 | −0.215 | 8, 5, 6 |
| Si 4 | 0.000 | 6.328 | −4.544 | 0.167 | −0.149 | 8, 8, 8 |
| Si 5 | 0.000 | 17.545 | −4.131 | 0.164 | −0.147 | 8, 8, 8 |
| Si 6 | 2.143 | 2.661 | −3.934 | 0.091 | −0.003 | 8, 8, 8 |
| Si 7 | 0.000 | 28.815 | −3.727 | 0.179 | −0.134 | 8, 8, 8 |
| Si 8 | 2.143 | 13.885 | −3.496 | 0.094 | −0.023 | 8, 8, 8 |
| Si 9 | 2.143 | 25.118 | −3.076 | 0.083 | −0.029 | 8, 8, 8 |
| Si 10 | 0.000 | 4.471 | −0.794 | held |  | 8, 8, 8 |
| Si 11 | 0.000 | 15.691 | −0.379 | held |  | 8, 8, 8 |
| Si 12 | 2.143 | 0.970 | −0.037 | held |  | 8, 8, 8 |
| Si 13 | 0.000 | 26.914 | 0.037 | held |  | 8, 8, 8 |
| Si 14 | 2.143 | 12.194 | 0.379 | held |  | 8, 8, 8 |
| Si 15 | 2.143 | 23.413 | 0.794 | held |  | 8, 8, 8 |
| Si 16 | 0.000 | 2.766 | 3.076 | 0.083 | −0.029 | 8, 8, 8 |
| Si 17 | 0.000 | 14.000 | 3.496 | 0.094 | −0.023 | 8, 8, 8 |
| Si 18 | 2.143 | 40.319 | 3.727 | 0.179 | −0.134 | 8, 8, 8 |
| Si 19 | 0.000 | 25.223 | 3.934 | 0.091 | −0.003 | 8, 8, 8 |
| Si 20 | 2.143 | 10.340 | 4.131 | 0.164 | −0.147 | 8, 8, 8 |
| Si 21 | 2.143 | 21.556 | 4.544 | 0.167 | −0.149 | 8, 8, 8 |
| Si 22 | 0.000 | 0.812 | 6.789 | 0.235 | −0.215 | 8, 5, 6 |
| Si 23 | 0.000 | 11.978 | 7.182 | 0.279 | −0.236 | 8, 5, 5 |
| Si 24 | 0.000 | 23.101 | 7.617 | 0.331 | −0.218 | 8, 5, 6 |
| Ti 25 | 0.000 | 5.806 | −6.995 | 0.244 | −0.240 | 12, 8, 8 |
| Ti 26 | 0.000 | 16.946 | −6.570 | 0.278 | −0.253 | 12, 8, 8 |
| Ti 27 | 0.000 | 28.057 | −6.126 | 0.359 | −0.284 | 12, 8, 8 |
| Ti 28 | 2.143 | 4.947 | −5.075 | 0.211 | −0.211 | 12, 12, 12 |
| Ti 29 | 2.143 | 16.148 | −4.656 | 0.218 | −0.217 | 12, 12, 12 |
| Ti 30 | 2.143 | 27.370 | −4.255 | 0.207 | −0.206 | 12, 12, 12 |
| Ti 31 | 0.000 | 4.027 | −3.315 | 0.043 | −0.022 | 12, 12, 12 |
| Ti 32 | 0.000 | 15.240 | −2.899 | 0.046 | −0.025 | 12, 12, 12 |
| Ti 33 | 0.000 | 26.494 | −2.512 | held |  | 12, 12, 12 |
| Ti 34 | 2.143 | 3.173 | −1.387 | held |  | 12, 12, 12 |
| Ti 35 | 2.143 | 14.388 | −0.975 | held |  | 12, 12, 12 |
| Ti 36 | 2.143 | 25.603 | −0.562 | held |  | 12, 12, 12 |
| Ti 37 | 0.000 | 2.282 | 0.562 | held |  | 12, 12, 12 |
| Ti 38 | 0.000 | 13.497 | 0.975 | held |  | 12, 12, 12 |
| Ti 39 | 0.000 | 24.712 | 1.387 | held |  | 12, 12, 12 |
| Ti 40 | 2.143 | 1.391 | 2.512 | held |  | 12, 12, 12 |
| Ti 41 | 2.143 | 12.644 | 2.899 | 0.046 | −0.025 | 12, 12, 12 |
| Ti 42 | 2.143 | 23.857 | 3.315 | 0.043 | −0.022 | 12, 12, 12 |
| Ti 43 | 0.000 | 0.514 | 4.255 | 0.207 | −0.206 | 12, 12, 12 |
| Ti 44 | 0.000 | 11.737 | 4.656 | 0.218 | −0.217 | 12, 12, 12 |
| Ti 45 | 0.000 | 22.937 | 5.075 | 0.211 | −0.211 | 12, 12, 12 |
| Ti 46 | 2.143 | 41.077 | 6.126 | 0.359 | −0.284 | 12, 8, 8 |
| Ti 47 | 2.143 | 10.938 | 6.570 | 0.278 | −0.253 | 12, 8, 8 |
| Ti 48 | 2.143 | 22.078 | 6.995 | 0.244 | −0.240 | 12, 8, 8 |
| Ba 49 | 0.000 | 2.363 | −6.604 | 0.175 | +0.058 | 16, 13, 13 |
| Ba 50 | 0.000 | 13.442 | −6.180 | 0.082 | +0.024 | 16, 13, 13 |
| Ba 51 | 2.143 | 39.363 | −5.973 | 0.191 | −0.142 | 12, 9, 9 |
| Ba 52 | 2.143 | 8.578 | −5.888 | 0.097 | −0.068 | 16, 12, 13 |
| Ba 53 | 0.000 | 24.621 | −5.757 | 0.041 | +0.016 | 16, 13, 13 |
| Ba 54 | 0.000 | 35.275 | −5.494 | 0.093 | −0.088 | 12, 9, 9 |
| Ba 55 | 2.143 | 19.776 | −5.473 | 0.113 | −0.068 | 16, 12, 12 |
| Ba 56 | 2.143 | 30.840 | −5.280 | 0.232 | +0.130 | 16, 12, 13 |
| Ba 57 | 0.000 | 0.416 | −2.647 | held |  | 16, 16, 16 |
| Ba 58 | 0.000 | 11.582 | −2.257 | held |  | 16, 16, 16 |
| Ba 59 | 2.143 | 37.453 | −2.216 | held |  | 12, 12, 12 |
| Ba 60 | 2.143 | 6.865 | −2.056 | held |  | 16, 16, 16 |
| Ba 61 | 0.000 | 22.802 | −1.842 | held |  | 16, 16, 16 |
| Ba 62 | 0.000 | 33.463 | −1.683 | held |  | 12, 12, 12 |
| Ba 63 | 2.143 | 18.085 | −1.642 | held |  | 16, 16, 16 |
| Ba 64 | 2.143 | 29.250 | −1.252 | held |  | 16, 16, 16 |
| Ba 65 | 0.000 | 39.883 | 1.252 | held |  | 16, 16, 16 |
| Ba 66 | 0.000 | 9.800 | 1.642 | held |  | 16, 16, 16 |
| Ba 67 | 2.143 | 35.671 | 1.683 | held |  | 12, 12, 12 |
| Ba 68 | 2.143 | 5.083 | 1.842 | held |  | 16, 16, 16 |
| Ba 69 | 0.000 | 21.020 | 2.056 | held |  | 16, 16, 16 |
| Ba 70 | 0.000 | 31.681 | 2.216 | held |  | 12, 12, 12 |
| Ba 71 | 2.143 | 16.303 | 2.257 | held |  | 16, 16, 16 |
| Ba 72 | 2.143 | 27.468 | 2.647 | held |  | 16, 16, 16 |
| Ba 73 | 0.000 | 38.294 | 5.280 | 0.232 | +0.130 | 16, 12, 13 |
| Ba 74 | 0.000 | 8.109 | 5.473 | 0.113 | −0.068 | 16, 12, 12 |
| Ba 75 | 2.143 | 33.859 | 5.494 | 0.093 | −0.088 | 12, 9, 9 |
| Ba 76 | 2.143 | 3.263 | 5.757 | 0.041 | +0.016 | 16, 13, 13 |
| Ba 77 | 0.000 | 19.307 | 5.888 | 0.097 | −0.068 | 16, 12, 13 |
| Ba 78 | 0.000 | 29.771 | 5.973 | 0.191 | −0.142 | 12, 9, 9 |
| Ba 79 | 2.143 | 14.442 | 6.180 | 0.082 | +0.024 | 16, 13, 13 |
| Ba 80 | 2.143 | 25.521 | 6.604 | 0.175 | +0.058 | 16, 13, 13 |

These are the cut slab's bonds that have an atom within 2 Å of the outermost ones, with the same pairs of atoms after relaxing.

| Bond | Count | Mean and range as cut (Å) | Relaxed (Å) |
| --- | --- | --- | --- |
| Ba–Ba | 44 | 4.640 (4.29 to 5.18) | 4.662 (4.20 to 5.32) |
| Ba–Si | 28 | 3.444 (3.42 to 3.45) | 3.425 (3.39 to 3.47) |
| Ba–Ti | 38 | 3.741 (3.71 to 3.76) | 3.677 (3.46 to 3.80) |
| Si–Ti | 24 | 2.579 (2.58) | 2.492 (2.45 to 2.55) |
| Ti–Ti | 12 | 3.031 (3.03) | 2.971 (2.93 to 3.00) |

The surface stress f is the face's pull on the crystal along it. VASP printed these stresses for the slab's lowest point and then for the crystal, where a negative one is tension. x and y are those of the coordinates above, in which the surface cell's edges are (4.287, 0.000) and (0.000, 41.249) Å.

```
  Direction    XX          YY          ZZ          XY          YZ          ZX
  in kB       0.36959    -1.92553     1.87779     0.00000     0.55850     0.00000

  Direction    XX          YY          ZZ          XY          YZ          ZX
  in kB      -3.47243    -1.39554    -3.03856     0.00000     0.94926     0.00000
```

With the slab's cell of 5564.8 Å³, and the 2757.7 Å³ that its atoms fill in the crystal, f = −0.01 (σ_slab V_slab − σ_crystal V_crystal)/2A in N/m. So f_xx = −0.01 × (0.370 × 5564.8 − (−3.472) × 2757.7)/(2 × 176.83) = −0.33 N/m, and likewise f_yy = 0.19 and f_xy = 0.00. Its principal values are −0.33 and 0.19 N/m. A positive value means that the face would shrink, and each is the mean of the slab's two sides.

The error bar of this face's principal stresses, in N/m, is 0.068 for the mesh, as tested on (001). It leaves out the thickness and the held atoms.

By Tersoff and Hamann's rule, an STM's current follows the density of the states between the Fermi level and the bias, at the tip. The tip is set to follow the density that those states have on average 2.5 Å above the outermost atom, or 8 times their largest near 5 Å if that is more. From VASP's partial densities the program returned:

| States | Window on the slab's zero (eV) | Levels in it | Density followed (e/Å³) | Lowest and highest tip (Å) | Corrugation (Å) |
| --- | --- | --- | --- | --- | --- |
| filled | 0.28 to 0.78 | 89 | 8.48e−05 | 1.48 and 3.00 | 1.52 |
| empty | 0.78 to 1.28 | 136 | 3.89e−04 | 1.17 and 3.24 | 2.07 |

The tip is kept between −2.0 and 5 Å. An image that rests on few levels depends on the k-mesh.

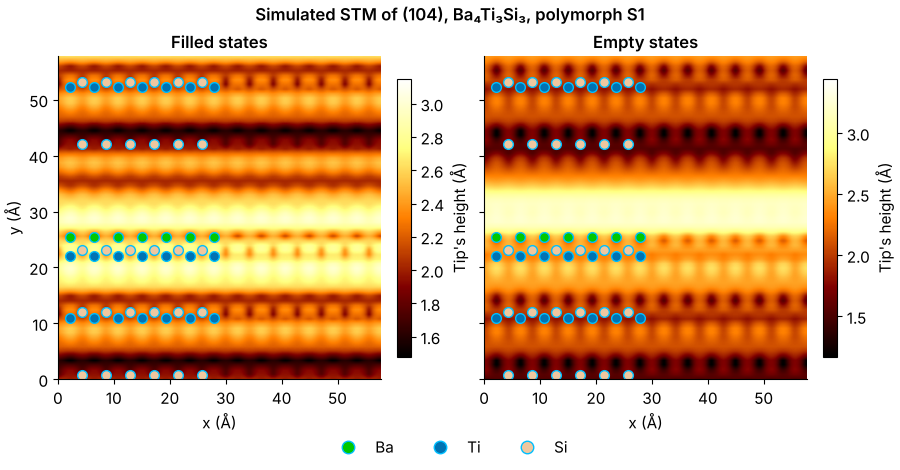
The (104) slab's upper side in a simulated constant-current STM, from its filled and empty states within 0.5 eV of the Fermi level. Heights are from the outermost atom, and the atoms within 1.2 Å of that are marked in the left half.

#### The (110) face

The slab has 80 atoms in 4 repeats of the crystal, and as cut is 12.1 Å thick between its outermost atoms, with 15.8 Å of vacuum. Its surface cell is 6.062 by 37.516 Å at 90.0°, with an area of 227.44 Å², and its k-mesh is 6×1×1. The cut breaks 12 Si–Ti bonds, 12 Ba–Ti bonds, 6 Ti–Ti bonds, 12 Ba–Si bonds and 26 Ba–Ba bonds in each surface cell. For speed the projectors are applied in real space, here and in the crystal's run. Its two sides differ, so a dipole correction is applied, and the energy is the mean of the two. The 34 atoms nearest the middle are held.

The crystal itself is calculated first, in a cell with the same surface vectors and a 6×1×11 mesh, so that errors of the mesh cancel. VASP printed:

```
  FREE ENERGIE OF THE ION-ELECTRON SYSTEM (eV)
  ---------------------------------------------------
  free  energy   TOTEN  =      -367.76951625 eV

  energy  without entropy=     -367.60372554  energy(sigma->0) =     -367.68662089

 POSITION                                       TOTAL-FORCE (eV/Angst)
 -----------------------------------------------------------------------------------
      4.54683      9.81403      0.75780         0.000000      0.020513      0.000000
      4.54683     30.57187      0.75780        -0.000000     -0.014949     -0.000000
      1.51561      6.94455      0.75780         0.000000      0.014949     -0.000000
      1.51561     27.70239      0.75780         0.000000     -0.020513     -0.000000
      4.54683     20.19081      0.75780         0.000000     -0.013283     -0.000000
      1.51561     17.32561      0.75780         0.000000      0.013283      0.000000
      6.06244     18.75821      2.27341        -0.000000      0.000000      0.000000
      3.03122     18.75821      2.27341        -0.000000      0.000000     -0.000000
      3.03122      8.38665      2.27341        -0.000000     -0.019141     -0.000000
      3.03122     29.12978      2.27341        -0.000000      0.019141     -0.000000
      6.06244     29.12978      2.27341         0.000000      0.019141      0.000000
      6.06244      8.38665      2.27341        -0.000000     -0.019141      0.000000
      4.54683     35.81258      0.75780         0.000000      0.000645     -0.000000
      4.54683     15.67301      0.75780        -0.000000     -0.021966     -0.000000
      4.54683     26.04994      0.75780         0.000000     -0.038292     -0.000000
      4.54683      5.35569      0.75780         0.000000     -0.031890     -0.000000
      1.51561     21.84341      0.75780         0.000000      0.021966     -0.000000
      1.51561      1.70385      0.75780         0.000000     -0.000645     -0.000000
      1.51561     32.16073      0.75780        -0.000000      0.031890     -0.000000
      1.51561     11.46648      0.75780        -0.000000      0.038292     -0.000000
 -----------------------------------------------------------------------------------
    total drift:                               -0.000215      0.000009     -0.000585
```

Its 20 atoms have −367.6866 eV, or −18.38433 eV each, and its largest force is 0.038 eV/Å. Those leftover forces are taken off the slab's, and the work that they do is added back to its energy, so that only the face moves the atoms.

The slab's point 1:

```
       N       E                     dE             d eps       ncg     rms          rms(c)
DAV:   1    -0.144665202505E+04   -0.14467E+04   -0.31841E+01  5220   0.147E+01    0.120E+01
DAV:   2    -0.145590235289E+04   -0.92503E+01   -0.43664E+01  6240   0.129E+01    0.252E+01
DAV:   3    -0.144417318337E+04    0.11729E+02   -0.32064E+01  6015   0.961E+00    0.979E+00
DAV:   4    -0.144566375670E+04   -0.14906E+01   -0.92358E+00  6165   0.509E+00    0.968E+00
DAV:   5    -0.144511616676E+04    0.54759E+00   -0.92226E+00  6390   0.401E+00    0.729E+00
DAV:   6    -0.144506563316E+04    0.50534E-01   -0.50802E+00  6075   0.267E+00    0.480E+00
DAV:   7    -0.144503143273E+04    0.34200E-01   -0.21673E+00  6165   0.305E+00    0.343E+00
DAV:   8    -0.144490402198E+04    0.12741E+00   -0.94412E-01  6195   0.224E+00    0.142E+00
DAV:   9    -0.144491042053E+04   -0.63985E-02   -0.20152E-01  6360   0.118E+00    0.111E+00
DAV:  10    -0.144490499726E+04    0.54233E-02   -0.86756E-02  6255   0.737E-01    0.741E-01
DAV:  11    -0.144490736851E+04   -0.23712E-02   -0.25607E-02  6225   0.484E-01    0.543E-01
DAV:  12    -0.144491380411E+04   -0.64356E-02   -0.20534E-02  6330   0.422E-01    0.400E-01
DAV:  13    -0.144491702810E+04   -0.32240E-02   -0.90488E-03  6525   0.304E-01    0.222E-01
DAV:  14    -0.144491889328E+04   -0.18652E-02   -0.57454E-03  6330   0.169E-01    0.149E-01
DAV:  15    -0.144492133399E+04   -0.24407E-02   -0.19834E-03  5955   0.122E-01    0.104E-01
DAV:  16    -0.144492437708E+04   -0.30431E-02   -0.12220E-03  5505   0.858E-02    0.791E-02
DAV:  17    -0.144492738991E+04   -0.30128E-02   -0.12581E-03  5265   0.706E-02    0.549E-02
DAV:  18    -0.144492972892E+04   -0.23390E-02   -0.91940E-04  5115   0.628E-02    0.393E-02
DAV:  19    -0.144493177884E+04   -0.20499E-02   -0.61772E-04  4275   0.589E-02    0.295E-02
DAV:  20    -0.144493369856E+04   -0.19197E-02   -0.66571E-04  4530   0.549E-02    0.215E-02
DAV:  21    -0.144493544153E+04   -0.17430E-02   -0.73269E-04  4635   0.560E-02    0.196E-02
DAV:  22    -0.144493681371E+04   -0.13722E-02   -0.62022E-04  4140   0.494E-02    0.161E-02
DAV:  23    -0.144493809901E+04   -0.12853E-02   -0.75520E-04  4320   0.500E-02    0.124E-02
DAV:  24    -0.144493881911E+04   -0.72010E-03   -0.60158E-04  4410   0.509E-02    0.106E-02
DAV:  25    -0.144493914601E+04   -0.32689E-03   -0.27059E-04  3975   0.444E-02    0.803E-03
DAV:  26    -0.144493936544E+04   -0.21943E-03   -0.25351E-04  4005   0.402E-02    0.763E-03
DAV:  27    -0.144493950005E+04   -0.13462E-03   -0.10275E-04  3735   0.374E-02    0.533E-03
DAV:  28    -0.144493960647E+04   -0.10642E-03   -0.10143E-04  3720   0.303E-02    0.454E-03
DAV:  29    -0.144493971953E+04   -0.11305E-03   -0.58321E-05  3585   0.281E-02    0.395E-03
DAV:  30    -0.144493978934E+04   -0.69812E-04   -0.31601E-05  3315   0.219E-02    0.293E-03
DAV:  31    -0.144493985532E+04   -0.65984E-04   -0.18305E-05  3090   0.214E-02    0.226E-03
DAV:  32    -0.144493992673E+04   -0.71408E-04   -0.20381E-05  3075   0.182E-02    0.159E-03
DAV:  33    -0.144493997413E+04   -0.47398E-04   -0.10205E-05  2970   0.179E-02    0.130E-03
DAV:  34    -0.144494001592E+04   -0.41793E-04   -0.17622E-05  3075   0.160E-02    0.759E-04
DAV:  35    -0.144494004401E+04   -0.28086E-04   -0.16619E-05  3105   0.155E-02    0.598E-04
DAV:  36    -0.144494006762E+04   -0.23607E-04   -0.62786E-06  2790   0.129E-02
   1 F= -.14449401E+04 E0= -.14446935E+04  d E =-.493050E+00

  FREE ENERGIE OF THE ION-ELECTRON SYSTEM (eV)
  ---------------------------------------------------
  free  energy   TOTEN  =     -1444.94006762 eV

  energy  without entropy=    -1444.44701724  energy(sigma->0) =    -1444.69354243

 dipolmoment           0.000000      0.000000      0.197193 electrons x Angstroem

 POSITION                                       TOTAL-FORCE (eV/Angst)
 -----------------------------------------------------------------------------------
      4.54683      9.69191      9.54484         0.000000      0.339386     -0.094675
      4.54683     30.71268      9.48150         0.000000      0.251856     -0.083111
      1.51561      7.16082      9.50320         0.000000     -0.279549     -0.105091
      1.51561     27.55577      9.53006         0.000000     -0.068838     -0.029792
      4.54683     19.92683      9.49658         0.000000      0.317033     -0.092709
      1.51561     17.42409      9.53781         0.000000     -0.335735     -0.058026
      1.51561      9.81403     12.44683         0.000000      0.426795      0.357334
      1.51561     30.57187     12.44683         0.000000     -0.010986     -0.084295
      4.54683      6.94455     12.44683         0.000000     -0.392248      0.205407
      4.54683     27.70239     12.44683         0.000000     -0.273891      0.068310
      1.51561     20.19081     12.44683         0.000000      0.354206      0.210496
      4.54683     17.32561     12.44683         0.000000     -0.486850      0.418570
      4.54683      9.81403     15.47805         0.000000      0.148381     -0.027363
      4.54683     30.57187     15.47805         0.000000      0.470110     -0.295820
      1.51561      6.94455     15.47805         0.000000     -0.067529      0.004100
      1.51561     27.70239     15.47805         0.000000     -0.389669     -0.287679
      4.54683     20.19081     15.47805         0.000000      0.187830     -0.080444
      1.51561     17.32561     15.47805         0.000000     -0.129558     -0.039554
      1.51561      9.93744     18.40314         0.000000      0.261505     -0.007845
      1.51561     30.40166     18.40409         0.000000      0.324847      0.119835
      4.54683      6.79492     18.43841         0.000000     -0.253531      0.049994
      4.54683     27.91316     18.41815         0.000000     -0.354941      0.103247
      1.51561     20.39439     18.39760         0.000000      0.199343      0.012323
      4.54683     17.20680     18.40785         0.000000     -0.261374      0.007376
      5.97926     29.04636      8.25377         0.110553     -0.017431      0.041500
      3.11440     29.04636      8.25377        -0.110553     -0.017431      0.041500
      0.01141     18.72439     11.01031        -0.011573      0.032700      0.002105
      3.01981     18.72439     11.01031         0.011573      0.032700      0.002105
      3.03476      8.39451     11.00498         0.017046      0.005334      0.015876
      6.05890      8.39451     11.00498        -0.017046      0.005334      0.015876
      3.04596     29.12627     10.94628         0.043021     -0.074254     -0.199928
      6.04770     29.12627     10.94628        -0.043021     -0.074254     -0.199928
      3.03122     18.75821     13.96244        -0.014302      0.005830      0.084004
      6.06244     18.75821     13.96244         0.014302      0.005830      0.084004
      6.06244      8.38665     13.96244         0.003388     -0.027133      0.103345
      3.03122      8.38665     13.96244        -0.003388     -0.027133      0.103345
      6.06244     29.12978     13.96244        -0.005969      0.027397     -0.087852
      3.03122     29.12978     13.96244         0.005969      0.027397     -0.087852
      0.00691     18.77475     16.96928         0.032974      0.010242      0.265539
      3.02431     18.77475     16.96928        -0.032974      0.010242      0.265539
      3.04156      8.37499     16.97931         0.015092      0.053825      0.181562
      6.05210      8.37499     16.97931        -0.015092      0.053825      0.181562
      3.03207     29.14222     16.91008        -0.011351      0.004627     -0.090503
      6.06159     29.14222     16.91008         0.011351      0.004627     -0.090503
      3.02520     18.79820     19.63515        -0.017649     -0.011007      0.011816
      0.00602     18.79820     19.63515         0.017649     -0.011007      0.011816
      6.03440      8.40885     19.67162        -0.013765      0.004415     -0.007714
      3.05926      8.40885     19.67162         0.013765      0.004415     -0.007714
      4.54683     35.77651      9.38898         0.000000     -0.024773     -0.046820
      4.54683     16.15754      9.14860         0.000000      0.302745     -0.024897
      4.54683     25.99518      9.39263         0.000000      0.269415      0.059143
      4.54683      6.07254      8.98609         0.000000      0.009985     -0.123818
      1.51561     20.94706      8.89270         0.000000     -0.028673     -0.044341
      1.51561      1.88533      9.38093         0.000000      0.027438     -0.043177
      1.51561     32.07935      9.33699         0.000000     -0.024748     -0.062398
      1.51561     10.96502      9.14788         0.000000     -0.299948     -0.030671
      1.51561     35.81258     12.44683         0.000000      0.083865     -0.011537
      1.51561     15.67301     12.44683         0.000000     -0.006653     -0.179810
      1.51561     26.04994     12.44683         0.000000     -0.206743      0.259184
      1.51561      5.35569     12.44683         0.000000      0.097345     -0.283757
      4.54683     21.84341     12.44683         0.000000     -0.155917     -0.344208
      4.54683      1.70385     12.44683         0.000000      0.010393      0.012024
      4.54683     32.16073     12.44683         0.000000      0.221557      0.095647
      4.54683     11.46648     12.44683         0.000000     -0.030051     -0.202109
      4.54683     35.81258     15.47805         0.000000     -0.012662     -0.022944
      4.54683     15.67301     15.47805         0.000000     -0.164687     -0.195789
      4.54683     26.04994     15.47805         0.000000      0.130937      0.310340
      4.54683      5.35569     15.47805         0.000000     -0.250402     -0.137941
      1.51561     21.84341     15.47805         0.000000      0.218075     -0.282169
      1.51561      1.70385     15.47805         0.000000     -0.094807      0.004190
      1.51561     32.16073     15.47805         0.000000     -0.072847      0.245302
      1.51561     11.46648     15.47805         0.000000      0.195199     -0.224729
      1.51561     35.58240     18.53083         0.000000     -0.024191      0.049733
      1.51561     15.70999     18.52105         0.000000      0.196534      0.016961
      1.51561     26.92506     19.02855         0.000000      0.017339      0.076216
      1.51561      5.39389     18.57327         0.000000      0.047271      0.056835
      4.54683     21.89038     18.52768         0.000000     -0.281773     -0.048501
      4.54683      1.68906     18.52207         0.000000      0.026479      0.062851
      4.54683     31.45446     18.94452         0.000000     -0.007776      0.128579
      4.54683     11.45655     18.51380         0.000000     -0.173609      0.022526
 -----------------------------------------------------------------------------------
    total drift:                                0.000000     -0.001792      0.006452
```

For each point the relaxation's driver returned the following. Its force is the largest on a free atom, after the crystal's are taken off.

| Point | Energy (eV) | Work added back (eV) | Largest force (eV/Å) | Surface energy (J/m²) | Expected further fall (J/m²) | Electronic cycles |
| --- | --- | --- | --- | --- | --- | --- |
| 1 | −1444.6935 | −0.0379 | 0.357 | 0.9163 | 0.0086 | 36 |

At the lowest point, γ = (E_slab + W − N e_crystal)/2A = (−1444.6935 + (−0.0379) − 80 × (−18.38433))/(2 × 227.44) = 0.05719 eV/Å², or 0.916 J/m². PET-MAD gave 0.951. The largest force on a held atom is 0.64 eV/Å. No step was taken in DFT, so this is its energy at PET-MAD's geometry, and a step is expected to gain 0.0086 J/m².

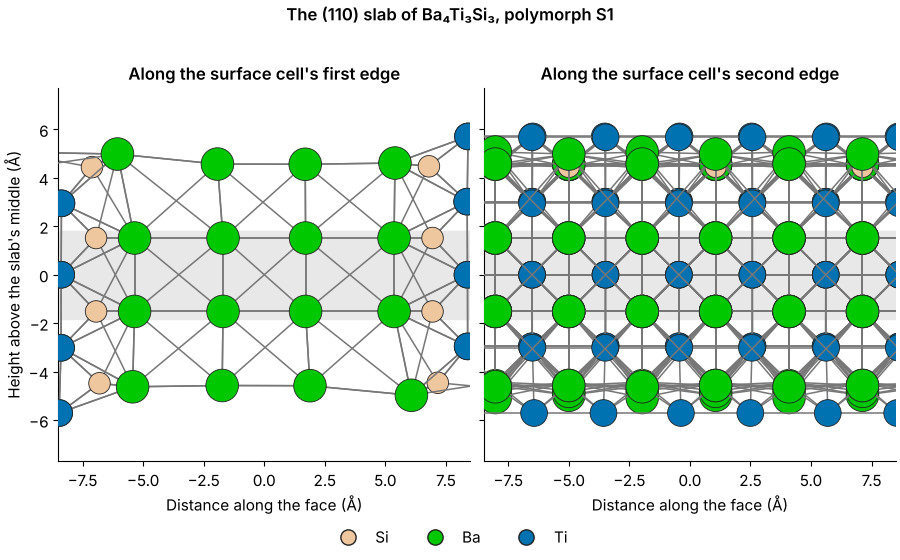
The (110) slab as PET-MAD relaxed it, seen edge on from two directions, with vacuum above and below. The grey band spans the atoms that were held where the crystal has them.

To test the thickness, the same cut is relaxed in PET-MAD with more repeats and a deeper skin of free atoms, in the cut's own symmetry. It returned:

| Atoms | Thickness (Å) | Energy (eV) | Crystal's energy per atom (eV) | γ (J/m²) |
| --- | --- | --- | --- | --- |
| 80 | 12.12 | −394.1004 | −5.263877 | 0.9513 |
| 100 | 15.16 | −499.3616 | −5.263877 | 0.9519 |

Once relaxed it has Ti outermost. The atom that moved most is Ba 53, by 1.04 Å. The atoms are numbered in the order of VASP's output. In the table x and y lie in the face and z is the height above the slab's middle, all in Å. The move is from the atom's place in the crystal, and a positive outward move is away from the middle. Neighbours are counted out to the bonds' cutoffs.

| Atom | x | y | z | Move | Outward | Neighbours in the crystal, as cut and relaxed |
| --- | --- | --- | --- | --- | --- | --- |
| Si 1 | 4.547 | 9.692 | −4.418 | 0.178 | −0.129 | 8, 5, 6 |
| Si 2 | 4.547 | 30.713 | −4.481 | 0.155 | −0.066 | 8, 7, 7 |
| Si 3 | 1.516 | 7.161 | −4.459 | 0.233 | −0.088 | 8, 5, 6 |
| Si 4 | 1.516 | 27.556 | −4.432 | 0.186 | −0.114 | 8, 7, 7 |
| Si 5 | 4.547 | 19.927 | −4.466 | 0.276 | −0.081 | 8, 5, 6 |
| Si 6 | 1.516 | 17.424 | −4.425 | 0.157 | −0.122 | 8, 5, 6 |
| Si 7 | 1.516 | 9.814 | −1.516 | held |  | 8, 8, 8 |
| Si 8 | 1.516 | 30.572 | −1.516 | held |  | 8, 8, 8 |
| Si 9 | 4.547 | 6.945 | −1.516 | held |  | 8, 8, 8 |
| Si 10 | 4.547 | 27.702 | −1.516 | held |  | 8, 8, 8 |
| Si 11 | 1.516 | 20.191 | −1.516 | held |  | 8, 8, 8 |
| Si 12 | 4.547 | 17.326 | −1.516 | held |  | 8, 8, 8 |
| Si 13 | 4.547 | 9.814 | 1.516 | held |  | 8, 8, 8 |
| Si 14 | 4.547 | 30.572 | 1.516 | held |  | 8, 8, 8 |
| Si 15 | 1.516 | 6.945 | 1.516 | held |  | 8, 8, 8 |
| Si 16 | 1.516 | 27.702 | 1.516 | held |  | 8, 8, 8 |
| Si 17 | 4.547 | 20.191 | 1.516 | held |  | 8, 8, 8 |
| Si 18 | 1.516 | 17.326 | 1.516 | held |  | 8, 8, 8 |
| Si 19 | 1.516 | 9.937 | 4.441 | 0.163 | −0.106 | 8, 7, 7 |
| Si 20 | 1.516 | 30.402 | 4.442 | 0.200 | −0.105 | 8, 5, 6 |
| Si 21 | 4.547 | 6.795 | 4.476 | 0.166 | −0.071 | 8, 7, 7 |
| Si 22 | 4.547 | 27.913 | 4.456 | 0.230 | −0.091 | 8, 5, 6 |
| Si 23 | 1.516 | 20.394 | 4.435 | 0.232 | −0.112 | 8, 7, 7 |
| Si 24 | 4.547 | 17.207 | 4.445 | 0.156 | −0.101 | 8, 7, 7 |
| Ti 25 | −0.083 | 29.046 | −5.709 | 0.373 | −0.354 | 12, 7, 7 |
| Ti 26 | 3.114 | 29.046 | −5.709 | 0.373 | −0.354 | 12, 7, 7 |
| Ti 27 | 0.011 | 18.724 | −2.952 | 0.087 | −0.079 | 12, 11, 11 |
| Ti 28 | 3.020 | 18.724 | −2.952 | 0.087 | −0.079 | 12, 11, 11 |
| Ti 29 | 3.035 | 8.395 | −2.957 | 0.074 | −0.074 | 12, 11, 11 |
| Ti 30 | −0.004 | 8.395 | −2.957 | 0.074 | −0.074 | 12, 11, 11 |
| Ti 31 | 3.046 | 29.126 | −3.016 | 0.021 | −0.015 | 12, 12, 12 |
| Ti 32 | −0.015 | 29.126 | −3.016 | 0.021 | −0.015 | 12, 12, 12 |
| Ti 33 | 3.031 | 18.758 | 0.000 | held |  | 12, 12, 12 |
| Ti 34 | 0.000 | 18.758 | 0.000 | held |  | 12, 12, 12 |
| Ti 35 | 0.000 | 8.387 | 0.000 | held |  | 12, 12, 12 |
| Ti 36 | 3.031 | 8.387 | 0.000 | held |  | 12, 12, 12 |
| Ti 37 | 0.000 | 29.130 | 0.000 | held |  | 12, 12, 12 |
| Ti 38 | 3.031 | 29.130 | 0.000 | held |  | 12, 12, 12 |
| Ti 39 | 0.007 | 18.775 | 3.007 | 0.030 | −0.024 | 12, 12, 12 |
| Ti 40 | 3.024 | 18.775 | 3.007 | 0.030 | −0.024 | 12, 12, 12 |
| Ti 41 | 3.042 | 8.375 | 3.017 | 0.021 | −0.014 | 12, 12, 12 |
| Ti 42 | −0.010 | 8.375 | 3.017 | 0.021 | −0.014 | 12, 12, 12 |
| Ti 43 | 3.032 | 29.142 | 2.948 | 0.085 | −0.084 | 12, 11, 11 |
| Ti 44 | −0.001 | 29.142 | 2.948 | 0.085 | −0.084 | 12, 11, 11 |
| Ti 45 | 3.025 | 18.798 | 5.673 | 0.392 | −0.390 | 12, 7, 7 |
| Ti 46 | 0.006 | 18.798 | 5.673 | 0.392 | −0.390 | 12, 7, 7 |
| Ti 47 | −0.028 | 8.409 | 5.709 | 0.355 | −0.353 | 12, 7, 7 |
| Ti 48 | 3.059 | 8.409 | 5.709 | 0.355 | −0.353 | 12, 7, 7 |
| Ba 49 | 4.547 | 35.777 | −4.573 | 0.045 | +0.027 | 12, 8, 8 |
| Ba 50 | 4.547 | 16.158 | −4.814 | 0.553 | +0.267 | 16, 10, 8 |
| Ba 51 | 4.547 | 25.995 | −4.570 | 0.059 | +0.023 | 16, 12, 10 |
| Ba 52 | 4.547 | 6.073 | −4.976 | 0.836 | +0.430 | 16, 10, 11 |
| Ba 53 | 1.516 | 20.947 | −5.070 | 1.038 | +0.523 | 16, 10, 8 |
| Ba 54 | 1.516 | 1.885 | −4.582 | 0.185 | +0.035 | 12, 8, 8 |
| Ba 55 | 1.516 | 32.079 | −4.625 | 0.113 | +0.079 | 16, 12, 12 |
| Ba 56 | 1.516 | 10.965 | −4.815 | 0.568 | +0.268 | 16, 10, 8 |
| Ba 57 | 1.516 | 35.813 | −1.516 | held |  | 12, 12, 12 |
| Ba 58 | 1.516 | 15.673 | −1.516 | held |  | 16, 16, 15 |
| Ba 59 | 1.516 | 26.050 | −1.516 | held |  | 16, 16, 15 |
| Ba 60 | 1.516 | 5.356 | −1.516 | held |  | 16, 16, 16 |
| Ba 61 | 4.547 | 21.843 | −1.516 | held |  | 16, 16, 16 |
| Ba 62 | 4.547 | 1.704 | −1.516 | held |  | 12, 12, 12 |
| Ba 63 | 4.547 | 32.161 | −1.516 | held |  | 16, 16, 16 |
| Ba 64 | 4.547 | 11.466 | −1.516 | held |  | 16, 16, 15 |
| Ba 65 | 4.547 | 35.813 | 1.516 | held |  | 12, 12, 12 |
| Ba 66 | 4.547 | 15.673 | 1.516 | held |  | 16, 16, 16 |
| Ba 67 | 4.547 | 26.050 | 1.516 | held |  | 16, 16, 16 |
| Ba 68 | 4.547 | 5.356 | 1.516 | held |  | 16, 16, 16 |
| Ba 69 | 1.516 | 21.843 | 1.516 | held |  | 16, 16, 15 |
| Ba 70 | 1.516 | 1.704 | 1.516 | held |  | 12, 12, 12 |
| Ba 71 | 1.516 | 32.161 | 1.516 | held |  | 16, 16, 16 |
| Ba 72 | 1.516 | 11.466 | 1.516 | held |  | 16, 16, 16 |
| Ba 73 | 1.516 | 35.582 | 4.568 | 0.231 | +0.022 | 12, 8, 8 |
| Ba 74 | 1.516 | 15.710 | 4.559 | 0.039 | +0.012 | 16, 12, 12 |
| Ba 75 | 1.516 | 26.925 | 5.066 | 1.018 | +0.519 | 16, 10, 10 |
| Ba 76 | 1.516 | 5.394 | 4.611 | 0.075 | +0.064 | 16, 12, 12 |
| Ba 77 | 4.547 | 21.890 | 4.565 | 0.050 | +0.018 | 16, 12, 10 |
| Ba 78 | 4.547 | 1.689 | 4.560 | 0.020 | +0.013 | 12, 8, 8 |
| Ba 79 | 4.547 | 31.454 | 4.982 | 0.830 | +0.435 | 16, 10, 13 |
| Ba 80 | 4.547 | 11.457 | 4.551 | 0.011 | +0.005 | 16, 12, 12 |

These are the cut slab's bonds that have an atom within 2 Å of the outermost ones, with the same pairs of atoms after relaxing.

| Bond | Count | Mean and range as cut (Å) | Relaxed (Å) |
| --- | --- | --- | --- |
| Ba–Ba | 72 | 4.619 (4.29 to 5.18) | 4.853 (4.29 to 6.22) |
| Ba–Si | 48 | 3.442 (3.42 to 3.45) | 3.383 (3.25 to 3.63) |
| Ba–Ti | 36 | 3.740 (3.71 to 3.76) | 3.599 (3.42 to 3.80) |
| Si–Ti | 36 | 2.579 (2.58) | 2.537 (2.46 to 2.63) |
| Ti–Ti | 12 | 3.031 (3.03) | 2.858 (2.67 to 3.20) |

No surface stress is taken from this slab, since a held atom is under more than 0.5 eV/Å or has lost a neighbour.

By Tersoff and Hamann's rule, an STM's current follows the density of the states between the Fermi level and the bias, at the tip. The tip is set to follow the density that those states have on average 2.5 Å above the outermost atom, or 8 times their largest near 5 Å if that is more. From VASP's partial densities the program returned:

| States | Window on the slab's zero (eV) | Levels in it | Density followed (e/Å³) | Lowest and highest tip (Å) | Corrugation (Å) |
| --- | --- | --- | --- | --- | --- |
| filled | 0.17 to 0.67 | 75 | 5.67e−04 | 0.60 and 3.44 | 2.84 |
| empty | 0.67 to 1.17 | 96 | 1.31e−03 | 0.12 and 3.45 | at least 3.33 |

The tip is kept between −2.0 and 5 Å. An image that rests on few levels depends on the k-mesh.

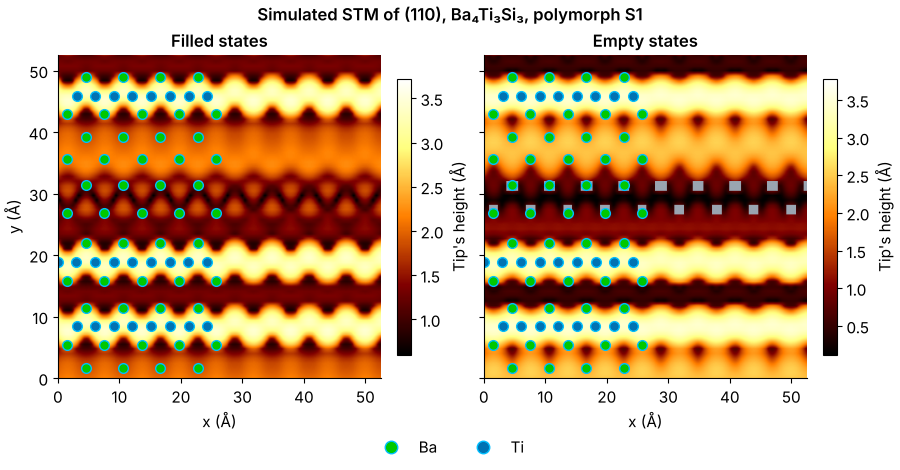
The (110) slab's upper side in a simulated constant-current STM, from its filled and empty states within 0.5 eV of the Fermi level. Heights are from the outermost atom, and the atoms within 1.2 Å of that are marked in the left half. In the grey areas the tip came within 1.5 Å of an atom, or within 0.15 Å of its lowest allowed height, before it reached that current, and gaps of under about 1 Å between such areas are grey too.

### What the slabs give

| Face | DFT (J/m²) | PET-MAD (J/m²) | Ratio | 2γ in DFT (meV/Å²) |
| --- | --- | --- | --- | --- |
| (001) | 0.317 | 0.263 | 1.20 | 39.5 |
| (104) | 0.904 | 0.880 | 1.03 | 112.9 |
| (110) | 0.916 | 0.951 | 0.96 | 114.4 |

The errors of (001) in J/m² are 0.004 for further relaxation, 0.047 for the thickness and 0.001 for the mesh, which combine as √(0.004² + 0.047² + 0.001²) = 0.047. The errors of (104) in J/m² are 0.013 for further relaxation, 0.012 for the thickness and 0.001 for the mesh, which combine as √(0.013² + 0.012² + 0.001²) = 0.018. The errors of (110) in J/m² are 0.009 for further relaxation, 0.001 for the thickness and 0.001 for the mesh, which combine as √(0.009² + 0.001² + 0.001²) = 0.009. The mesh's was found on (001), and is taken for every face. The error bars cover further relaxation, the thickness and the mesh. They don't cover the functional's own error.

The least work that parts the crystal along (001) is that of making two faces, 2γ = 0.633 J/m². A real crack takes more.

### Result

Of the 3 faces calculated in r²SCAN+rVV10, the lowest is (001) at 0.32 ± 0.05 J/m², with Ba outermost. Its cut breaks 4 Ba–Ba bonds in each surface cell. Making two such faces takes 2γ = 0.63 J/m², or 40 meV/Å². Next come (104) at 0.90 ± 0.02 and (110) at 0.92 ± 0.01 J/m². PET-MAD gives 0.26, 0.88 and 0.95 for these. The error bars cover further relaxation, the thickness and the mesh. They don't cover the functional's own error. In PET-MAD the 12 faces run from 0.26 to 0.98 J/m².

By PET-MAD's energies the equilibrium crystal has the most area on (001) (60% of its area), (104) (18%) and (110) (16%), with a mean of 0.52 J/m².

### Limits

The faces are clean, in vacuum and at 0 K, and have the crystal's own composition. A rearrangement that one shake missed, a reconstruction in a larger cell, another termination or adsorbed molecules could lower them. The relaxation of (001) ended with forces of up to 0.17 eV/Å. Its next step was expected to gain 0.004 J/m², and later ones could gain more. The relaxation of (104) ended with forces of up to 0.27 eV/Å. Its next step was expected to gain 0.013 J/m², and later ones could gain more. The relaxation of (110) ended with forces of up to 0.36 eV/Å. Its next step was expected to gain 0.009 J/m², and later ones could gain more. (001) has one DFT point, at PET-MAD's geometry. (104) has one DFT point, at PET-MAD's geometry. (110) has one DFT point, at PET-MAD's geometry. The two sides of (001) differ, so its energy is their mean. The two sides of (110) differ, so its energy is their mean.

These runs are without spin, though the magnetic study finds moments in this polymorph. No error bar covers that.

## Work function of Ba₄Ti₃Si₃, polymorph S1

The slabs' levels are VASP's, in r²SCAN+rVV10.

### Set-up

The slabs are cut from polymorph S1, as DFT relaxed it. The slabs are those of the surface energies, with the same indices.

As it is calculated here, without spin or U, the crystal is a metal, so it has a work function and no band edges. That is the energy from the Fermi level to the vacuum just outside a face.

### The (001) face

The slab has 20 atoms in 1 repeat of the crystal, and as cut is 33.3 Å thick. No thicker one was run in DFT.

This is VASP's electrostatic energy of an electron, averaged over planes, on the slab's own zero. Each pair is a height above the slab's middle in Å and the energy in eV.

```
−24.05 5.736; −23.55 5.736; −23.05 5.735; −22.55 5.733; −22.05 5.728; −21.55 5.717; −21.05 5.693; −20.55 5.646; −20.05 5.554; −19.55 5.382; −19.05 5.077; −18.55 4.552; −18.05 3.621; −17.55 1.545; −17.05 −3.373; −16.55 −6.465; −16.05 −4.057; −15.55 −1.594; −15.05 −3.488; −14.55 −1.373; −14.05 −4.837; −13.55 −11.301; −13.05 −4.815; −12.55 −1.659; −12.05 −3.061; −11.55 −0.304; −11.05 −2.753; −10.55 −6.236; −10.05 −4.061; −9.55 1.422; −9.05 4.301; −8.55 5.289; −8.05 5.109; −7.55 3.679; −7.05 −0.216; −6.55 −5.394; −6.05 −5.650; −5.55 −1.307; −5.05 −1.043; −4.55 −3.121; −4.05 −1.341; −3.55 −7.508; −3.05 −10.573; −2.55 −2.536; −2.05 −2.346; −1.55 −2.773; −1.05 −0.632; −0.55 −4.471; −0.05 −6.146; 0.45 −2.151; 0.95 2.562; 1.45 4.189; 1.95 4.098; 2.45 2.074; 2.95 −3.200; 3.45 −6.731; 3.95 −4.064; 4.45 1.432; 4.95 3.826; 5.45 3.802; 5.95 1.320; 6.45 −4.193; 6.95 −6.718; 7.45 −3.059; 7.95 2.143; 8.45 4.106; 8.95 4.170; 9.45 2.502; 9.95 −2.263; 10.45 −6.146; 10.95 −4.343; 11.45 −0.632; 11.95 −2.862; 12.45 −2.257; 12.95 −2.890; 13.45 −10.835; 13.95 −6.994; 14.45 −1.017; 14.95 −3.357; 15.45 −2.156; 15.95 −3.222; 16.45 −6.375; 16.95 −4.328; 17.45 0.796; 17.95 3.346; 18.45 4.389; 18.95 4.964; 19.45 5.299; 19.95 5.490; 20.45 5.594; 20.95 5.649; 21.45 5.676; 21.95 5.689; 22.45 5.695; 22.95 5.698; 23.45 5.699; 23.95 5.699
```

The vacuum level, read 1.5 Å from the cell's edge, is 5.735 eV below the slab and 5.698 above it. It changes by 0.004 eV over the next 0.7 Å inward.

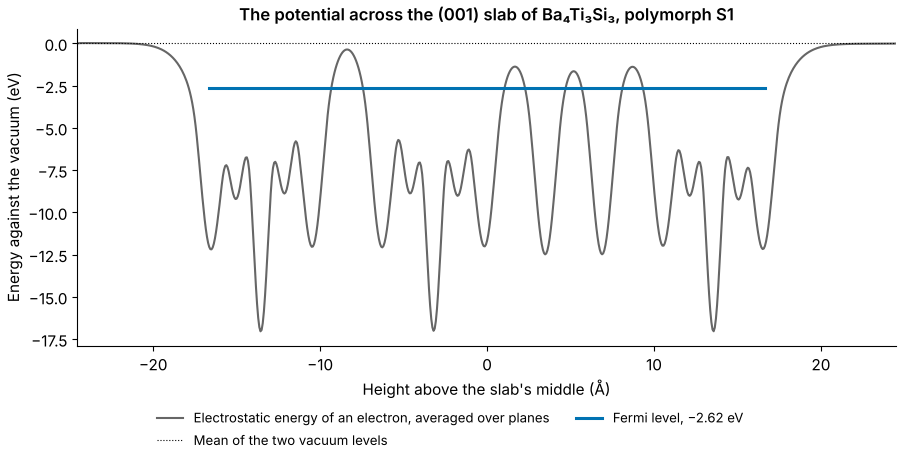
The potential across the (001) slab in r²SCAN+rVV10, with its Fermi level.

```
 E-fermi :   3.1005     XC(G=0):  -7.2641     alpha+bet : -8.0630
```

The slab's Fermi level is 3.100 eV, so its work function is 2.64 and 2.60 eV below and above.

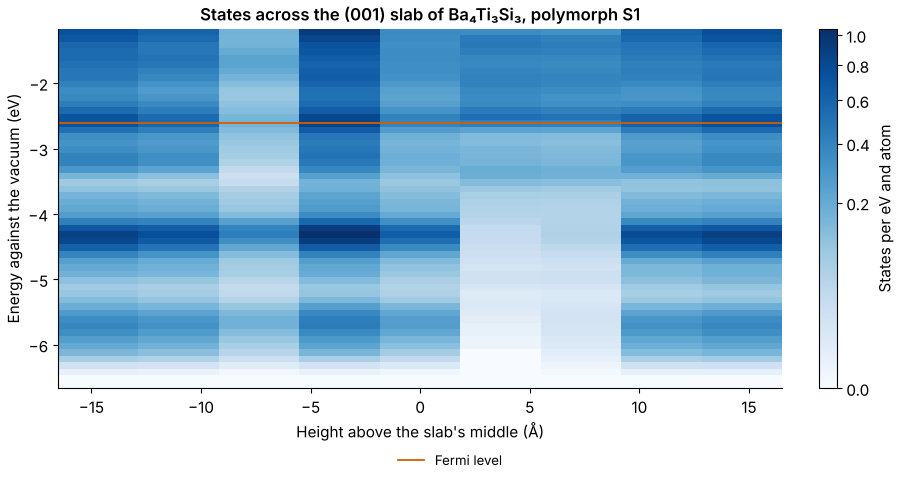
The density of states in slices across the (001) slab in r²SCAN+rVV10, counting only what lies within the atoms' spheres, with each atom shared between its two nearest slices. It comes from a 12×12×1 mesh with each level broadened by a Gaussian of 0.1 eV, so edges are blurred and a wide band can show false dips. The colour scale is stretched at its low end, so that faint states show.

### The (104) face

The slab has 80 atoms in 4 repeats of the crystal, and as cut is 15.7 Å thick. No thicker one was run in DFT.

This is VASP's electrostatic energy of an electron, averaged over planes, on the slab's own zero. Each pair is a height above the slab's middle in Å and the energy in eV.

```
−15.24 4.093; −14.74 4.093; −14.24 4.093; −13.74 4.093; −13.24 4.093; −12.74 4.093; −12.24 4.093; −11.74 4.092; −11.24 4.091; −10.74 4.088; −10.24 4.077; −9.74 4.045; −9.24 3.946; −8.74 3.653; −8.24 2.807; −7.74 0.844; −7.24 −2.037; −6.74 −4.731; −6.24 −6.493; −5.74 −6.612; −5.24 −4.949; −4.74 −3.181; −4.24 −2.445; −3.74 −2.364; −3.24 −3.052; −2.74 −4.598; −2.24 −6.032; −1.74 −6.140; −1.24 −4.757; −0.74 −3.013; −0.24 −1.972; 0.26 −2.007; 0.76 −3.102; 1.26 −4.864; 1.76 −6.183; 2.26 −5.971; 2.76 −4.496; 3.26 −2.985; 3.76 −2.351; 4.26 −2.461; 4.76 −3.260; 5.26 −5.069; 5.76 −6.660; 6.26 −6.419; 6.76 −4.589; 7.26 −1.857; 7.76 0.994; 8.26 2.889; 8.76 3.680; 9.26 3.956; 9.76 4.048; 10.26 4.078; 10.76 4.088; 11.26 4.091; 11.76 4.092; 12.26 4.093; 12.76 4.093; 13.26 4.093; 13.76 4.093; 14.26 4.093; 14.76 4.093; 15.26 4.093
```

The vacuum level, read 1.5 Å from the cell's edge, is 4.093 eV. It changes by 0.000 eV over the next 0.7 Å inward.

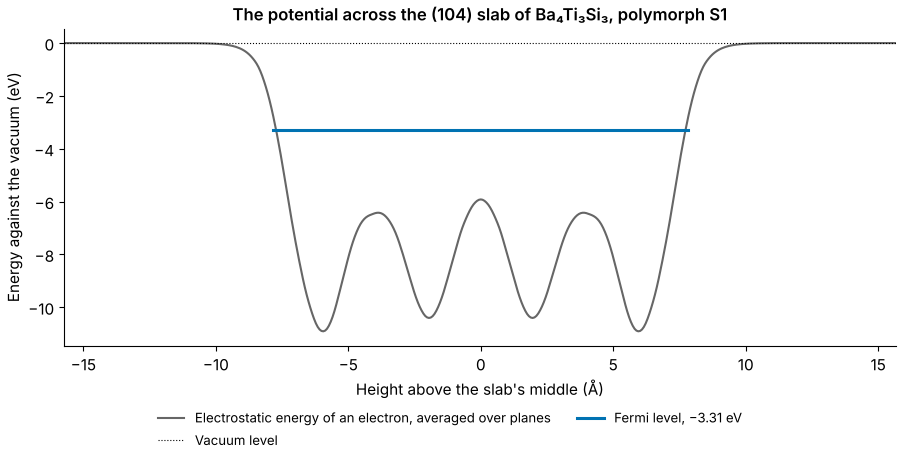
The potential across the (104) slab in r²SCAN+rVV10, with its Fermi level.

```
 E-fermi :   0.7836     XC(G=0):  -4.9690     alpha+bet : -5.2303
```

The slab's Fermi level is 0.784 eV, so its work function is 3.31 eV.

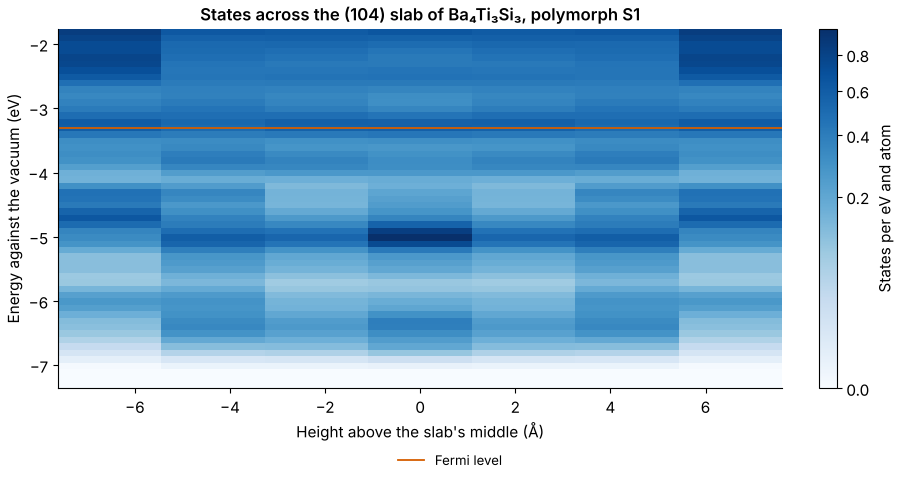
The density of states in slices across the (104) slab in r²SCAN+rVV10, counting only what lies within the atoms' spheres, with each atom shared between its two nearest slices. It comes from a 8×1×1 mesh with each level broadened by a Gaussian of 0.1 eV, so edges are blurred and a wide band can show false dips. The colour scale is stretched at its low end, so that faint states show.

### The (110) face

The slab has 80 atoms in 4 repeats of the crystal, and as cut is 12.1 Å thick. No thicker one was run in DFT.

This is VASP's electrostatic energy of an electron, averaged over planes, on the slab's own zero. Each pair is a height above the slab's middle in Å and the energy in eV.

```
−13.46 3.135; −12.96 3.136; −12.46 3.136; −11.96 3.137; −11.46 3.137; −10.96 3.138; −10.46 3.138; −9.96 3.137; −9.46 3.135; −8.96 3.128; −8.46 3.109; −7.96 3.060; −7.46 2.941; −6.96 2.654; −6.46 1.945; −5.96 0.166; −5.46 −2.695; −4.96 −6.284; −4.46 −7.592; −3.96 −3.190; −3.46 −1.001; −2.96 −2.041; −2.46 −2.022; −1.96 −5.603; −1.46 −8.328; −0.96 −4.472; −0.46 −1.899; 0.04 −2.430; 0.54 −1.916; 1.04 −5.253; 1.54 −8.363; 2.04 −4.806; 2.54 −1.928; 3.04 −2.119; 3.54 −1.297; 4.04 −4.513; 4.54 −8.112; 5.04 −5.931; 5.54 −3.143; 6.04 −0.424; 6.54 1.818; 7.04 2.700; 7.54 3.066; 8.04 3.217; 8.54 3.278; 9.04 3.301; 9.54 3.310; 10.04 3.314; 10.54 3.316; 11.04 3.317; 11.54 3.317; 12.04 3.318; 12.54 3.318; 13.04 3.319; 13.54 3.319
```

The vacuum level, read 1.5 Å from the cell's edge, is 3.136 eV below the slab and 3.318 above it. It changes by 0.001 eV over the next 0.7 Å inward.

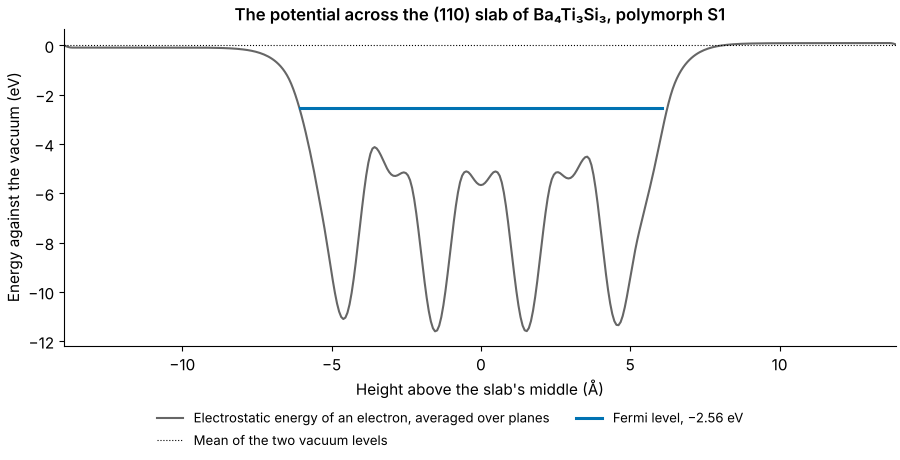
The potential across the (110) slab in r²SCAN+rVV10, with its Fermi level.

```
 E-fermi :   0.6712     XC(G=0):  -4.5425     alpha+bet : -4.5839
```

The slab's Fermi level is 0.671 eV, so its work function is 2.46 and 2.65 eV below and above.

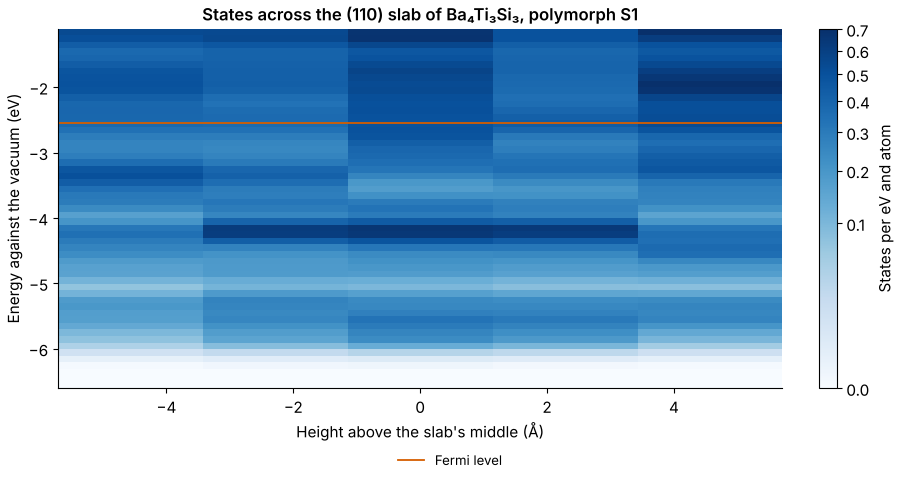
The density of states in slices across the (110) slab in r²SCAN+rVV10, counting only what lies within the atoms' spheres, with each atom shared between its two nearest slices. It comes from a 6×1×1 mesh with each level broadened by a Gaussian of 0.1 eV, so edges are blurred and a wide band can show false dips. The colour scale is stretched at its low end, so that faint states show.

To test the mesh, the starting geometry of (001) is run on 12×12×1 and on 16×16×1. The Fermi level and the planar averages, on each in turn:

```
 E-fermi :   3.1005     XC(G=0):  -7.2641     alpha+bet : -8.0630

−23.05 5.735; −21.55 5.717; −20.05 5.554; −18.55 4.552; −17.05 −3.373; −15.55 −1.594; −14.05 −4.837; −12.55 −1.659; −11.05 −2.753; −9.55 1.422; −8.05 5.109; −6.55 −5.394; −5.05 −1.043; −3.55 −7.508; −2.05 −2.346; −0.55 −4.471; 0.95 2.562; 2.45 2.074; 3.95 −4.064; 5.45 3.802; 6.95 −6.718; 8.45 4.106; 9.95 −2.263; 11.45 −0.632; 12.95 −2.890; 14.45 −1.017; 15.95 −3.222; 17.45 0.796; 18.95 4.964; 20.45 5.594; 21.95 5.689; 23.45 5.699

 E-fermi :   3.0992     XC(G=0):  -7.3026     alpha+bet : -8.0630

−23.05 5.742; −21.55 5.716; −20.05 5.548; −18.55 4.551; −17.05 −3.370; −15.55 −1.592; −14.05 −4.839; −12.55 −1.659; −11.05 −2.752; −9.55 1.422; −8.05 5.109; −6.55 −5.396; −5.05 −1.045; −3.55 −7.509; −2.05 −2.347; −0.55 −4.473; 0.95 2.559; 2.45 2.072; 3.95 −4.066; 5.45 3.800; 6.95 −6.720; 8.45 4.104; 9.95 −2.265; 11.45 −0.632; 12.95 −2.891; 14.45 −1.020; 15.95 −3.223; 17.45 0.798; 18.95 4.963; 20.45 5.591; 21.95 5.694; 23.45 5.711
```

The work function is 5.716 − (3.100) = 2.616 eV on the first, and 5.726 − (3.099) = 2.627 on the second.

### Result and limits

In r²SCAN+rVV10 the work function is 2.64 and 2.60 eV on the two sides of (001), 3.31 eV on (104) and 2.46 and 2.65 eV on the two sides of (110). On (001) a finer mesh changes it by 0.01 eV. Where a face was relaxed in DFT, its error bar adds that to its last step's change in quadrature, and leaves out the slab's thickness and the functional. The faces are clean and in vacuum. Water, adsorbates or another termination add dipoles, which would move these levels. Spin–orbit coupling is left out. (001) is at PET-MAD's geometry, and has no error bar. (104) is at PET-MAD's geometry, and has no error bar. (110) is at PET-MAD's geometry, and has no error bar.

These runs are without spin, though the magnetic study finds moments in this polymorph. No error bar covers that.

## Adsorption of small molecules on Ba₄Ti₃Si₃, polymorph S1

### Set-up

The slabs are cut from polymorph S1, as DFT relaxed it. Its indices are those of the surface energies.

The adsorption energy is E = E_both − E_slab − E_molecule, which is negative where the molecule binds. It bears on how the crystal takes to air, and on its use as a sensor or a catalyst.

The face is (001), on its best cut, which breaks Ba–Ba bonds. It is the upper side of the (001) slab, whose other side differs and isn't searched. It is in a slab of 80 atoms whose surface cell is 8.57 by 8.57 Å at 90.0°, with one molecule in it. The sites are searched in PET-MAD, an open machine-learned potential trained on r²SCAN, with the D3 dispersion correction added. In each try the molecule is turned at random, lowered at a random place until it touches, and relaxed together with 16 of the slab's atoms. Those over 4 Å under the top are held. Water is also started split, as OH and H. A molecule counts as split if its own bonds have changed. After each try the molecule is taken away and the face relaxed again. If that lies over 0.05 eV under the clean face, the molecule has also set off a change of the face, and E_slab is the changed face's energy. A try doesn't count if it gains over 6 eV, if it only swaps an H with the slab, or if the molecule or a piece of it ends over 4.5 Å from the slab.

### The search

PET-MAD returned −418.8690 eV for the clean slab, and the following for the molecules alone.

| Molecule | Energy (eV) | Bonds (Å) |
| --- | --- | --- |
| H₂O | −15.3019 | O–H 0.96, O–H 0.96 |
| CO₂ | −24.7570 | C–O 1.16, C–O 1.16 |
| CO | −16.0395 | O–C 1.13 |
| NH₃ | −20.7768 | N–H 1.01, N–H 1.01, N–H 1.01 |

#### H₂O

The contacts are the shortest distance from each of the molecule's elements to the slab, and name the molecule's atom first. The height is its mean above the face's outermost atom.

| Started | Ended | Energy (eV) | E_slab (eV) | Adsorption energy (eV) | Its bonds (Å) | Closest contacts (Å) | Height (Å) | Face's largest move (Å) | Counts |
| --- | --- | --- | --- | --- | --- | --- | --- | --- | --- |
| split | split | −436.4137 | −418.8690 | −2.243 | O–H 0.96 | H–Si 1.79, O–Ba 2.56 | 1.37 | 0.29 | yes |
| split | split | −436.4123 | −418.8690 | −2.241 | O–H 0.96 | H–Si 1.79, O–Ba 2.55 | 1.36 | 0.27 | yes |
| split | split | −436.4058 | −418.8690 | −2.235 | O–H 0.96 | H–Si 1.79, O–Ba 2.56 | 1.34 | 0.27 | yes |
| split | split | −436.4048 | −418.8690 | −2.234 | O–H 0.96 | H–Si 1.79, O–Ba 2.57 | 1.35 | 0.27 | yes |
| split | split | −436.4024 | −418.8690 | −2.231 | O–H 0.96 | H–Si 1.74, O–Ba 2.57 | 1.33 | 0.28 | yes |
| split | split | −436.3930 | −418.8690 | −2.222 | O–H 0.96 | H–Si 2.54, O–Ba 2.93 | 1.26 | 0.36 | yes |
| split | split | −436.3703 | −418.8690 | −2.199 | O–H 0.96 | H–Si 2.15, O–Ba 2.56 | 1.43 | 0.31 | yes, though still falling |
| split | split | −436.3672 | −418.8690 | −2.196 | O–H 0.96 | H–Si 2.31, O–Ba 2.57 | 1.45 | 0.32 | yes |
| split | split | −436.3660 | −418.8690 | −2.195 | O–H 0.96 | H–Si 2.37, O–Ba 2.56 | 1.47 | 0.30 | yes |
| split | split | −436.3560 | −418.8690 | −2.185 | O–H 0.96 | H–Si 2.53, O–Ba 2.59 | 1.46 | 0.31 | yes |
| split | split | −436.2400 | −418.8690 | −2.069 | O–H 0.97 | O–Ba 2.56, H–Ba 2.56 | 1.40 | 0.33 | yes |
| split | split | −436.2271 | −418.8690 | −2.056 | O–H 0.97 | H–Ba 2.55, O–Ba 2.56 | 1.41 | 0.33 | yes |
| split | split | −436.1901 | −418.8690 | −2.019 | O–H 0.96 | H–Ba 2.57, O–Ba 2.75 | 1.45 | 0.35 | yes |
| split | split | −435.7229 | −418.8690 | −1.552 | O–H 0.95 | H–Si 1.75, O–Ba 2.36 | 1.74 | 0.22 | yes, though still falling |
| whole | whole | −434.9285 | −418.8690 | −0.758 | O–H 0.96, O–H 1.03 | H–Si 2.45, O–Ba 2.88 | 1.68 | 0.09 | yes |
| whole | whole | −434.9281 | −418.8690 | −0.757 | O–H 0.97, O–H 1.04 | H–Si 2.40, O–Ba 2.88 | 1.64 | 0.10 | yes |
| whole | whole | −434.9271 | −418.8690 | −0.756 | O–H 0.97, O–H 1.04 | H–Si 2.39, O–Ba 2.87 | 1.63 | 0.10 | yes |
| whole | whole | −434.9245 | −418.8690 | −0.754 | O–H 0.96, O–H 1.04 | H–Si 2.41, O–Ba 2.87 | 1.65 | 0.10 | yes |
| whole | whole | −434.9233 | −418.8690 | −0.752 | O–H 0.96, O–H 1.03 | H–Si 2.44, O–Ba 2.86 | 1.68 | 0.09 | yes |
| whole | whole | −434.7530 | −418.8690 | −0.582 | O–H 0.97, O–H 0.98 | O–Ba 2.91, H–Ba 3.28 | 2.36 | 0.10 | yes |
| whole | whole | −434.7487 | −418.8690 | −0.578 | O–H 0.97, O–H 0.97 | O–Ba 2.91, H–Ba 3.38 | 2.41 | 0.12 | yes |
| whole | whole | −434.7472 | −418.8690 | −0.576 | O–H 0.97, O–H 0.97 | O–Ba 2.92, H–Ba 3.36 | 2.41 | 0.11 | yes |
| whole | whole | −434.7462 | −418.8690 | −0.575 | O–H 0.97, O–H 0.97 | O–Ba 2.92, H–Ba 3.43 | 2.43 | 0.11 | yes |
| whole | whole | −434.6155 | −418.8690 | −0.445 | O–H 0.96, O–H 0.97 | O–Ba 2.82, H–Ba 3.41 | 2.99 | 0.12 | yes |
| whole | whole | −434.6035 | −418.8690 | −0.433 | O–H 0.96, O–H 0.96 | O–Ba 2.82, H–Ba 3.41 | 3.17 | 0.11 | yes |
| whole | whole | −434.6026 | −418.8690 | −0.432 | O–H 0.96, O–H 0.97 | O–Ba 2.84, H–Ba 3.36 | 3.14 | 0.12 | yes |
| whole | whole | −434.5998 | −418.8690 | −0.429 | O–H 0.96, O–H 0.97 | O–Ba 2.84, H–Ba 3.38 | 3.17 | 0.11 | yes |
| whole | whole | −434.5556 | −418.8690 | −0.385 | O–H 0.97, O–H 0.97 | O–Ba 2.85, H–Ba 3.44 | 2.87 | 0.14 | yes |

#### CO₂

| Started | Ended | Energy (eV) | E_slab (eV) | Adsorption energy (eV) | Its bonds (Å) | Closest contacts (Å) | Height (Å) | Face's largest move (Å) | Counts |
| --- | --- | --- | --- | --- | --- | --- | --- | --- | --- |
| whole | whole | −446.5728 | −418.8690 | −2.947 | C–O 1.28, C–O 1.28 | O–Ba 2.60, C–Ba 2.83 | 1.35 | 0.30 | yes |
| whole | whole | −446.5726 | −418.8690 | −2.947 | C–O 1.28, C–O 1.29 | O–Ba 2.60, C–Ba 2.83 | 1.35 | 0.30 | yes |
| whole | whole | −446.5708 | −418.8690 | −2.945 | C–O 1.28, C–O 1.29 | O–Ba 2.60, C–Ba 2.83 | 1.34 | 0.30 | yes |
| whole | whole | −446.5707 | −418.8690 | −2.945 | C–O 1.28, C–O 1.29 | O–Ba 2.60, C–Ba 2.82 | 1.35 | 0.29 | yes |
| whole | whole | −446.5651 | −418.8690 | −2.939 | C–O 1.29, C–O 1.29 | O–Ba 2.60, C–Ba 2.82 | 1.35 | 0.30 | yes |
| whole | whole | −446.5649 | −418.8690 | −2.939 | C–O 1.29, C–O 1.29 | O–Ba 2.60, C–Ba 2.82 | 1.34 | 0.29 | yes |
| whole | whole | −446.5644 | −418.8690 | −2.938 | C–O 1.29, C–O 1.29 | O–Ba 2.60, C–Ba 2.82 | 1.35 | 0.28 | yes |
| whole | whole | −446.5610 | −418.8690 | −2.935 | C–O 1.29, C–O 1.29 | O–Ba 2.60, C–Ba 2.83 | 1.35 | 0.29 | yes |
| whole | whole | −446.5605 | −418.8690 | −2.934 | C–O 1.29, C–O 1.29 | O–Ba 2.60, C–Ba 2.83 | 1.35 | 0.29 | yes |
| whole | whole | −446.5602 | −418.8690 | −2.934 | C–O 1.29, C–O 1.29 | O–Ba 2.60, C–Ba 2.83 | 1.35 | 0.29 | yes |
| whole | whole | −446.5245 | −418.8690 | −2.898 | C–O 1.28, C–O 1.29 | O–Ba 2.57, C–Ba 2.83 | 1.35 | 0.34 | yes, though still falling |
| whole | whole | −445.0788 | −418.8690 | −1.453 | C–O 1.25, C–O 1.28 | O–Ba 2.57, C–Ba 2.75 | 1.96 | 0.38 | yes, though still falling |
| whole | whole | −443.7718 | −418.8690 | −0.146 | C–O 1.16, C–O 1.17 | O–Ba 2.98, C–Ba 4.14 | 4.11 | 0.07 | yes |
| whole | whole | −443.6304 | −418.8690 | −0.004 | C–O 1.16, C–O 1.17 | O–Ba 3.33, C–Ba 3.51 | 3.35 | 0.05 | yes |

#### CO

| Started | Ended | Energy (eV) | E_slab (eV) | Adsorption energy (eV) | Its bonds (Å) | Closest contacts (Å) | Height (Å) | Face's largest move (Å) | Counts |
| --- | --- | --- | --- | --- | --- | --- | --- | --- | --- |
| whole | whole | −436.4349 | −418.8690 | −1.526 | O–C 1.30 | C–Si 2.04, O–Ba 2.59 | 0.84 | 0.20 | yes |
| whole | whole | −436.4347 | −418.8690 | −1.526 | O–C 1.30 | C–Si 2.04, O–Ba 2.60 | 0.84 | 0.19 | yes |
| whole | whole | −436.4347 | −418.8690 | −1.526 | O–C 1.30 | C–Si 2.04, O–Ba 2.60 | 0.84 | 0.19 | yes |
| whole | whole | −436.4267 | −418.8690 | −1.518 | O–C 1.30 | C–Si 2.04, O–Ba 2.60 | 0.83 | 0.20 | yes |
| whole | whole | −436.4264 | −418.8690 | −1.518 | O–C 1.30 | C–Si 2.04, O–Ba 2.59 | 0.83 | 0.19 | yes |
| whole | whole | −436.4263 | −418.8690 | −1.518 | O–C 1.30 | C–Si 2.04, O–Ba 2.60 | 0.83 | 0.19 | yes |
| whole | whole | −436.4255 | −418.8690 | −1.517 | O–C 1.30 | C–Si 2.04, O–Ba 2.58 | 0.82 | 0.20 | yes |
| whole | whole | −436.4212 | −418.8690 | −1.513 | O–C 1.30 | C–Si 2.04, O–Ba 2.60 | 0.84 | 0.19 | yes |
| whole | whole | −436.4116 | −418.8690 | −1.503 | O–C 1.30 | C–Si 2.04, O–Ba 2.59 | 0.83 | 0.20 | yes |
| whole | whole | −436.4110 | −418.8690 | −1.503 | O–C 1.30 | C–Si 2.04, O–Ba 2.60 | 0.84 | 0.19 | yes |
| whole | whole | −435.6283 | −418.8690 | −0.720 | O–C 1.19 | O–Ba 2.80, C–Ba 2.82 | 1.90 | 0.20 | yes, though still falling |
| whole | whole | −435.4995 | −418.8690 | −0.591 | O–C 1.17 | C–Ba 2.81, O–Ba 2.97 | 2.31 | 0.13 | yes |
| whole | whole | −435.4985 | −418.8690 | −0.590 | O–C 1.17 | C–Ba 2.81, O–Ba 2.98 | 2.31 | 0.13 | yes |
| whole | whole | −434.7811 | −418.8690 | 0.127 | O–C 1.15 | O–Ba 3.03, C–Ba 4.17 | 3.58 | 0.06 | yes |

#### NH₃

| Started | Ended | Energy (eV) | E_slab (eV) | Adsorption energy (eV) | Its bonds (Å) | Closest contacts (Å) | Height (Å) | Face's largest move (Å) | Counts |
| --- | --- | --- | --- | --- | --- | --- | --- | --- | --- |
| whole | whole | −440.1731 | −418.8690 | −0.527 | N–H 1.01, N–H 1.01, N–H 1.01 | N–Ba 3.05, H–Ba 3.51 | 3.18 | 0.12 | yes |
| whole | whole | −440.1714 | −418.8690 | −0.526 | N–H 1.01, N–H 1.01, N–H 1.01 | N–Ba 3.06, H–Ba 3.53 | 3.19 | 0.13 | yes |
| whole | whole | −440.1660 | −418.8690 | −0.520 | N–H 1.01, N–H 1.02, N–H 1.02 | N–Ba 3.03, H–Ba 3.46 | 3.02 | 0.11 | yes |
| whole | whole | −440.1640 | −418.8690 | −0.518 | N–H 1.01, N–H 1.01, N–H 1.02 | N–Ba 3.02, H–Ba 3.38 | 3.10 | 0.10 | yes |
| whole | whole | −440.1628 | −418.8690 | −0.517 | N–H 1.01, N–H 1.01, N–H 1.02 | N–Ba 3.05, H–Ba 3.47 | 3.15 | 0.11 | yes |
| whole | whole | −440.1605 | −418.8690 | −0.515 | N–H 1.01, N–H 1.01, N–H 1.02 | N–Ba 3.05, H–Ba 3.48 | 3.17 | 0.12 | yes |
| whole | whole | −440.1600 | −418.8690 | −0.514 | N–H 1.01, N–H 1.01, N–H 1.02 | N–Ba 3.05, H–Ba 3.47 | 3.14 | 0.12 | yes |
| whole | whole | −440.1598 | −418.8690 | −0.514 | N–H 1.01, N–H 1.01, N–H 1.02 | N–Ba 3.01, H–Ba 3.36 | 3.05 | 0.10 | yes |
| whole | whole | −440.1593 | −418.8690 | −0.513 | N–H 1.01, N–H 1.01, N–H 1.01 | N–Ba 3.07, H–Ba 3.59 | 3.33 | 0.12 | yes |
| whole | whole | −440.1559 | −418.8690 | −0.510 | N–H 1.01, N–H 1.01, N–H 1.01 | N–Ba 3.07, H–Ba 3.53 | 3.29 | 0.12 | yes |
| whole | whole | −440.1551 | −418.8690 | −0.509 | N–H 1.01, N–H 1.01, N–H 1.02 | N–Ba 3.02, H–Ba 3.42 | 3.07 | 0.11 | yes |
| whole | whole | −440.1548 | −418.8690 | −0.509 | N–H 1.01, N–H 1.01, N–H 1.01 | N–Ba 3.07, H–Ba 3.55 | 3.28 | 0.12 | yes |
| whole | whole | −440.1541 | −418.8690 | −0.508 | N–H 1.01, N–H 1.02, N–H 1.02 | N–Ba 3.02, H–Ba 3.39 | 2.88 | 0.11 | yes |
| whole | whole | −440.0520 | −418.8690 | −0.406 | N–H 1.01, N–H 1.02, N–H 1.03 | H–Si 3.08, N–Ba 3.15 | 2.30 | 0.08 | yes |

For the most strongly bound try, CO₂, E = −446.5728 − (−418.8690) − (−24.7570) = −2.947 eV.

### Result

| Molecule | PET-MAD (eV) | Closest contacts (Å) |
| --- | --- | --- |
| CO₂ | −2.95 | O–Ba 2.60, C–Ba 2.83 |
| H₂O, split | −2.24 | H–Si 1.79, O–Ba 2.56 |
| CO | −1.53 | C–Si 2.04, O–Ba 2.59 |
| H₂O | −0.76 | H–Si 2.45, O–Ba 2.88 |
| NH₃ | −0.53 | N–Ba 3.05, H–Ba 3.51 |

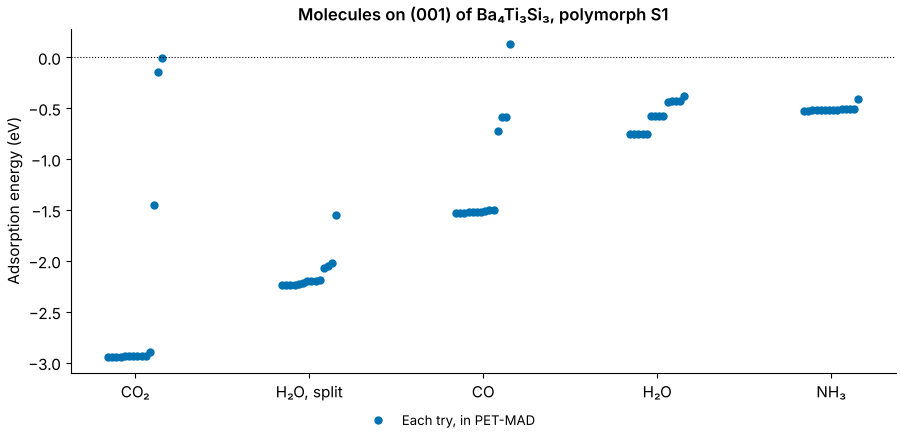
The adsorption energy at the end of each try that counts. Below zero the molecule is bound.

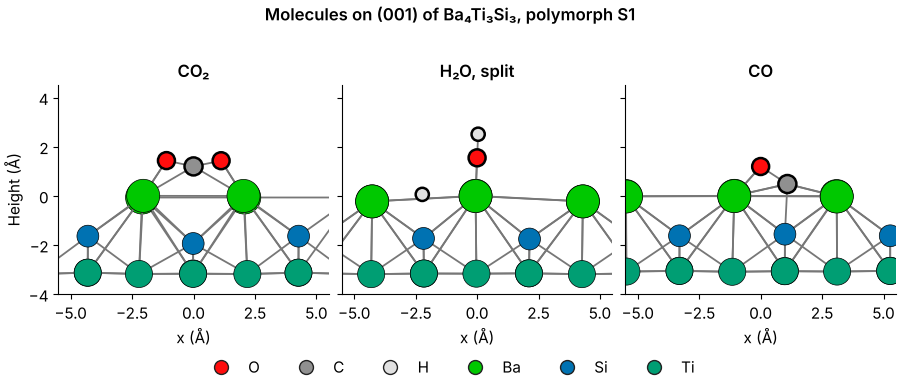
The geometries of the most strongly bound molecules in PET-MAD, seen along y, with a slice of the slab 7.2 Å deep. The molecule's atoms have heavy outlines and are drawn in front, and heights are from the face's outermost atom, which can lie outside the slice.

### Limits

These are static energies at 0 K for one molecule in each cell, with no zero-point energy or entropy. No barrier to splitting was calculated, and a search from random starts can miss the lowest site. Molecules with a spin, such as O₂, were left out, as PET-MAD has none. No try has a value in DFT, so these have no error bar.

These runs are without spin, though the magnetic study finds moments in this polymorph. No error bar covers that.

